# Simulated properties of K6CaPbSe4O12F2, polymorph F1 (part 4 of 4)

The nominal charges in K6CaPbSe4O12F2 are K +1, Ca +2, Pb +2, Se +4, O -2 and F -1. A structure search gave the polymorphs and their orderings their names. “The learned potential” is the interatomic potential of that search. PET-MAD and PET-OMat are open learned potentials, and are named wherever they're used. These logs supplement a report on the compound, whose other calculations supply the inputs that aren't derived here.

F1-3, one ordering of polymorph F1, as relaxed in r²SCAN+rVV10 with no U, in fractional coordinates:
P1; a 7.338, b 8.736, c 14.706, α 77.0, β 80.5, γ 75.0
K 0.516 0.980 0.995
K 0.697 0.315 0.571
K 0.017 0.995 0.738
K 0.166 0.329 0.833
K 0.331 0.680 0.907
K 0.501 0.016 0.487
K 0.015 0.002 0.236
K 0.872 0.682 0.142
K 0.011 0.014 0.985
K 0.005 0.984 0.489
K 0.859 0.665 0.646
K 0.156 0.317 0.336
Ca 0.516 0.996 0.740
Ca 0.514 0.000 0.240
Pb 0.335 0.655 0.413
Pb 0.689 0.341 0.067
Se 0.837 0.652 0.901
Se 0.192 0.338 0.579
Se 0.358 0.662 0.662
Se 0.669 0.330 0.816
Se 0.193 0.338 0.079
Se 0.357 0.655 0.166
Se 0.668 0.349 0.312
Se 0.829 0.663 0.397
O 0.113 0.195 0.548
O 0.344 0.235 0.659
O 0.360 0.357 0.986
O 0.686 0.755 0.821
O 0.182 0.642 0.751
O 0.922 0.793 0.931
O 0.634 0.145 0.817
O 0.792 0.290 0.911
O 0.846 0.348 0.727
O 0.231 0.718 0.567
O 0.676 0.616 0.000
O 0.405 0.840 0.667
O 0.029 0.284 0.031
O 0.291 0.161 0.147
O 0.352 0.380 0.481
O 0.736 0.851 0.339
O 0.187 0.635 0.259
O 0.996 0.699 0.452
O 0.547 0.225 0.286
O 0.798 0.230 0.396
O 0.837 0.366 0.217
O 0.229 0.781 0.082
O 0.661 0.635 0.490
O 0.480 0.775 0.194
F 0.277 0.001 0.855
F 0.752 0.993 0.624
F 0.274 0.991 0.356
F 0.750 0.006 0.122
K has 6 to 9 O/F at 2.49–3.28 Å (uncounted ones from 3.36); Ca has 6 O/F at 2.22–2.32 Å; Pb has 5 O at 2.36–2.83 Å (uncounted ones from 2.80, among them F); Se has 3 O at 1.68–1.74 Å.
By those neighbours, the K polyhedra share corners, edges and faces with one another and form a three-dimensional network; no two Ca share an anion; no two Pb share an anion; no two Se share an anion. All the bonds between cations and anions together form a three-dimensional network.

A calculation below may use another cell or other axes, or relax the structure again.

## Native point defects in polymorph F1 of K₆CaPbSe₄O₁₂F₂

### The set-up

The host is state F1-3 (in DFT the same structure as F1-1), which belongs to polymorph F1. Its space group is P1, with 52 atoms in its smallest cell. Only one of the polymorph's orderings was used, and it stands for orderings with 97% of the weight at 300 K.

Each defect is put in a supercell of 104 atoms, whose edges are 9.84, 12.78 and 14.71 Å and whose angles are 75.6°, 94.4° and 100.3°. A defect lies 9.84 Å from its nearest image. The supercell's vectors are the rows (1, −1, 0), (1, 1, 0) and (0, 0, 1) in the small cell's. The cell is held at the perfect crystal's size and shape, as suits a dilute defect, and all the atoms move, with no symmetry imposed.

The energies are from VASP in r²SCAN+rVV10, with plane waves to 420 eV and lighter PAW datasets than the crystal's own relaxation had, as is usual for supercells. The supercell has one k-point, (0.230, −0.230, 0.333), chosen so that the waves of the shortest lattice vectors are small there, which is meant to average a defect level's dispersion. A second point, (0.147, 0.478, 0.500), is used to measure the error of that choice. VASP's output for the small cell, with these settings, ended as follows.

```
       N       E                     dE             d eps       ncg     rms          rms(c)
...
DAV:   2    -0.552276448283E+03    0.28055E-01   -0.60782E-01  8640   0.222E+00    0.124E+00
DAV:   3    -0.552277062956E+03   -0.61467E-03   -0.96543E-02  7585   0.786E-01    0.626E-01
DAV:   4    -0.552277643248E+03   -0.58029E-03   -0.16561E-02  8740   0.357E-01    0.285E-01
DAV:   5    -0.552278543862E+03   -0.90061E-03   -0.27650E-03  7790   0.171E-01    0.637E-02
DAV:   6    -0.552278659623E+03   -0.11576E-03   -0.59868E-04  9020   0.642E-02    0.616E-02
DAV:   7    -0.552278775791E+03   -0.11617E-03   -0.55826E-05  5225   0.223E-02    0.339E-02
DAV:   8    -0.552278813237E+03   -0.37446E-04   -0.31055E-05  4350   0.201E-02    0.629E-03
DAV:   9    -0.552278830491E+03   -0.17253E-04   -0.14212E-05  3715   0.131E-02
   1 F= -.55227883E+03 E0= -.55227883E+03  d E =-.502204E-59

  free  energy   TOTEN  =      -552.27883049 eV
  energy  without entropy=     -552.27883049  energy(sigma->0) =     -552.27883049
```

The perfect supercell's runs took 7 min of wall time on 16 CPU cores. VASP's last iterations for it, and its energy in eV, were these.

```
       N       E                     dE             d eps       ncg     rms          rms(c)
...
DAV:   3    -0.110461738539E+04    0.16897E-01   -0.37289E-01   824   0.119E+00    0.941E-01
DAV:   4    -0.110461916982E+04   -0.17844E-02   -0.55655E-02   928   0.544E-01    0.515E-01
DAV:   5    -0.110462082135E+04   -0.16515E-02   -0.14233E-02   888   0.305E-01    0.123E-01
DAV:   6    -0.110462087648E+04   -0.55135E-04   -0.22090E-03   808   0.122E-01    0.829E-02
DAV:   7    -0.110462113182E+04   -0.25534E-03   -0.16479E-03   600   0.829E-02    0.472E-02
DAV:   8    -0.110462113187E+04   -0.54388E-07   -0.18216E-04   400   0.465E-02
   1 F= -.11046211E+04 E0= -.11046211E+04  d E =-.101120E-32

  free  energy   TOTEN  =     -1104.62113187 eV
  energy  without entropy=    -1104.62113187  energy(sigma->0) =    -1104.62113187
```

With the second sampling of k, which measures the error of the first, it gave this.

```
   1 F= -.11046315E+04 E0= -.11046315E+04  d E =-.220392E-49
```

Its levels round the gap, in eV, were these.

```
 k-point     1 :       0.2300   -0.2300    0.3330
  band No.  band energies     occupation
    347      -0.8085      2.00000
    348      -0.7382      2.00000
    349      -0.7294      2.00000
    350      -0.6565      2.00000
    351      -0.6359      2.00000
    352      -0.5487      2.00000
    353       3.8766      0.00000
    354       3.9834      0.00000
    355       4.1281      0.00000
    356       4.2638      0.00000
    357       4.2962      0.00000
    358       4.3155      0.00000
```

It printed this electrostatic potential at each atom, as an electron's energy in eV. Its atoms are O 1 to 48, F 49 to 56, K 57 to 80, Ca 81 to 84, Se 85 to 100 and Pb 101 to 104.

```
       1 -77.7187       2 -77.8612       3 -77.8700       4 -77.8522       5 -77.6147
       6 -77.7042       7 -77.7749       8 -77.9117       9 -77.6110      10 -77.9273
      11 -78.0374      12 -77.7762      13 -78.1047      14 -78.0041      15 -78.0371
      16 -78.0039      17 -77.7996      18 -78.0935      19 -77.8360      20 -77.6906
      21 -77.7918      22 -77.7139      23 -77.8773      24 -77.8634      25 -77.7187
      26 -77.8609      27 -77.8701      28 -77.8519      29 -77.6146      30 -77.7044
      31 -77.7750      32 -77.9116      33 -77.6107      34 -77.9276      35 -78.0373
      36 -77.7763      37 -78.1044      38 -78.0042      39 -78.0370      40 -78.0037
      41 -77.7997      42 -78.0932      43 -77.8358      44 -77.6905      45 -77.7919
      46 -77.7136      47 -77.8776      48 -77.8635      49 -82.0492      50 -82.0489
      51 -82.2863      52 -82.3175      53 -82.0493      54 -82.0489      55 -82.2864
      56 -82.3175      57 -15.5429      58 -15.0918      59 -15.3804      60 -15.1934
      61 -15.1112      62 -15.5280      63 -15.5079      64 -15.4206      65 -14.7871
      66 -14.8202      67 -15.1772      68 -15.4096      69 -15.5430      70 -15.0917
      71 -15.3804      72 -15.1934      73 -15.1113      74 -15.5279      75 -15.5079
      76 -15.4206      77 -14.7871      78 -14.8202      79 -15.1772      80 -15.4096
      81 -50.4259      82 -50.6096      83 -50.4260      84 -50.6095      85 -64.1722
      86 -64.1906      87 -64.1599      88 -64.1547      89 -64.3781      90 -64.1918
      91 -64.1699      92 -64.3698      93 -64.1722      94 -64.1906      95 -64.1599
      96 -64.1546      97 -64.3781      98 -64.1918      99 -64.1698     100 -64.3698
     101-101.9729     102-101.9847     103-101.9730     104-101.9847
```

With these settings the largest force in the small cell was 0.211 eV/Å, so its atoms were relaxed again, which left 0.016 eV/Å on a 4×3×2 mesh. All the work on the small cell took 17 min of wall time on 60 CPU cores. The perfect supercell's energy is −1104.6211 eV, or −10.6214 eV per atom, against −552.2788/52 = −10.6207 from the small cell on that mesh. Defects are compared with the perfect supercell, and the second sampling shows how much of that difference cancels.

A defect's formation energy is

E_f = E_defect − E_perfect + E_corr − Σ n_i μ_i + q (E_v + E_F),

where n_i atoms of element i are added from a reservoir at the chemical potential μ_i, q is the defect's charge, E_v is the top of the valence band, E_F is the Fermi level above it, and E_corr removes what the charge owes to the cell's finite size. The sections that follow find each term.

### The band edges and the screening

These are the small cell's levels, in eV, at the k-points that hold the valence band's top and the conduction band's bottom.

```
 k-point     6 :       0.5000    0.3333    0.0000
  band No.  band energies     occupation
    173      -0.8240      2.00000
    174      -0.7350      2.00000
    175      -0.6493      2.00000
    176      -0.5401      2.00000
    177       4.0707      0.00000
    178       4.2806      0.00000
    179       4.3053      0.00000

 k-point    11 :       0.0000    0.3333    0.5000
  band No.  band energies     occupation
    174      -0.7962      2.00000
    175      -0.7262      2.00000
    176      -0.6370      2.00000
    177       3.8476      0.00000
    178       4.0038      0.00000
    179       4.2533      0.00000
    180       4.3956      0.00000
```

In the small cell the valence band's top is at −0.540 eV and the conduction band's bottom at 3.848 eV, from the cell's mean electrostatic potential. That is a gap of 4.39 eV, against 4.43 eV with the fuller PAW datasets and cutoff of the crystal's own relaxation.

A semilocal gap is too narrow, and it's mostly the edges that are wrong, while a localised level stays nearly put against the mean potential. So the edges were also calculated in HSE06, at the same geometry, and both functionals were given the same 2×2×1 mesh. Together the two took 16 min of wall time on 60 CPU cores.

r²SCAN+rVV10 gave these levels at the two edges.

```
 k-point     4 :       0.5000    0.5000    0.0000
  band No.  band energies     occupation
    173      -0.7920      2.00000
    174      -0.7517      2.00000
    175      -0.6496      2.00000
    176      -0.5325      2.00000
    177       4.0733      0.00000
    178       4.2574      0.00000
    179       4.2926      0.00000

 k-point     3 :       0.0000    0.5000    0.0000
  band No.  band energies     occupation
    174      -0.7765      2.00000
    175      -0.7397      2.00000
    176      -0.6518      2.00000
    177       3.8335      0.00000
    178       4.0037      0.00000
    179       4.2667      0.00000
    180       4.3495      0.00000
```

HSE06 gave these levels at the two edges.

```
 k-point     4 :       0.5000    0.5000    0.0000
  band No.  band energies     occupation
    173      -1.3977      2.00000
    174      -1.3458      2.00000
    175      -1.1760      2.00000
    176      -1.0414      2.00000
    177       4.4154      0.00000
    178       4.6160      0.00000
    179       4.6480      0.00000

 k-point     3 :       0.0000    0.5000   -0.0000
  band No.  band energies     occupation
    174      -1.3926      2.00000
    175      -1.3124      2.00000
    176      -1.2114      2.00000
    177       4.1790      0.00000
    178       4.3446      0.00000
    179       4.6197      0.00000
    180       4.7799      0.00000
```

| Edge on that mesh | r²SCAN+rVV10 (eV) | HSE06 (eV) | Shift (eV) |
|---|---|---|---|
| Valence top | −0.532 | −1.041 | −0.509 |
| Conduction bottom | 3.833 | 4.179 | +0.346 |

With those shifts E_v = −0.540 + (−0.509) = −1.049 eV, and the gap is 3.848 + (0.346) − (−1.049) = 5.24 eV. All Fermi levels and transition levels below are measured from this E_v. The defects' own energies stay those of r²SCAN+rVV10. Spin–orbit coupling is left out.

A charged defect is screened by both the electrons and the relaxed ions, so its correction needs the static permittivity.

DFT gave this polymorph's dielectric response for other orderings, so its mean over directions stands in for the tensor, and its principal values are 12.9, 12.9 and 12.9.

| Static permittivity | x | y | z |
|---|---|---|---|
| x | 12.85 | 0.00 | 0.00 |
| y | 0.00 | 12.85 | 0.00 |
| z | 0.00 | 0.00 | 12.85 |

### The chemical potentials

The potentials must add up to the crystal's energy, and mustn't be so high that another phase would grow instead. From the competing phases that the structure search had relaxed in its learned potential, those that bound this region were picked, with the pure elements, and calculated with the supercells' settings. Each takes the form that that potential puts lowest at 0 K, or a nearly equal one, so molecular elements are solids or lone molecules with no thermal energy. A phase whose cell had already been relaxed in DFT, for the crystal's stability, keeps that cell, and only its atoms move. A large or difficult phase's cell was relaxed in the machine-learned potential that the table names, and only its atoms in DFT.

VASP's last line for each phase is this, with the cell that it's for.

```
K32Se32O80      1 F= -.12961111E+04 E0= -.12961111E+04  d E =-.990449E-39
F4              1 F= -.11426469E+02 E0= -.11426469E+02  d E =-.148604E-58
Ca1F2           1 F= -.25227987E+02 E0= -.25227987E+02  d E =-.231537E-21
K1F1            1 F= -.14387787E+02 E0= -.14387787E+02  d E =-.769100E-11
O4Pb4           1 F= -.25677097E+03 E0= -.25677097E+03  d E =-.139565E-21
Pb4Se4          1 F= -.28546576E+03 E0= -.28546576E+03  d E =-.497856E-11
Ca4Se4O12       1 F= -.19435801E+03 E0= -.19435801E+03  d E =-.134749E-13
K8Se4O16        1 F= -.23821308E+03 E0= -.23821308E+03  d E =-.163254E-27
O6Se2Pb2        1 F= -.18624736E+03 E0= -.18624736E+03  d E =-.843830E-17
O10Se2Pb6       1 F= -.44339037E+03 E0= -.44339037E+03  d E =-.501804E-13
Se3             1 F= -.42476266E+02 E0= -.42476266E+02  d E =-.316101E-14
Pb1             1 F= -.55903210E+02 E0= -.55900029E+02  d E =-.636284E-02
K1              1 F= -.57124357E+01 E0= -.57098159E+01  d E =-.523957E-02
O6K4Se2         1 F= -.10513372E+03 E0= -.10513372E+03  d E =-.195369E-11
O6K2Ca1Se2      1 F= -.10124805E+03 E0= -.10124805E+03  d E =-.109429E-23
Ca1             1 F= -.67510948E+01 E0= -.67486531E+01  d E =-.488345E-02
O2              1 F= -.11352063E+02 E0= -.11352063E+02  d E =-.307837E-23  mag=     2.0000
```

A phase's energy is its E0 over its atoms, and its formation energy is that less the pure elements' in the same proportions. For the crystal that is −10.6207 − (0.2308 × (−5.7098) + 0.0385 × (−6.7487) + 0.0385 × (−55.9000) + 0.1538 × (−14.1588) + 0.4615 × (−5.6760) + 0.0769 × (−2.8566)) = −1.876 eV per atom.

| Phase | Space group | Energy (eV/atom) | Formation energy (eV/atom) | In the learned potential | Source | Wall time |
|---|---|---|---|---|---|---|
| K₂Se₂O₅ | Pbca | −9.0008 | −1.432 | −1.420 | DFT, in PET-MAD's cell | 125 min on 60 CPU cores, with the cell held |
| F | C2/c | −2.8566 | 0.000 | 0.000 | DFT | 4 min on 16 CPU cores, with the cell's relaxation |
| CaF₂ | Fm-3m | −8.4093 | −4.255 | −4.237 | DFT | 2 min on 16 CPU cores, with the cell's relaxation |
| KF | Fm-3m | −7.1939 | −2.911 | −2.916 | DFT | 59 s on 16 CPU cores, with the cell's relaxation |
| PbO | P4/nmm | −32.0964 | −1.308 | −1.102 | DFT | 2 min on 16 CPU cores, with the cell held |
| PbSe | Fm-3m | −35.6832 | −0.654 | −0.516 | DFT | 5 min on 16 CPU cores, with the cell's relaxation |
| CaSeO₃ | P2_1/c | −9.7179 | −2.131 | −2.118 | DFT | 6 min on 60 CPU cores, with the cell's relaxation |
| K₂SeO₄ | Pnma | −8.5076 | −1.610 | −1.618 | DFT | 8 min on 60 CPU cores, with the cell's relaxation |
| PbSeO₃ | P2_1/m | −18.6247 | −1.207 | −1.090 | DFT | 3 min on 16 CPU cores, with the cell held |
| Pb₃SeO₅ | Cmc2_1 | −24.6328 | −1.273 | −1.115 | DFT | 3 min on 60 CPU cores, with the cell held |
| Se | P3_221 | −14.1588 | 0.000 | 0.000 | DFT | 3 min on 16 CPU cores, with the cell's relaxation |
| Pb | Fm-3m | −55.9000 | 0.000 | 0.000 | DFT | 1 min on 16 CPU cores, with the cell's relaxation |
| K | Fm-3m | −5.7098 | 0.000 | 0.000 | DFT | 1 min on 16 CPU cores, with the cell's relaxation |
| K₂SeO₃ | P-3 | −8.7611 | −1.660 | −1.662 | DFT | 4 min on 16 CPU cores, with the cell held |
| K₂CaSe₂O₆ | R-3m | −9.2044 | −1.882 | −1.872 | DFT | 4 min on 16 CPU cores, with the cell held |
| Ca | Fm-3m | −6.7487 | 0.000 | 0.000 | DFT | 54 s on 16 CPU cores, with the cell's relaxation |
| O | a lone molecule | −5.6760 | 0.000 | 0.000 | DFT | 9 min on 16 CPU cores, with the cell held |
| K₆CaPbSe₄O₁₂F₂ | P1 | −10.6207 | −1.876 |  | DFT |  |

With these settings the crystal lies 3 meV per atom below a mixture of CaF₂, PbSeO₃ and K₂SeO₃, so it has a region of its own.

Writing Δμ for a potential less the pure element's, the crystal requires 0.2308 Δμ(K) + 0.0385 Δμ(Ca) + 0.0385 Δμ(Pb) + 0.1538 Δμ(Se) + 0.4615 Δμ(O) + 0.0769 Δμ(F) = −1.876 eV. The region's corners are these, in eV.

| Δμ(K) | Δμ(Ca) | Δμ(Pb) | Δμ(Se) | Δμ(O) | Δμ(F) | Phases that it touches |
|---|---|---|---|---|---|---|
| −2.90 | −6.54 | −1.86 | −0.34 | −1.28 | −3.12 | K₂Se₂O₅, CaF₂, K₂SeO₄, PbSeO₃, K₂CaSe₂O₆ |
| −2.90 | −6.93 | −1.86 | −0.34 | −1.28 | −2.92 | K₂Se₂O₅, CaF₂, KF, K₂SeO₄, PbSeO₃ |
| −2.86 | −6.51 | −1.88 | −0.31 | −1.31 | −3.13 | K₂Se₂O₅, CaF₂, K₂SeO₄, K₂SeO₃, K₂CaSe₂O₆ |
| −2.60 | −5.98 | −1.36 | −0.84 | −1.31 | −3.39 | CaF₂, K₂SeO₄, Pb₃SeO₅, K₂SeO₃, K₂CaSe₂O₆ |
| −2.45 | −5.68 | −1.06 | −0.25 | −1.61 | −3.54 | CaF₂, PbSe, Pb₃SeO₅, K₂SeO₃, K₂CaSe₂O₆ |
| −2.63 | −5.99 | −1.31 | 0.00 | −1.58 | −3.39 | CaF₂, PbSe, PbSeO₃, Se, K₂CaSe₂O₆ |
| −2.69 | −6.11 | −1.43 | −0.76 | −1.28 | −3.33 | CaF₂, K₂SeO₄, PbSeO₃, Pb₃SeO₅, K₂CaSe₂O₆ |
| −2.82 | −6.76 | −1.69 | 0.00 | −1.45 | −3.00 | K₂Se₂O₅, CaF₂, KF, PbSeO₃, Se |
| −2.69 | −6.50 | −1.43 | −0.76 | −1.28 | −3.13 | CaF₂, KF, K₂SeO₄, PbSeO₃, Pb₃SeO₅ |
| −2.78 | −6.35 | −1.64 | 0.00 | −1.46 | −3.25 | K₂Se₂O₅, PbSeO₃, Se, K₂SeO₃, K₂CaSe₂O₆ |
| −2.78 | −6.35 | −1.73 | 0.00 | −1.46 | −3.21 | K₂Se₂O₅, CaF₂, Se, K₂SeO₃, K₂CaSe₂O₆ |
| −2.78 | −6.78 | −1.64 | 0.00 | −1.46 | −3.04 | K₂Se₂O₅, KF, PbSeO₃, Se, K₂SeO₃ |
| −2.57 | −5.93 | −1.31 | 0.00 | −1.61 | −3.42 | CaF₂, PbSe, Se, K₂SeO₃, K₂CaSe₂O₆ |
| −2.45 | −6.02 | −1.06 | −0.25 | −1.61 | −3.37 | CaF₂, KF, PbSe, Pb₃SeO₅, K₂SeO₃ |
| −2.66 | −6.53 | −1.40 | −0.71 | −1.31 | −3.16 | KF, K₂SeO₄, PbSeO₃, Pb₃SeO₅, K₂SeO₃ |
| −2.63 | −6.38 | −1.31 | 0.00 | −1.58 | −3.19 | CaF₂, KF, PbSe, PbSeO₃, Se |
| −2.86 | −6.84 | −1.88 | −0.31 | −1.31 | −2.96 | K₂Se₂O₅, CaF₂, KF, K₂SeO₄, K₂SeO₃ |
| −2.53 | −6.27 | −1.13 | −0.17 | −1.58 | −3.29 | KF, PbSe, PbSeO₃, Pb₃SeO₅, K₂SeO₃ |
| −2.86 | −6.93 | −1.80 | −0.31 | −1.31 | −2.96 | K₂Se₂O₅, KF, K₂SeO₄, PbSeO₃, K₂SeO₃ |
| −2.60 | −6.32 | −1.36 | −0.84 | −1.31 | −3.23 | CaF₂, KF, K₂SeO₄, Pb₃SeO₅, K₂SeO₃ |
| −2.62 | −6.44 | −1.31 | 0.00 | −1.58 | −3.21 | KF, PbSe, PbSeO₃, Se, K₂SeO₃ |
| −2.53 | −5.84 | −1.13 | −0.17 | −1.58 | −3.51 | PbSe, PbSeO₃, Pb₃SeO₅, K₂SeO₃, K₂CaSe₂O₆ |
| −2.78 | −6.69 | −1.73 | 0.00 | −1.46 | −3.04 | K₂Se₂O₅, CaF₂, KF, Se, K₂SeO₃ |
| −2.57 | −6.27 | −1.31 | 0.00 | −1.61 | −3.25 | CaF₂, KF, PbSe, Se, K₂SeO₃ |
| −2.82 | −6.37 | −1.69 | 0.00 | −1.45 | −3.20 | K₂Se₂O₅, CaF₂, PbSeO₃, Se, K₂CaSe₂O₆ |
| −2.54 | −6.21 | −1.13 | −0.17 | −1.58 | −3.28 | CaF₂, KF, PbSe, PbSeO₃, Pb₃SeO₅ |

Two conditions are followed in full, each the mean of the corners at one extreme. F-rich, where the crystal touches K₂Se₂O₅, CaF₂, KF, K₂SeO₄ and PbSeO₃, has Δμ = −2.90 eV for K, −6.93 eV for Ca, −1.86 eV for Pb, −0.34 eV for Se, −1.28 eV for O and −2.92 eV for F. F-poor, where the crystal touches CaF₂, PbSe, Pb₃SeO₅, K₂SeO₃ and K₂CaSe₂O₆, has Δμ = −2.45 eV for K, −5.68 eV for Ca, −1.06 eV for Pb, −0.25 eV for Se, −1.61 eV for O and −3.54 eV for F.

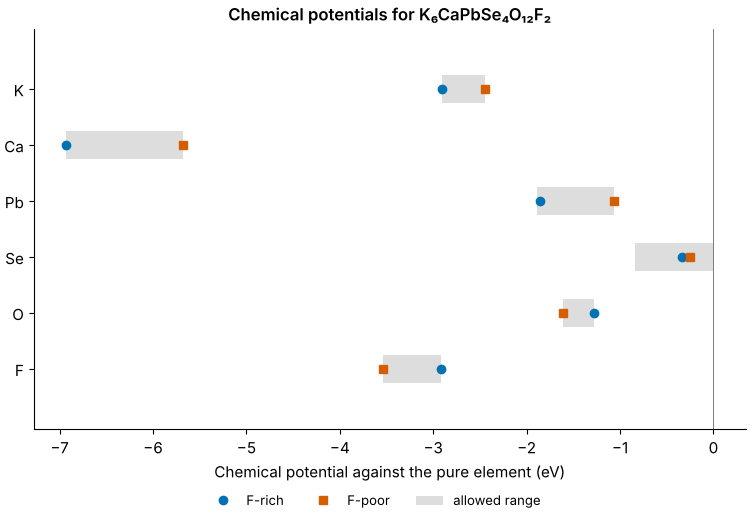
The range over which each element's chemical potential can vary, and its values under the two conditions that are used. The ranges aren't independent, since the potentials must add up to the crystal's own energy.

### Choosing each defect's site

The small cell has 52 distinct sites, and the widest corners of the atoms' Voronoi cells give 8 distinct voids. Its vectors are (7.338, 0.010, 0.020), (2.256, 8.440, −0.002) and (2.381, 2.789, 14.241) Å.

| Site | Fractional coordinates | In the small cell | Nearest atom (Å) |
|---|---|---|---|
| K1 | 0.516 0.980 0.995 | 1 |  |
| K2 | 0.697 0.315 0.571 | 1 |  |
| K3 | 0.017 0.995 0.738 | 1 |  |
| K4 | 0.166 0.329 0.833 | 1 |  |
| K5 | 0.331 0.680 0.907 | 1 |  |
| K6 | 0.501 0.016 0.487 | 1 |  |
| K7 | 0.015 0.002 0.236 | 1 |  |
| K8 | 0.872 0.682 0.142 | 1 |  |
| K9 | 0.011 0.014 0.985 | 1 |  |
| K10 | 0.005 0.984 0.489 | 1 |  |
| K11 | 0.859 0.665 0.646 | 1 |  |
| K12 | 0.156 0.317 0.336 | 1 |  |
| Ca1 | 0.516 0.996 0.740 | 1 |  |
| Ca2 | 0.514 0.000 0.240 | 1 |  |
| Pb1 | 0.335 0.655 0.413 | 1 |  |
| Pb2 | 0.689 0.341 0.067 | 1 |  |
| Se1 | 0.837 0.652 0.901 | 1 |  |
| Se2 | 0.192 0.338 0.579 | 1 |  |
| Se3 | 0.358 0.662 0.662 | 1 |  |
| Se4 | 0.669 0.330 0.816 | 1 |  |
| Se5 | 0.193 0.338 0.079 | 1 |  |
| Se6 | 0.357 0.655 0.166 | 1 |  |
| Se7 | 0.668 0.349 0.312 | 1 |  |
| Se8 | 0.829 0.663 0.397 | 1 |  |
| O1 | 0.113 0.195 0.548 | 1 |  |
| O2 | 0.344 0.235 0.659 | 1 |  |
| O3 | 0.360 0.357 0.986 | 1 |  |
| O4 | 0.686 0.755 0.821 | 1 |  |
| O5 | 0.182 0.642 0.751 | 1 |  |
| O6 | 0.922 0.793 0.931 | 1 |  |
| O7 | 0.634 0.145 0.817 | 1 |  |
| O8 | 0.792 0.290 0.911 | 1 |  |
| O9 | 0.846 0.348 0.727 | 1 |  |
| O10 | 0.231 0.718 0.567 | 1 |  |
| O11 | 0.676 0.616 0.000 | 1 |  |
| O12 | 0.405 0.840 0.667 | 1 |  |
| O13 | 0.029 0.284 0.031 | 1 |  |
| O14 | 0.291 0.161 0.147 | 1 |  |
| O15 | 0.352 0.380 0.481 | 1 |  |
| O16 | 0.736 0.851 0.339 | 1 |  |
| O17 | 0.187 0.635 0.259 | 1 |  |
| O18 | 0.996 0.699 0.452 | 1 |  |
| O19 | 0.547 0.225 0.286 | 1 |  |
| O20 | 0.798 0.230 0.396 | 1 |  |
| O21 | 0.837 0.366 0.217 | 1 |  |
| O22 | 0.229 0.781 0.082 | 1 |  |
| O23 | 0.661 0.635 0.490 | 1 |  |
| O24 | 0.480 0.775 0.194 | 1 |  |
| F1 | 0.277 0.001 0.855 | 1 |  |
| F2 | 0.752 0.993 0.624 | 1 |  |
| F3 | 0.274 0.991 0.356 | 1 |  |
| F4 | 0.750 0.006 0.122 | 1 |  |
| void 1 | 0.325 0.395 0.195 | 1 | 2.29 |
| void 2 | 0.920 0.395 0.456 | 1 | 2.27 |
| void 3 | 0.706 0.606 0.281 | 1 | 2.26 |
| void 4 | 0.116 0.607 0.027 | 1 | 2.25 |
| void 5 | 0.612 0.590 0.742 | 1 | 2.25 |
| void 6 | 0.413 0.403 0.737 | 1 | 2.24 |
| void 7 | 0.930 0.443 0.505 | 1 | 2.24 |
| void 8 | 0.029 0.438 0.456 | 1 | 2.22 |

Every vacancy, interstitial and antisite was first relaxed, shaken and neutral, in the potential PET-MAD, with the far atoms held, and the lowest site of each kind went on to DFT. Cations and anions were put on one another's sites only where their electronegativities are close. Such a potential knows no charge states, so a charged defect may prefer another site. The table gives the energy that it returned for each, in eV, with a star where the relaxation hadn't ended. The perfect supercell's was −588.585.

| Defect | Sites | Chosen |
|---|---|---|
| K vacancy | K1 −583.960; K2 −583.847; K3 −583.827; K4 −583.784; K5 −583.898; K6 −583.932; K7 −584.042; K8 −584.057; K9 −584.173; K10 −584.136; K11 −583.756; K12 −584.049 | K9 |
| K interstitial | void 1 −589.365; void 2 −589.506; void 3 −589.337; void 4 −589.433; void 5 −589.383*; void 6 −589.350*; void 7 −589.527; void 8 −589.516 | void 7 |
| K-on-Ca antisite | Ca1 −583.118; Ca2 −583.378 | Ca2 |
| K-on-Pb antisite | Pb1 −586.578; Pb2 −586.592 | Pb2 |
| K-on-Se antisite | Se1 −579.685*; Se2 −579.602*; Se3 −581.854; Se4 −581.783; Se5 −583.000*; Se6 −580.683; Se7 −579.629*; Se8 −582.095* | Se5 |
| Ca vacancy | Ca1 −577.530; Ca2 −577.979 | Ca2 |
| Ca interstitial | void 1 −591.778; void 2 −591.320; void 3 −591.739; void 4 −591.215*; void 5 −591.035*; void 6 −591.256*; void 7 −591.438*; void 8 −591.393 | void 1 |
| Ca-on-K antisite | K1 −591.530; K2 −592.096; K3 −591.740; K4 −591.775; K5 −592.072; K6 −591.591*; K7 −591.706; K8 −591.609; K9 −592.456; K10 −592.454; K11 −591.764; K12 −591.736 | K9 |
| Ca-on-Pb antisite | Pb1 −591.206; Pb2 −591.167 | Pb1 |
| Ca-on-Se antisite | Se1 −585.826*; Se2 −585.812*; Se3 −586.886*; Se4 −586.900*; Se5 −585.620; Se6 −585.577; Se7 −585.477; Se8 −585.652* | Se4 |
| Pb vacancy | Pb1 −580.717; Pb2 −580.814 | Pb2 |
| Pb interstitial | void 1 −589.010; void 2 −589.039; void 3 −588.982; void 4 −588.983; void 5 −588.971*; void 6 −588.699*; void 7 −588.956*; void 8 −589.200* | void 8 |
| Pb-on-K antisite | K1 −589.094; K2 −589.451; K3 −589.227; K4 −589.348; K5 −589.430; K6 −589.116; K7 −589.024; K8 −589.243; K9 −589.277; K10 −589.291; K11 −589.352; K12 −589.286 | K2 |
| Pb-on-Ca antisite | Ca1 −585.069; Ca2 −585.130 | Ca2 |
| Pb-on-Se antisite | Se1 −585.984; Se2 −585.902; Se3 −585.397; Se4 −585.347; Se5 −585.449; Se6 −585.550; Se7 −585.538; Se8 −585.515 | Se1 |
| Se vacancy | Se1 −579.900; Se2 −579.848; Se3 −579.739; Se4 −579.416; Se5 −579.503; Se6 −578.315*; Se7 −579.644; Se8 −579.911 | Se8 |
| Se interstitial | void 1 −589.811; void 2 −589.347; void 3 −589.690*; void 4 −589.868; void 5 −589.547*; void 6 −589.458; void 7 −589.172; void 8 −589.097 | void 4 |
| Se-on-K antisite | K1 −585.945; K2 −585.929; K3 −585.723; K4 −585.719; K5 −585.975; K6 −585.895; K7 −585.943; K8 −586.094; K9 −585.755*; K10 −585.570*; K11 −585.707; K12 −585.890 | K8 |
| Se-on-Ca antisite | Ca1 −580.945; Ca2 −580.835 | Ca1 |
| Se-on-Pb antisite | Pb1 −584.494; Pb2 −584.563 | Pb2 |
| O vacancy | O1 −580.129; O2 −579.880; O3 −580.207; O4 −579.913; O5 −580.105; O6 −580.186; O7 −579.915; O8 −580.171; O9 −580.126; O10 −580.157; O11 −579.951; O12 −579.926; O13 −580.165; O14 −579.941; O15 −579.963; O16 −579.922; O17 −580.132; O18 −580.207; O19 −579.955; O20 −580.143; O21 −580.131; O22 −580.114; O23 −580.203; O24 −579.916 | O18 |
| O interstitial | void 1 −594.985; void 2 −594.935*; void 3 −594.953; void 4 −594.976; void 5 −594.873; void 6 −594.890; void 7 −592.691; void 8 −592.687* | void 1 |
| O-on-F antisite | F1 −587.612; F2 −587.609; F3 −588.529; F4 −588.596 | F4 |
| F vacancy | F1 −581.479; F2 −581.479; F3 −581.553; F4 −581.535 | F3 |
| F interstitial | void 1 −593.079; void 2 −592.866; void 3 −593.147; void 4 −592.932; void 5 −592.937; void 6 −592.932; void 7 −592.918; void 8 −592.939* | void 3 |
| F-on-O antisite | O1 −585.656; O2 −585.585; O3 −585.618; O4 −585.576; O5 −585.792; O6 −585.690; O7 −585.680; O8 −585.699; O9 −585.764; O10 −585.720; O11 −585.627; O12 −585.701; O13 −585.502; O14 −585.457; O15 −585.638; O16 −585.460; O17 −585.726; O18 −585.529; O19 −585.680; O20 −585.708; O21 −585.747; O22 −585.692; O23 −585.622; O24 −585.665 | O5 |

Together these 200 relaxations took 13 min of wall time on 60 CPU cores.

### How a charged supercell is read

A charged supercell has a neutralising background, and its charge meets its own images. The correction is that of Kumagai and Oba: the energy of a point charge's lattice in the permittivity above is taken away, and so is q times the constant by which the potential at the far atoms differs from that point charge's. The scatter about that constant, to which strain, shifted layers and any carrier held far from the defect also add, goes into the error bar. One thing is added to their method. A host atom whose potential misses the far atoms' median by over 1.5 V, and five times their median miss, has usually changed its charge or its bonds. So it and its nearest neighbours aren't counted among the far atoms.

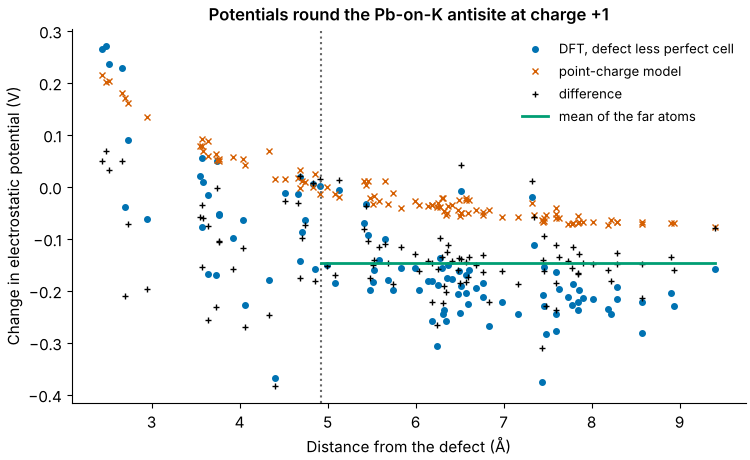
The change in potential at each atom round the Pb-on-K antisite at charge +1, against that of a screened point charge. Beyond the dotted line, at 4.92 Å, the difference averages −0.146 V and scatters by 0.056 V.

Each defect's orbitals are measured from the perfect supercell's highest filled level, −0.549 eV, after aligning the two cells' mean potentials. Those well inside its gap, which ends at 4.43 eV on this scale, are listed, with the last filled and first empty ones. That highest level isn't E_v, since the supercell's one k-point misses the true band edges. In the same functional those lie at 0.01 and 4.40 eV on this scale. Atoms are numbered as in each supercell.

An orbital spans 1/Σw² atoms, where w are its shares in the atoms' spheres. The perfect supercell's highest filled and lowest empty orbitals span 27.7 and 40.1. A carrier counts as gone to a band if its orbital spans over 40% as many atoms as that band's, and lies no more than 0.35 eV into the gap from it. If the orbital closely resembles the band's own, twice that depth is allowed. An orbital that spans at most 12 atoms, and is centred within 3.2 Å of the defect, always counts as the defect's own. So does one that is mostly on a single ion, or whose band's edge is itself a level of single ions.

### The defects, one by one

Each energy's error bar adds these in quadrature, in this order: its change with the second sampling of k, the charge times the scatter of the far atoms' potentials, and the energy that the optimiser still expected to gain, or that of the last three steps where a large force was left. The sum goes up to the next 0.01 eV, unless it's within 0.003 eV of the one below, and is never under 0.01 eV. In VASP's lines F is the free energy and E0 the energy without smearing, which is the one used, and the count of steps starts again whenever the program did. Each defect's first charges were guessed from its ions' nominal charges or valence electrons, and go up to three steps towards neutral or just past it. The cheaper defects at least got a further charge where the last had a half-filled level or lost a carrier to a band, and some a second start where two charges had relaxed to different structures. Where a cation can lose or gain a lone pair, a charge two away from the nominal one was also started that way, though its carriers may have ended elsewhere, as its orbitals show. A transition level's error bar is found in the same way, from the difference of its two states' changes with k and from their other parts, over the change of charge.

The nominal charges, +1 for K, +2 for Ca, +2 for Pb, +4 for Se, −2 for O and −1 for F, balance the formula and choose the charges and dopants that are tried. They needn't be the ions' real ones.

#### The K vacancy, on site K9

##### Charge +1, started with one Pb oxidised by two

VASP printed this energy after each step of the relaxation, in eV, and then these last iterations.

```
   1 F= -.10937579E+04 E0= -.10937579E+04  d E =-.198106E-55
   1 F= -.10941083E+04 E0= -.10941083E+04  d E =-.109411E+04
   2 F= -.10941757E+04 E0= -.10941757E+04  d E =-.109418E+04
   3 F= -.10943395E+04 E0= -.10943395E+04  d E =-.109434E+04
   4 F= -.10945925E+04 E0= -.10945925E+04  d E =-.109459E+04
   5 F= -.10945112E+04 E0= -.10945112E+04  d E =-.109451E+04
   6 F= -.10947376E+04 E0= -.10947376E+04  d E =-.109474E+04
   7 F= -.10946345E+04 E0= -.10946345E+04  d E =-.109463E+04
   8 F= -.10947852E+04 E0= -.10947852E+04  d E =-.109479E+04
   9 F= -.10947526E+04 E0= -.10947526E+04  d E =-.109475E+04
  10 F= -.10948005E+04 E0= -.10948005E+04  d E =-.109480E+04
  11 F= -.10948041E+04 E0= -.10948041E+04  d E =-.109480E+04
  12 F= -.10948077E+04 E0= -.10948077E+04  d E =-.109481E+04
  13 F= -.10948086E+04 E0= -.10948086E+04  d E =-.109481E+04
  14 F= -.10948133E+04 E0= -.10948133E+04  d E =-.109481E+04
  15 F= -.10948119E+04 E0= -.10948119E+04  d E =-.109481E+04
  16 F= -.10948186E+04 E0= -.10948186E+04  d E =-.109482E+04
  17 F= -.10948180E+04 E0= -.10948180E+04  d E =-.109482E+04
  18 F= -.10948250E+04 E0= -.10948250E+04  d E =-.109483E+04
  19 F= -.10948201E+04 E0= -.10948201E+04  d E =-.109482E+04
  20 F= -.10948306E+04 E0= -.10948306E+04  d E =-.109483E+04
  21 F= -.10948203E+04 E0= -.10948203E+04  d E =-.109482E+04
  22 F= -.10948344E+04 E0= -.10948344E+04  d E =-.109483E+04
  23 F= -.10948238E+04 E0= -.10948238E+04  d E =-.109482E+04
  24 F= -.10948380E+04 E0= -.10948380E+04  d E =-.109484E+04
  25 F= -.10948290E+04 E0= -.10948290E+04  d E =-.109483E+04
  26 F= -.10948409E+04 E0= -.10948409E+04  d E =-.109484E+04
  27 F= -.10948306E+04 E0= -.10948306E+04  d E =-.109483E+04
  28 F= -.10948430E+04 E0= -.10948430E+04  d E =-.109484E+04
  29 F= -.10948330E+04 E0= -.10948330E+04  d E =-.109483E+04
  30 F= -.10948457E+04 E0= -.10948457E+04  d E =-.109485E+04
  31 F= -.10948399E+04 E0= -.10948399E+04  d E =-.109484E+04
  32 F= -.10948473E+04 E0= -.10948473E+04  d E =-.109485E+04
  33 F= -.10948421E+04 E0= -.10948421E+04  d E =-.109484E+04
  34 F= -.10948490E+04 E0= -.10948490E+04  d E =-.109485E+04
  35 F= -.10948459E+04 E0= -.10948459E+04  d E =-.109485E+04
   1 F= -.10948495E+04 E0= -.10948495E+04  d E =-.216960E-11

       N       E                     dE             d eps       ncg     rms          rms(c)
...
DAV:   3    -0.109484992007E+04    0.56274E-01   -0.15606E-01   784   0.123E+00    0.420E-01
DAV:   4    -0.109485154846E+04   -0.16284E-02   -0.72824E-02   920   0.623E-01    0.358E-01
DAV:   5    -0.109485005800E+04    0.14905E-02   -0.14626E-02   856   0.289E-01    0.142E-01
DAV:   6    -0.109484983971E+04    0.21830E-03   -0.19274E-03   680   0.121E-01    0.896E-02
DAV:   7    -0.109484951848E+04    0.32122E-03   -0.64117E-04   536   0.112E-01    0.305E-02
DAV:   8    -0.109484950416E+04    0.14324E-04   -0.47483E-04   424   0.658E-02
   1 F= -.10948495E+04 E0= -.10948495E+04  d E =-.216960E-11

  free  energy   TOTEN  =     -1094.84950416 eV
  energy  without entropy=    -1094.84950416  energy(sigma->0) =    -1094.84950416
```

It has 2 holes more than the nominal charges would give. It started from the atoms of charge 0, with that cation's neighbours drawn in. In 37 steps F fell by 1.09 eV, E0 ended at −1094.8495 eV, and the largest force ended at 0.068 eV/Å. Its electrons are even in number, and this run had no unpaired spins. The relaxation and the second sampling of k took 90 min of wall time on 16 CPU cores.

Its atoms are O 1 to 48, F 49 to 56, K 57 to 79, Ca 80 to 83, Se 84 to 99 and Pb 100 to 103. These are the relaxed atoms nearest to the defect, and any others that moved far.

| Atom | From the defect (Å) | Offset x, y, z (Å) | Moved (Å) |
|---|---|---|---|
| O32 | 2.36 | −1.14 1.80 −1.01 | 0.33 |
| F49 | 2.48 | 1.63 −0.52 −1.80 | 0.08 |
| O6 | 2.48 | −1.24 −2.04 −0.68 | 0.12 |
| O13 | 2.52 | 0.98 2.25 0.60 | 0.25 |
| F56 | 2.59 | −1.61 0.78 1.87 | 0.46 |
| O46 | 2.60 | 1.35 −1.70 1.44 | 0.08 |
| Pb103 | 3.12 | −1.16 2.75 0.92 | 0.45 |
| K60 | 3.33 | 1.49 2.06 −2.14 | 0.16 |
| K70 | 3.40 | −0.62 −0.82 −3.24 | 0.29 |
| K72 | 3.41 | 1.33 −2.98 −0.97 | 0.17 |
| K64 | 3.41 | −1.28 −2.37 2.09 | 0.18 |
| K68 | 3.43 | 3.42 −0.15 0.19 | 0.25 |
| K57 | 3.51 | −3.49 −0.36 0.03 | 0.25 |
| K63 | 3.52 | 0.67 0.44 3.43 | 0.22 |
| O31 | 4.11 | −3.18 0.92 −2.44 | 0.40 |
| O45 | 4.42 | −0.34 3.36 2.84 | 0.66 |
| O27 | 4.45 | −3.31 2.92 0.52 | 0.86 |
| O35 | 4.93 | −0.95 4.83 0.26 | 0.31 |
| O38 | 5.34 | −4.74 1.30 2.08 | 0.47 |
| O37 | 5.57 | −0.87 −5.48 0.45 | 0.80 |
| Se96 | 5.76 | 0.35 −5.52 1.61 | 0.41 |
| Se98 | 5.83 | −1.20 3.64 4.39 | 0.33 |
| O44 | 6.15 | −0.12 2.90 5.42 | 0.43 |

VASP's levels round the last filled one were these, in eV.

```
 k-point     1 :       0.2300   -0.2300    0.3330
  band No.  band energies     occupation
    343      -0.8054      2.00000
    344      -0.7683      2.00000
    345      -0.7490      2.00000
    346      -0.7028      2.00000
    347      -0.6385      2.00000
    348      -0.5162      2.00000
    349       1.0186      0.00000
    350       3.7306      0.00000
    351       3.7945      0.00000
    352       3.9131      0.00000
    353       3.9615      0.00000
    354       4.0534      0.00000
```

The mean potential at the atoms differs from the perfect cell's so that +0.095 eV is added to each, and the perfect cell's highest filled level, −0.549 eV, is taken away. The shares are from VASP's projections on the atoms.

| Band | Level (eV) | Filling | Atoms spanned | Largest shares |
|---|---|---|---|---|
| 348 | 0.13 | 1.00 | 18.4 | Pb100 11%, O47 9%, O23 9% |
| 349 | 1.66 | 0.00 | 6 | Pb103 35%, O45 10%, O27 9% |

VASP's potentials at the atoms were these, in eV.

```
       1 -77.6952       2 -77.8071       3 -78.3739       4 -77.7354       5 -77.6497
       6 -77.4626       7 -77.8157       8 -77.9983       9 -77.6693      10 -77.9223
      11 -77.9892      12 -77.7950      13 -78.8001      14 -78.3282      15 -78.0163
      16 -78.0181      17 -77.7808      18 -78.0777      19 -77.7774      20 -77.6187
      21 -77.7397      22 -77.6361      23 -77.8562      24 -77.8458      25 -77.7025
      26 -77.8468      27 -78.9291      28 -78.1507      29 -77.5577      30 -78.0442
      31 -78.1877      32 -78.8084      33 -78.0670      34 -77.8461      35 -78.7350
      36 -77.6937      37 -78.3522      38 -78.3502      39 -77.9968      40 -77.9931
      41 -77.6777      42 -78.0802      43 -78.3710      44 -78.2671      45 -79.0262
      46 -77.5025      47 -77.8411      48 -77.7773      49 -81.4734      50 -81.9548
      51 -82.3340      52 -82.2099      53 -81.9554      54 -81.9542      55 -82.2322
      56 -83.4045      57 -15.4590      58 -15.0498      59 -15.4056      60 -15.0953
      61 -15.0903      62 -15.4723      63 -15.3823      64 -15.4034      65 -14.8437
      66 -15.1021      67 -15.4032      68 -15.4106      69 -15.1725      70 -15.3019
      71 -15.1105      72 -14.9550      73 -15.5836      74 -15.5016      75 -15.5424
      76 -15.0235      77 -14.8295      78 -15.1271      79 -15.1832      80 -50.4303
      81 -50.6266      82 -50.3735      83 -50.8488      84 -64.0207      85 -64.1628
      86 -64.1704      87 -64.2063      88 -64.7996      89 -64.1557      90 -64.0998
      91 -64.3420      92 -64.5344      93 -64.1724      94 -64.0636      95 -64.6264
      96 -64.7764      97 -64.0128      98 -64.7915      99 -64.3633     100-101.9379
     101-102.2141     102-101.9063     103-103.0701
```

The point-charge model gives +0.127 eV for the images. Beyond 4.92 Å the 73 far atoms' potentials differ from the model's by +0.089 V, with a scatter of 0.166 V. So E_corr = 0.127 − (+1)(0.089) = +0.038 eV.

E_defect − E_perfect = −1094.8495 − (−1104.6211) = 9.772 eV.

With the second sampling of k the same atoms gave this.

```
   1 F= -.10948355E+04 E0= -.10948355E+04  d E =-.543415E-11
```

There the difference is −1094.8355 − (−1104.6315) = 9.796 eV. The error bar is √(0.024² + 0.166² + 0.003²), which is rounded to 0.17 eV.

Against the pure elements, with E_F = 0, E_f = 9.772 + (0.038) + (−5.710) + (+1)(−1.049) = 3.05 ± 0.17 eV. It becomes 3.05 + (−2.90) = 0.15 eV when F-rich and 3.05 + (−2.45) = 0.60 eV when F-poor.

##### Charge +1, another start

VASP printed this energy after each step of the relaxation, in eV, and then these last iterations.

```
   1 F= -.10925495E+04 E0= -.10925447E+04  d E =-.962801E-02  mag=     2.0000
   1 F= -.10927287E+04 E0= -.10927236E+04  d E =-.109273E+04  mag=     2.0000
   2 F= -.10934775E+04 E0= -.10934743E+04  d E =-.109348E+04  mag=     2.0000
   3 F= -.10929635E+04 E0= -.10929618E+04  d E =-.109296E+04  mag=     2.0000
   4 F= -.10937742E+04 E0= -.10937732E+04  d E =-.109377E+04  mag=     2.0000
   5 F= -.10937518E+04 E0= -.10937518E+04  d E =-.109375E+04  mag=     2.0000
   6 F= -.10939081E+04 E0= -.10939079E+04  d E =-.109391E+04  mag=     2.0000
   7 F= -.10940543E+04 E0= -.10940543E+04  d E =-.109405E+04  mag=     2.0000
   8 F= -.10940675E+04 E0= -.10940675E+04  d E =-.109407E+04  mag=     2.0000
   9 F= -.10941297E+04 E0= -.10941297E+04  d E =-.109413E+04  mag=     2.0000
  10 F= -.10941047E+04 E0= -.10941047E+04  d E =-.109410E+04  mag=     2.0000
  11 F= -.10941722E+04 E0= -.10941722E+04  d E =-.109417E+04  mag=     2.0000
  12 F= -.10942066E+04 E0= -.10942066E+04  d E =-.109421E+04  mag=     2.0000
  13 F= -.10942038E+04 E0= -.10942038E+04  d E =-.109420E+04  mag=     2.0000
  14 F= -.10942224E+04 E0= -.10942224E+04  d E =-.109422E+04  mag=     2.0000
  15 F= -.10942115E+04 E0= -.10942115E+04  d E =-.109421E+04  mag=     2.0000
  16 F= -.10942381E+04 E0= -.10942381E+04  d E =-.109424E+04  mag=     2.0000
  17 F= -.10942304E+04 E0= -.10942304E+04  d E =-.109423E+04  mag=     2.0000
  18 F= -.10942490E+04 E0= -.10942490E+04  d E =-.109425E+04  mag=     2.0000
  19 F= -.10942374E+04 E0= -.10942374E+04  d E =-.109424E+04  mag=     2.0000
  20 F= -.10942566E+04 E0= -.10942566E+04  d E =-.109426E+04  mag=     2.0000
  21 F= -.10942386E+04 E0= -.10942386E+04  d E =-.109424E+04  mag=     2.0000
  22 F= -.10942619E+04 E0= -.10942619E+04  d E =-.109426E+04  mag=     2.0000
  23 F= -.10942325E+04 E0= -.10942325E+04  d E =-.109423E+04  mag=     2.0000
  24 F= -.10942685E+04 E0= -.10942685E+04  d E =-.109427E+04  mag=     2.0000
  25 F= -.10942700E+04 E0= -.10942700E+04  d E =-.109427E+04  mag=     2.0000
  26 F= -.10942746E+04 E0= -.10942746E+04  d E =-.109427E+04  mag=     2.0000
  27 F= -.10942704E+04 E0= -.10942704E+04  d E =-.109427E+04  mag=     2.0000
  28 F= -.10942796E+04 E0= -.10942796E+04  d E =-.109428E+04  mag=     2.0000
  29 F= -.10942396E+04 E0= -.10942396E+04  d E =-.109424E+04  mag=     2.0000
  30 F= -.10942864E+04 E0= -.10942864E+04  d E =-.109429E+04  mag=     2.0000
  31 F= -.10942900E+04 E0= -.10942900E+04  d E =-.109429E+04  mag=     2.0000
  32 F= -.10942961E+04 E0= -.10942961E+04  d E =-.109430E+04  mag=     2.0000
  33 F= -.10942472E+04 E0= -.10942472E+04  d E =-.109425E+04  mag=     2.0000
  34 F= -.10942987E+04 E0= -.10942987E+04  d E =-.109430E+04  mag=     2.0000
  35 F= -.10943013E+04 E0= -.10943013E+04  d E =-.109430E+04  mag=     2.0000
  36 F= -.10943071E+04 E0= -.10943071E+04  d E =-.109431E+04  mag=     2.0000
  37 F= -.10943091E+04 E0= -.10943091E+04  d E =-.109431E+04  mag=     2.0000
  38 F= -.10943165E+04 E0= -.10943165E+04  d E =-.109432E+04  mag=     2.0000
  39 F= -.10943118E+04 E0= -.10943118E+04  d E =-.109431E+04  mag=     2.0000
  40 F= -.10943197E+04 E0= -.10943197E+04  d E =-.109432E+04  mag=     2.0000
  41 F= -.10943087E+04 E0= -.10943087E+04  d E =-.109431E+04  mag=     2.0000
  42 F= -.10943223E+04 E0= -.10943223E+04  d E =-.109432E+04  mag=     2.0000
  43 F= -.10942107E+04 E0= -.10942107E+04  d E =-.109421E+04  mag=     2.0000
  44 F= -.10943205E+04 E0= -.10943205E+04  d E =-.109432E+04  mag=     2.0000
  45 F= -.10942957E+04 E0= -.10942957E+04  d E =-.109430E+04  mag=     2.0000
   1 F= -.10943216E+04 E0= -.10943216E+04  d E =-.554283E-28  mag=     2.0000

       N       E                     dE             d eps       ncg     rms          rms(c)
DAV:   1    -0.109432159175E+04   -0.10943E+04   -0.56423E-04   784   0.468E-02    0.126E-02
DAV:   2    -0.109432160559E+04   -0.13840E-04   -0.15489E-04   824   0.330E-02    0.128E-02
DAV:   3    -0.109432161216E+04   -0.65775E-05   -0.68619E-05   784   0.222E-02
   1 F= -.10943216E+04 E0= -.10943216E+04  d E =-.554283E-28  mag=     2.0000

  free  energy   TOTEN  =     -1094.32161216 eV
  energy  without entropy=    -1094.32161216  energy(sigma->0) =    -1094.32161216
```

It has 2 holes more than the nominal charges would give. It started from the perfect crystal's positions, with the bonds round one or two ions bent to hold the extra charge, slightly shaken. In 47 steps F fell by 1.77 eV, E0 ended at −1094.3216 eV, and the largest force ended at 0.155 eV/Å. The cell's moment is 2.00 μB. The relaxation and the second sampling of k took 350 min of wall time on 16 CPU cores.

Its atoms are O 1 to 48, F 49 to 56, K 57 to 79, Ca 80 to 83, Se 84 to 99 and Pb 100 to 103. These are the relaxed atoms nearest to the defect, and any others that moved far or hold much spin, with the moments that VASP found in their spheres.

| Atom | From the defect (Å) | Offset x, y, z (Å) | Moved (Å) | Moment (μB) |
|---|---|---|---|---|
| O32 | 2.37 | −1.21 1.75 −1.04 | 0.37 | 0.10 |
| O6 | 2.40 | −1.17 −1.99 −0.67 | 0.18 | 0.00 |
| O13 | 2.48 | 0.92 2.20 0.69 | 0.24 | 0.06 |
| F49 | 2.52 | 1.67 −0.52 −1.81 | 0.09 | 0.00 |
| F56 | 2.60 | −1.68 0.55 1.91 | 0.25 | 0.06 |
| O46 | 2.73 | 1.42 −1.67 1.63 | 0.29 | 0.01 |
| Pb103 | 3.19 | −1.32 2.72 1.01 | 0.32 | 0.23 |
| K60 | 3.26 | 1.43 2.06 −2.07 | 0.19 | 0.00 |
| K64 | 3.32 | −1.34 −2.18 2.11 | 0.23 | 0.00 |
| K68 | 3.37 | 3.36 −0.12 0.24 | 0.34 | 0.00 |
| K70 | 3.37 | −0.61 −0.79 −3.22 | 0.32 | 0.00 |
| K72 | 3.39 | 1.40 −2.94 −0.93 | 0.23 | 0.00 |
| K63 | 3.43 | 0.65 0.51 3.33 | 0.25 | 0.00 |
| K57 | 3.56 | −3.55 −0.26 0.00 | 0.19 | 0.00 |
| O31 | 4.17 | −3.15 0.88 −2.58 | 0.40 | 0.00 |
| O45 | 4.57 | −0.25 3.34 3.11 | 0.46 | 0.16 |
| O27 | 4.70 | −3.78 2.80 0.18 | 0.29 | 0.10 |
| O16 | 4.99 | −1.41 −0.64 4.74 | 0.35 | 0.00 |
| O41 | 5.00 | 1.32 −2.41 4.17 | 0.37 | 0.14 |
| O35 | 5.02 | −1.07 4.90 0.22 | 0.20 | 0.11 |
| O38 | 5.56 | −4.46 2.06 2.62 | 0.52 | 0.00 |
| O43 | 5.73 | −2.12 2.37 4.76 | 0.57 | 0.00 |
| O30 | 6.23 | 1.09 6.09 −0.69 | 0.32 | 0.01 |
| O44 | 6.63 | 0.16 3.35 5.72 | 0.49 | 0.03 |
| Pb102 | 6.92 | 2.47 −1.78 6.21 | 0.19 | 0.21 |
| K73 | 7.88 | −2.77 1.22 7.28 | 0.32 | 0.00 |
| O40 | 7.93 | 6.03 −0.15 5.15 | 0.37 | 0.00 |
| O47 | 8.56 | 4.80 −1.76 6.87 | 0.44 | 0.16 |

VASP's levels round the last filled one were these, in eV.

```
 spin component 1
 k-point     1 :       0.2300   -0.2300    0.3330
  band No.  band energies     occupation
    344      -0.8296      1.00000
    345      -0.7880      1.00000
    346      -0.7169      1.00000
    347      -0.6504      1.00000
    348      -0.4439      1.00000
    349      -0.3785      1.00000
    350       3.8286      0.00000
    351       3.9318      0.00000
    352       4.0054      0.00000
    353       4.0908      0.00000
    354       4.1543      0.00000
    355       4.1650      0.00000
 spin component 2
 k-point     1 :       0.2300   -0.2300    0.3330
  band No.  band energies     occupation
    342      -0.8774      1.00000
    343      -0.8502      1.00000
    344      -0.8120      1.00000
    345      -0.7669      1.00000
    346      -0.7088      1.00000
    347      -0.6200      1.00000
    348       0.0940      0.00000
    349       0.1832      0.00000
    350       3.8857      0.00000
    351       3.9757      0.00000
    352       4.0315      0.00000
    353       4.1225      0.00000
```

The mean potential at the atoms differs from the perfect cell's so that +0.094 eV is added to each, and the perfect cell's highest filled level, −0.549 eV, is taken away. The shares are from VASP's projections on the atoms.

| Spin | Band | Level (eV) | Filling | Atoms spanned | Largest shares |
|---|---|---|---|---|---|
| up | 348 | 0.20 | 1.00 | 13.6 | Pb102 19%, O47 10%, O41 8% |
| up | 349 | 0.26 | 1.00 | 11.5 | Pb103 23%, O45 9%, O27 8% |
| up | 350 | 4.47 | 0.00 | 40.7 | Se97 6%, Se91 5%, Pb101 5% |
| down | 347 | 0.02 | 1.00 | 19.7 | O21 11%, O17 8%, O19 7% |
| down | 348 | 0.74 | 0.00 | 8.1 | Pb102 27%, O47 14%, O41 12% |
| down | 349 | 0.83 | 0.00 | 7.6 | Pb103 29%, O45 13%, O35 10% |

VASP's potentials at the atoms were these, in eV.

```
       1 -77.6938       2 -77.8067       3 -78.0416       4 -77.7936       5 -77.6735
       6 -77.4561       7 -77.7754       8 -77.9057       9 -77.6131      10 -78.0145
      11 -77.9965      12 -77.8566      13 -78.3161      14 -78.1170      15 -78.0177
      16 -78.1217      17 -77.7531      18 -78.4248      19 -77.8091      20 -77.6096
      21 -77.7584      22 -77.6198      23 -78.1620      24 -77.8013      25 -77.8892
      26 -78.0203      27 -78.2604      28 -77.9798      29 -77.8605      30 -77.8262
      31 -77.9567      32 -78.3122      33 -77.8285      34 -78.3210      35 -78.3585
      36 -77.9365      37 -78.2178      38 -78.1272      39 -78.3904      40 -78.2083
      41 -78.4367      42 -78.3678      43 -77.9842      44 -77.9474      45 -78.3552
      46 -77.9425      47 -78.5927      48 -78.1405      49 -81.5698      50 -81.9677
      51 -82.3448      52 -82.2462      53 -81.9051      54 -81.9916      55 -82.6058
      56 -82.7608      57 -15.3998      58 -15.0089      59 -15.3957      60 -14.9869
      61 -15.0468      62 -15.5667      63 -15.3534      64 -15.2277      65 -15.0023
      66 -15.2153      67 -15.4400      68 -15.4538      69 -15.2815      70 -15.2898
      71 -15.2429      72 -15.0374      73 -15.4231      74 -15.4603      75 -15.4106
      76 -14.7559      77 -14.9819      78 -15.2247      79 -15.1664      80 -50.4775
      81 -50.7841      82 -50.4203      83 -50.6640      84 -64.0566      85 -64.1672
      86 -64.2289      87 -64.1531      88 -64.5166      89 -64.1158      90 -64.1293
      91 -64.5228      92 -64.2958      93 -64.3854      94 -64.3721      95 -64.3553
      96 -64.5137      97 -64.4645      98 -64.3892      99 -64.6436     100-102.1345
     101-102.0357     102-102.4113     103-102.3010
```

The point-charge model gives +0.127 eV for the images. Beyond 4.92 Å the 75 far atoms' potentials differ from the model's by +0.143 V, with a scatter of 0.169 V. So E_corr = 0.127 − (+1)(0.143) = −0.016 eV.

E_defect − E_perfect = −1094.3216 − (−1104.6211) = 10.300 eV.

With the second sampling of k the same atoms gave this.

```
   1 F= -.10942762E+04 E0= -.10942762E+04  d E =-.118228E-11  mag=     2.0000
```

There the difference is −1094.2762 − (−1104.6315) = 10.355 eV. The error bar is √(0.056² + 0.169² + 0.007²), which is rounded to 0.18 eV.

Against the pure elements, with E_F = 0, E_f = 10.300 + (−0.016) + (−5.710) + (+1)(−1.049) = 3.52 ± 0.18 eV. It becomes 3.52 + (−2.90) = 0.62 eV when F-rich and 3.52 + (−2.45) = 1.08 eV when F-poor. The first start shown for this charge has a formation energy lower by 0.473 eV, and that one counts.

##### Charge 0

VASP printed this energy after each step of the relaxation, in eV, and then these last iterations.

```
   1 F= -.10940595E+04 E0= -.10940581E+04  d E =-.276977E-02  mag=     1.0000
   1 F= -.10934168E+04 E0= -.10934168E+04  d E =-.109342E+04  mag=     1.0000
   2 F= -.10943121E+04 E0= -.10943120E+04  d E =-.109431E+04  mag=     1.0000
   3 F= -.10940989E+04 E0= -.10940989E+04  d E =-.109410E+04  mag=     1.0000
   4 F= -.10943953E+04 E0= -.10943953E+04  d E =-.109440E+04  mag=     1.0000
   5 F= -.10944117E+04 E0= -.10944117E+04  d E =-.109441E+04  mag=     1.0000
   6 F= -.10944775E+04 E0= -.10944775E+04  d E =-.109448E+04  mag=     1.0000
   7 F= -.10944628E+04 E0= -.10944628E+04  d E =-.109446E+04  mag=     1.0000
   8 F= -.10945405E+04 E0= -.10945405E+04  d E =-.109454E+04  mag=     1.0000
   9 F= -.10945242E+04 E0= -.10945242E+04  d E =-.109452E+04  mag=     1.0000
  10 F= -.10945647E+04 E0= -.10945647E+04  d E =-.109456E+04  mag=     1.0000
  11 F= -.10945256E+04 E0= -.10945256E+04  d E =-.109453E+04  mag=     1.0000
  12 F= -.10945836E+04 E0= -.10945836E+04  d E =-.109458E+04  mag=     1.0000
  13 F= -.10945613E+04 E0= -.10945613E+04  d E =-.109456E+04  mag=     1.0000
  14 F= -.10945913E+04 E0= -.10945913E+04  d E =-.109459E+04  mag=     1.0000
  15 F= -.10945780E+04 E0= -.10945780E+04  d E =-.109458E+04  mag=     1.0000
  16 F= -.10945939E+04 E0= -.10945939E+04  d E =-.109459E+04  mag=     1.0000
  17 F= -.10945693E+04 E0= -.10945693E+04  d E =-.109457E+04  mag=     1.0000
  18 F= -.10945937E+04 E0= -.10945937E+04  d E =-.109459E+04  mag=     1.0000
  19 F= -.10945895E+04 E0= -.10945895E+04  d E =-.109459E+04  mag=     1.0000
  20 F= -.10945956E+04 E0= -.10945956E+04  d E =-.109460E+04  mag=     1.0000
  21 F= -.10945778E+04 E0= -.10945778E+04  d E =-.109458E+04  mag=     1.0000
   1 F= -.10945785E+04 E0= -.10945785E+04  d E =-.360824E-40  mag=     1.0000
   1 F= -.10945958E+04 E0= -.10945958E+04  d E =-.262144E-15  mag=     1.0000

       N       E                     dE             d eps       ncg     rms          rms(c)
DAV:   1    -0.109459581485E+04   -0.10946E+04   -0.36802E-04   784   0.432E-02    0.115E-02
DAV:   2    -0.109459582610E+04   -0.11248E-04   -0.94485E-05   824   0.277E-02    0.116E-02
DAV:   3    -0.109459582995E+04   -0.38570E-05   -0.41372E-05   776   0.177E-02
   1 F= -.10945958E+04 E0= -.10945958E+04  d E =-.262144E-15  mag=     1.0000

  free  energy   TOTEN  =     -1094.59582995 eV
  energy  without entropy=    -1094.59582995  energy(sigma->0) =    -1094.59582995
```

It has 1 hole more than the nominal charges would give. It started from PET-MAD's structure, with the bonds round one or two ions bent to hold the extra charge, slightly shaken. In 24 steps F fell by 0.54 eV, E0 ended at −1094.5958 eV, and the largest force ended at 0.075 eV/Å. The cell's moment is 1.00 μB. The relaxation and the second sampling of k took 70 min of wall time on 16 CPU cores.

Its atoms are O 1 to 48, F 49 to 56, K 57 to 79, Ca 80 to 83, Se 84 to 99 and Pb 100 to 103. These are the relaxed atoms nearest to the defect, and any others that moved far or hold much spin, with the moments that VASP found in their spheres.

| Atom | From the defect (Å) | Offset x, y, z (Å) | Moved (Å) | Moment (μB) |
|---|---|---|---|---|
| O32 | 2.40 | −1.17 1.83 −1.02 | 0.30 | 0.09 |
| O6 | 2.48 | −1.27 −2.00 −0.72 | 0.09 | 0.00 |
| F49 | 2.50 | 1.63 −0.50 −1.83 | 0.04 | 0.00 |
| O13 | 2.55 | 0.94 2.29 0.64 | 0.17 | 0.06 |
| F56 | 2.58 | −1.64 0.55 1.91 | 0.23 | 0.06 |
| O46 | 2.60 | 1.34 −1.71 1.44 | 0.07 | 0.00 |
| Pb103 | 3.23 | −1.28 2.77 1.04 | 0.29 | 0.23 |
| K60 | 3.30 | 1.45 2.10 −2.09 | 0.15 | 0.00 |
| K64 | 3.34 | −1.31 −2.24 2.10 | 0.20 | 0.00 |
| K68 | 3.38 | 3.37 −0.14 0.20 | 0.31 | 0.00 |
| K72 | 3.40 | 1.35 −2.95 −1.00 | 0.17 | 0.00 |
| K70 | 3.41 | −0.62 −0.80 −3.26 | 0.28 | 0.00 |
| K63 | 3.45 | 0.67 0.47 3.36 | 0.25 | 0.00 |
| K57 | 3.52 | −3.52 −0.25 0.04 | 0.20 | 0.00 |
| O31 | 4.09 | −3.10 0.85 −2.53 | 0.32 | 0.00 |
| O45 | 4.64 | −0.13 3.45 3.11 | 0.32 | 0.14 |
| O27 | 4.67 | −3.70 2.84 0.25 | 0.39 | 0.12 |

VASP's levels round the last filled one were these, in eV.

```
 spin component 1
 k-point     1 :       0.2300   -0.2300    0.3330
  band No.  band energies     occupation
    344      -0.8145      1.00000
    345      -0.7817      1.00000
    346      -0.7569      1.00000
    347      -0.6873      1.00000
    348      -0.5716      1.00000
    349      -0.4499      1.00000
    350       3.8382      0.00000
    351       3.9095      0.00000
    352       4.0670      0.00000
    353       4.1302      0.00000
    354       4.1819      0.00000
    355       4.2455      0.00000
 spin component 2
 k-point     1 :       0.2300   -0.2300    0.3330
  band No.  band energies     occupation
    343      -0.8145      1.00000
    344      -0.8012      1.00000
    345      -0.7726      1.00000
    346      -0.7504      1.00000
    347      -0.6773      1.00000
    348      -0.5608      1.00000
    349       0.0805      0.00000
    350       3.8571      0.00000
    351       3.9295      0.00000
    352       4.0882      0.00000
    353       4.1450      0.00000
    354       4.1995      0.00000
```

The mean potential at the atoms differs from the perfect cell's so that +0.065 eV is added to each, and the perfect cell's highest filled level, −0.549 eV, is taken away. The shares are from VASP's projections on the atoms.

| Spin | Band | Level (eV) | Filling | Atoms spanned | Largest shares |
|---|---|---|---|---|---|
| up | 349 | 0.16 | 1.00 | 10.7 | Pb103 24%, O27 9%, O45 9% |
| up | 350 | 4.45 | 0.00 | 36.8 | Pb101 8%, Se88 5%, Pb102 5% |
| down | 348 | 0.05 | 1.00 | 18.5 | Pb100 12%, O23 9%, O47 9% |
| down | 349 | 0.69 | 0.00 | 7.1 | Pb103 30%, O45 12%, O27 11% |

E_defect − E_perfect = −1094.5958 − (−1104.6211) = 10.025 eV.

With the second sampling of k the same atoms gave this.

```
   1 F= -.10945874E+04 E0= -.10945874E+04  d E =-.810639E-14  mag=     1.0000
```

There the difference is −1094.5874 − (−1104.6315) = 10.044 eV. The error bar is √(0.019² + 0.006²), which is rounded to 0.02 eV.

Against the pure elements, with E_F = 0, E_f = 10.025 + (−5.710) = 4.32 ± 0.02 eV. It becomes 4.32 + (−2.90) = 1.41 eV when F-rich and 4.32 + (−2.45) = 1.87 eV when F-poor.

##### Charge −1

VASP printed this energy after each step of the relaxation, in eV, and then these last iterations.

```
   1 F= -.10943279E+04 E0= -.10943279E+04  d E =-.124731E-39
   1 F= -.10945505E+04 E0= -.10945505E+04  d E =-.109455E+04
   2 F= -.10947035E+04 E0= -.10947035E+04  d E =-.109470E+04
   3 F= -.10945382E+04 E0= -.10945382E+04  d E =-.109454E+04
   4 F= -.10948525E+04 E0= -.10948525E+04  d E =-.109485E+04
   5 F= -.10948196E+04 E0= -.10948196E+04  d E =-.109482E+04
   6 F= -.10949132E+04 E0= -.10949132E+04  d E =-.109491E+04
   7 F= -.10949362E+04 E0= -.10949362E+04  d E =-.109494E+04
   8 F= -.10949468E+04 E0= -.10949468E+04  d E =-.109495E+04
   9 F= -.10949595E+04 E0= -.10949595E+04  d E =-.109496E+04
  10 F= -.10949586E+04 E0= -.10949586E+04  d E =-.109496E+04
  11 F= -.10949737E+04 E0= -.10949737E+04  d E =-.109497E+04
  12 F= -.10949694E+04 E0= -.10949694E+04  d E =-.109497E+04
  13 F= -.10949848E+04 E0= -.10949848E+04  d E =-.109498E+04
  14 F= -.10949781E+04 E0= -.10949781E+04  d E =-.109498E+04
  15 F= -.10949913E+04 E0= -.10949913E+04  d E =-.109499E+04
  16 F= -.10949829E+04 E0= -.10949829E+04  d E =-.109498E+04
  17 F= -.10950002E+04 E0= -.10950002E+04  d E =-.109500E+04
  18 F= -.10949932E+04 E0= -.10949932E+04  d E =-.109499E+04
  19 F= -.10950060E+04 E0= -.10950060E+04  d E =-.109501E+04
  20 F= -.10949981E+04 E0= -.10949981E+04  d E =-.109500E+04
  21 F= -.10950131E+04 E0= -.10950131E+04  d E =-.109501E+04
  22 F= -.10950057E+04 E0= -.10950057E+04  d E =-.109501E+04
  23 F= -.10950170E+04 E0= -.10950170E+04  d E =-.109502E+04
  24 F= -.10950085E+04 E0= -.10950085E+04  d E =-.109501E+04
  25 F= -.10950197E+04 E0= -.10950197E+04  d E =-.109502E+04
  26 F= -.10950130E+04 E0= -.10950130E+04  d E =-.109501E+04
  27 F= -.10950213E+04 E0= -.10950213E+04  d E =-.109502E+04
  28 F= -.10950166E+04 E0= -.10950166E+04  d E =-.109502E+04
  29 F= -.10950222E+04 E0= -.10950222E+04  d E =-.109502E+04
  30 F= -.10950186E+04 E0= -.10950186E+04  d E =-.109502E+04
   1 F= -.10950186E+04 E0= -.10950186E+04  d E =-.511836E-36

       N       E                     dE             d eps       ncg     rms          rms(c)
DAV:   1    -0.109501860410E+04   -0.10950E+04   -0.30017E-04   448   0.668E-02    0.234E-02
DAV:   2    -0.109501859228E+04    0.11820E-04   -0.12030E-04   416   0.317E-02    0.160E-02
DAV:   3    -0.109501858607E+04    0.62061E-05   -0.64276E-05   400   0.264E-02    0.568E-03
DAV:   4    -0.109501858787E+04   -0.17965E-05   -0.28407E-05   400   0.171E-02
   1 F= -.10950186E+04 E0= -.10950186E+04  d E =-.511836E-36

  free  energy   TOTEN  =     -1095.01858787 eV
  energy  without entropy=    -1095.01858787  energy(sigma->0) =    -1095.01858787
```

At this charge every ion could keep its nominal one. It started from the perfect crystal's positions, slightly shaken. In 32 steps F fell by 0.69 eV, E0 ended at −1095.0186 eV, and the largest force ended at 0.140 eV/Å. Its electrons are even in number, and this run had no unpaired spins. The relaxation and the second sampling of k took 60 min of wall time on 16 CPU cores.

Its atoms are O 1 to 48, F 49 to 56, K 57 to 79, Ca 80 to 83, Se 84 to 99 and Pb 100 to 103. These are the relaxed atoms nearest to the defect, and any others that moved far.

| Atom | From the defect (Å) | Offset x, y, z (Å) | Moved (Å) |
|---|---|---|---|
| O32 | 2.39 | −1.25 1.77 −1.00 | 0.37 |
| O6 | 2.44 | −1.22 −1.99 −0.70 | 0.13 |
| O13 | 2.50 | 0.89 2.22 0.72 | 0.22 |
| F49 | 2.51 | 1.66 −0.49 −1.82 | 0.07 |
| F56 | 2.54 | −1.63 0.39 1.92 | 0.08 |
| O46 | 2.65 | 1.38 −1.70 1.48 | 0.13 |
| K60 | 3.23 | 1.39 2.10 −2.03 | 0.21 |
| Pb103 | 3.30 | −1.39 2.76 1.15 | 0.23 |
| K68 | 3.34 | 3.33 −0.15 0.25 | 0.36 |
| K64 | 3.35 | −1.31 −2.24 2.12 | 0.19 |
| K70 | 3.36 | −0.61 −0.77 −3.21 | 0.34 |
| K72 | 3.41 | 1.38 −2.96 −0.98 | 0.18 |
| K63 | 3.46 | 0.66 0.51 3.36 | 0.23 |
| K57 | 3.48 | −3.47 −0.20 0.00 | 0.26 |
| O31 | 4.16 | −3.12 0.86 −2.62 | 0.38 |
| O38 | 5.45 | −4.48 1.94 2.43 | 0.31 |
| O30 | 6.25 | 1.10 6.11 −0.76 | 0.30 |
| O40 | 7.91 | 5.99 −0.20 5.17 | 0.32 |

VASP's levels round the last filled one were these, in eV.

```
 k-point     1 :       0.2300   -0.2300    0.3330
  band No.  band energies     occupation
    344      -0.8298      2.00000
    345      -0.7915      2.00000
    346      -0.7712      2.00000
    347      -0.6927      2.00000
    348      -0.6516      2.00000
    349      -0.5756      2.00000
    350       3.8199      0.00000
    351       3.9478      0.00000
    352       4.0683      0.00000
    353       4.1693      0.00000
    354       4.2002      0.00000
    355       4.2378      0.00000
```

The mean potential at the atoms differs from the perfect cell's so that +0.042 eV is added to each, and the perfect cell's highest filled level, −0.549 eV, is taken away. The shares are from VASP's projections on the atoms.

| Band | Level (eV) | Filling | Atoms spanned | Largest shares |
|---|---|---|---|---|
| 349 | 0.02 | 1.00 | 26.2 | Pb102 9%, O47 8%, Pb100 7% |
| 350 | 4.41 | 0.00 | 32.7 | Pb102 8%, Se99 7%, Se91 6% |

VASP's potentials at the atoms were these, in eV.

```
       1 -77.7920       2 -77.9102       3 -77.9287       4 -77.8782       5 -77.7150
       6 -77.5525       7 -77.8806       8 -77.9825       9 -77.7203      10 -78.0357
      11 -78.0429      12 -77.9125      13 -78.0947      14 -78.0306      15 -78.0909
      16 -78.0519      17 -77.8271      18 -78.1853      19 -77.9125      20 -77.7421
      21 -77.8797      22 -77.7239      23 -77.9722      24 -77.8824      25 -77.8034
      26 -77.9628      27 -77.9063      28 -77.8122      29 -77.6855      30 -77.6838
      31 -77.8510      32 -77.8960      33 -77.6422      34 -77.9644      35 -77.9260
      36 -77.8338      37 -78.1443      38 -78.0755      39 -78.1254      40 -78.1225
      41 -77.8548      42 -78.2062      43 -77.7918      44 -77.6393      45 -77.7477
      46 -77.6379      47 -77.9773      48 -77.9257      49 -81.6832      50 -82.0657
      51 -82.4017      52 -82.3295      53 -82.0728      54 -82.1493      55 -82.3520
      56 -82.2996      57 -15.4938      58 -15.1038      59 -15.5527      60 -15.0548
      61 -15.1594      62 -15.6388      63 -15.4604      64 -15.2391      65 -15.0318
      66 -15.3009      67 -15.4795      68 -15.4746      69 -15.2477      70 -15.3620
      71 -15.2500      72 -14.9986      73 -15.6678      74 -15.5921      75 -15.4985
      76 -14.8467      77 -14.9079      78 -15.2921      79 -15.3148      80 -50.5626
      81 -50.7827      82 -50.4861      83 -50.6832      84 -64.1535      85 -64.2788
      86 -64.2805      87 -64.2584      88 -64.4209      89 -64.2280      90 -64.2525
      91 -64.4376      92 -64.1454      93 -64.2999      94 -64.2344      95 -64.1920
      96 -64.4353      97 -64.2136      98 -64.1425      99 -64.4904     100-102.1128
     101-102.0718     102-102.0573     103-101.9285
```

The point-charge model gives +0.127 eV for the images. Beyond 4.92 Å the 74 far atoms' potentials differ from the model's by +0.028 V, with a scatter of 0.050 V. So E_corr = 0.127 − (−1)(0.028) = +0.155 eV.

E_defect − E_perfect = −1095.0186 − (−1104.6211) = 9.603 eV.

With the second sampling of k the same atoms gave this.

```
   1 F= -.10950265E+04 E0= -.10950265E+04  d E =-.277436E-58
```

There the difference is −1095.0265 − (−1104.6315) = 9.605 eV. The error bar is √(0.002² + 0.050² + 0.010²), which is rounded to 0.05 eV.

Against the pure elements, with E_F = 0, E_f = 9.603 + (0.155) + (−5.710) + (−1)(−1.049) = 5.10 ± 0.05 eV. It becomes 5.10 + (−2.90) = 2.19 eV when F-rich and 5.10 + (−2.45) = 2.65 eV when F-poor.

##### Its transition levels

Its lowest states cross where E_F = (5.10 − (3.05))/2 = 1.02 eV, from +1 to −1.

#### The K interstitial, from void 7

##### Charge +1

VASP printed this energy after each step of the relaxation, in eV, and then these last iterations.

```
   1 F= -.11110913E+04 E0= -.11110913E+04  d E =-.234354E-35
   1 F= -.11108348E+04 E0= -.11108348E+04  d E =-.111083E+04
   2 F= -.11112429E+04 E0= -.11112429E+04  d E =-.111124E+04
   3 F= -.11113468E+04 E0= -.11113468E+04  d E =-.111135E+04
   4 F= -.11113553E+04 E0= -.11113553E+04  d E =-.111136E+04
   5 F= -.11114204E+04 E0= -.11114204E+04  d E =-.111142E+04
   6 F= -.11114064E+04 E0= -.11114064E+04  d E =-.111141E+04
   7 F= -.11114893E+04 E0= -.11114893E+04  d E =-.111149E+04
   8 F= -.11114448E+04 E0= -.11114448E+04  d E =-.111144E+04
   9 F= -.11115238E+04 E0= -.11115238E+04  d E =-.111152E+04
  10 F= -.11115583E+04 E0= -.11115583E+04  d E =-.111156E+04
  11 F= -.11115586E+04 E0= -.11115586E+04  d E =-.111156E+04
  12 F= -.11115803E+04 E0= -.11115803E+04  d E =-.111158E+04
  13 F= -.11115792E+04 E0= -.11115792E+04  d E =-.111158E+04
  14 F= -.11116046E+04 E0= -.11116046E+04  d E =-.111160E+04
  15 F= -.11115823E+04 E0= -.11115823E+04  d E =-.111158E+04
  16 F= -.11116213E+04 E0= -.11116213E+04  d E =-.111162E+04
  17 F= -.11116260E+04 E0= -.11116260E+04  d E =-.111163E+04
  18 F= -.11116328E+04 E0= -.11116328E+04  d E =-.111163E+04
  19 F= -.11116437E+04 E0= -.11116437E+04  d E =-.111164E+04
  20 F= -.11116493E+04 E0= -.11116493E+04  d E =-.111165E+04
  21 F= -.11116521E+04 E0= -.11116521E+04  d E =-.111165E+04
  22 F= -.11116544E+04 E0= -.11116544E+04  d E =-.111165E+04
  23 F= -.11116594E+04 E0= -.11116594E+04  d E =-.111166E+04
  24 F= -.11116541E+04 E0= -.11116541E+04  d E =-.111165E+04
  25 F= -.11116655E+04 E0= -.11116655E+04  d E =-.111167E+04
  26 F= -.11116551E+04 E0= -.11116551E+04  d E =-.111166E+04
  27 F= -.11116704E+04 E0= -.11116704E+04  d E =-.111167E+04
  28 F= -.11116591E+04 E0= -.11116591E+04  d E =-.111166E+04
  29 F= -.11116735E+04 E0= -.11116735E+04  d E =-.111167E+04
  30 F= -.11116561E+04 E0= -.11116561E+04  d E =-.111166E+04
  31 F= -.11116773E+04 E0= -.11116773E+04  d E =-.111168E+04
  32 F= -.11116653E+04 E0= -.11116653E+04  d E =-.111167E+04
  33 F= -.11116779E+04 E0= -.11116779E+04  d E =-.111168E+04
  34 F= -.11116655E+04 E0= -.11116655E+04  d E =-.111167E+04
  35 F= -.11116790E+04 E0= -.11116790E+04  d E =-.111168E+04
  36 F= -.11116722E+04 E0= -.11116722E+04  d E =-.111167E+04
   1 F= -.11116722E+04 E0= -.11116722E+04  d E =-.117465E-39

       N       E                     dE             d eps       ncg     rms          rms(c)
DAV:   1    -0.111167225886E+04   -0.11117E+04   -0.97136E-04   560   0.886E-02    0.482E-02
DAV:   2    -0.111167218072E+04    0.78140E-04   -0.32528E-04   440   0.544E-02    0.243E-02
DAV:   3    -0.111167221658E+04   -0.35853E-04   -0.71111E-04   576   0.491E-02    0.323E-02
DAV:   4    -0.111167218872E+04    0.27854E-04   -0.12580E-04   408   0.340E-02
   1 F= -.11116722E+04 E0= -.11116722E+04  d E =-.117465E-39

  free  energy   TOTEN  =     -1111.67218872 eV
  energy  without entropy=    -1111.67218872  energy(sigma->0) =    -1111.67218872
```

At this charge every ion could keep its nominal one. It started from PET-MAD's structure, slightly shaken. In 38 steps F fell by 0.58 eV, E0 ended at −1111.6722 eV, and the largest force ended at 0.325 eV/Å. Its electrons are even in number, and this run had no unpaired spins. The relaxation and the second sampling of k took 76 min of wall time on 16 CPU cores.

Its atoms are O 1 to 48, F 49 to 56, K 57 to 81, Ca 82 to 85, Se 86 to 101 and Pb 102 to 105. These are the relaxed atoms nearest to the defect, and any others that moved far.

| Atom | From the defect (Å) | Offset x, y, z (Å) | Moved (Å) |
|---|---|---|---|
| K81 (the defect's) | 0.00 | 0.00 0.00 0.00 |  |
| O20 | 2.56 | −1.43 −1.39 −1.60 | 0.32 |
| O25 | 2.65 | 1.66 −1.54 1.38 | 1.21 |
| O18 | 2.67 | 0.93 2.29 −0.99 | 0.25 |
| O23 | 2.73 | −1.62 2.11 −0.63 | 0.25 |
| K58 | 2.79 | −2.53 −0.05 1.17 | 0.87 |
| Se95 | 2.82 | 2.45 −0.04 1.40 | 0.76 |
| O9 | 3.02 | −0.32 0.52 2.96 | 0.14 |
| Se93 | 3.03 | −0.51 2.28 −1.93 | 0.28 |
| O39 | 3.07 | 3.06 −0.02 −0.22 | 0.32 |
| K66 | 3.21 | −0.16 −3.21 −0.05 | 0.53 |
| K80 | 3.31 | 1.01 −0.92 −3.02 | 0.44 |
| K67 | 3.52 | 0.39 2.95 1.88 | 0.13 |
| F54 | 3.64 | −2.00 −2.61 1.55 | 0.29 |
| K59 | 4.26 | 0.07 −2.40 3.52 | 0.44 |
| O26 | 4.48 | 3.77 −0.33 2.41 | 0.98 |
| O16 | 4.64 | −0.68 3.88 −2.44 | 0.41 |
| O7 | 4.75 | −2.43 −0.64 4.03 | 0.59 |
| O19 | 5.11 | −3.58 −2.14 −2.96 | 0.49 |
| K78 | 5.22 | 1.53 4.95 −0.64 | 0.35 |
| O2 | 5.27 | −4.80 −0.85 2.02 | 0.44 |
| K75 | 5.47 | −1.05 −3.92 −3.67 | 0.34 |
| O8 | 5.62 | −0.44 0.12 5.60 | 0.32 |
| O42 | 5.63 | −1.35 −5.37 −1.04 | 0.56 |

These pairs are much closer than any of their kind in the perfect crystal: K–K at 2.79 Å and Se–K at 2.82 Å.

VASP's levels round the last filled one were these, in eV.

```
 k-point     1 :       0.2300   -0.2300    0.3330
  band No.  band energies     occupation
    350      -0.6829      2.00000
    351      -0.6601      2.00000
    352      -0.6388      2.00000
    353      -0.5432      2.00000
    354      -0.5090      2.00000
    355      -0.4597      2.00000
    356       3.8850      0.00000
    357       4.0332      0.00000
    358       4.1011      0.00000
    359       4.1518      0.00000
    360       4.2152      0.00000
    361       4.2547      0.00000
```

The mean potential at the atoms differs from the perfect cell's so that −0.035 eV is added to each, and the perfect cell's highest filled level, −0.549 eV, is taken away. The shares are from VASP's projections on the atoms.

| Band | Level (eV) | Filling | Atoms spanned | Largest shares |
|---|---|---|---|---|
| 355 | 0.05 | 1.00 | 23.4 | Pb105 11%, O32 7%, O45 7% |
| 356 | 4.40 | 0.00 | 38.1 | Pb103 7%, Se90 5%, Se91 5% |

VASP's potentials at the atoms were these, in eV.

```
       1 -77.7382       2 -77.9393       3 -77.7747       4 -77.7187       5 -77.6343
       6 -77.5550       7 -77.8365       8 -77.9500       9 -77.7143      10 -77.8858
      11 -77.9064      12 -77.7292      13 -77.9846      14 -77.9183      15 -78.0857
      16 -78.2533      17 -77.7989      18 -78.2096      19 -77.8721      20 -77.8672
      21 -77.8267      22 -77.6836      23 -78.0465      24 -77.8720      25 -77.8503
      26 -78.1566      27 -77.8890      28 -77.8087      29 -77.5354      30 -77.6003
      31 -77.4756      32 -77.6450      33 -77.3689      34 -77.8636      35 -77.9572
      36 -77.7645      37 -78.1206      38 -78.0206      39 -78.1547      40 -77.9468
      41 -77.5758      42 -78.0375      43 -77.8093      44 -77.6093      45 -77.7182
      46 -77.4495      47 -77.8561      48 -77.6289      49 -81.8645      50 -81.8980
      51 -82.2589      52 -82.2804      53 -82.0434      54 -82.1048      55 -82.3703
      56 -82.1538      57 -15.4536      58 -15.7189      59 -15.2421      60 -14.9988
      61 -14.9861      62 -15.3465      63 -15.3210      64 -15.2718      65 -14.5723
      66 -15.3082      67 -15.2968      68 -15.1724      69 -15.3778      70 -14.6770
      71 -15.1175      72 -15.1879      73 -14.9776      74 -15.3894      75 -15.4042
      76 -15.0088      77 -14.8102      78 -14.7818      79 -15.2774      80 -15.7395
      81 -16.3883      82 -50.4607      83 -50.5198      84 -50.5364      85 -50.7574
      86 -64.0402      87 -64.2713      88 -64.1201      89 -64.1902      90 -64.2586
      91 -64.1839      92 -64.2310      93 -64.5246      94 -64.1005      95 -64.4161
      96 -64.0544      97 -63.8634      98 -64.3892      99 -63.9486     100 -64.1036
     101 -64.2855     102-101.9655     103-102.0091     104-102.1009     105-101.8515
```

The point-charge model gives +0.127 eV for the images. Beyond 4.92 Å the 76 far atoms' potentials differ from the model's by −0.047 V, with a scatter of 0.109 V. So E_corr = 0.127 − (+1)(−0.047) = +0.174 eV.

E_defect − E_perfect = −1111.6722 − (−1104.6211) = −7.051 eV.

With the second sampling of k the same atoms gave this.

```
   1 F= -.11116802E+04 E0= -.11116802E+04  d E =-.123800E-59
```

There the difference is −1111.6802 − (−1104.6315) = −7.049 eV. The error bar is √(0.002² + 0.109² + 0.013²), which is rounded to 0.11 eV.

Against the pure elements, with E_F = 0, E_f = −7.051 + (0.174) − (−5.710) + (+1)(−1.049) = −2.22 ± 0.11 eV. It becomes −2.22 − (−2.90) = 0.69 eV when F-rich and −2.22 − (−2.45) = 0.23 eV when F-poor.

##### Charge 0

VASP printed this energy after each step of the relaxation, in eV, and then these last iterations.

```
   1 F= -.11062018E+04 E0= -.11062018E+04  d E =-.145831E-05  mag=     1.0000
   1 F= -.11072540E+04 E0= -.11072540E+04  d E =-.110725E+04  mag=     1.0000
   2 F= -.11071979E+04 E0= -.11071979E+04  d E =-.110720E+04  mag=     1.0000
   3 F= -.11075708E+04 E0= -.11075708E+04  d E =-.110757E+04  mag=     1.0000
   4 F= -.11079160E+04 E0= -.11079160E+04  d E =-.110792E+04  mag=     1.0000
   5 F= -.11078222E+04 E0= -.11078222E+04  d E =-.110782E+04  mag=     1.0000
   6 F= -.11080569E+04 E0= -.11080569E+04  d E =-.110806E+04  mag=     1.0000
   7 F= -.11081401E+04 E0= -.11081401E+04  d E =-.110814E+04  mag=     1.0000
   8 F= -.11081803E+04 E0= -.11081803E+04  d E =-.110818E+04  mag=     1.0000
   9 F= -.11082193E+04 E0= -.11082193E+04  d E =-.110822E+04  mag=     1.0000
  10 F= -.11082467E+04 E0= -.11082467E+04  d E =-.110825E+04  mag=     1.0000
  11 F= -.11082877E+04 E0= -.11082877E+04  d E =-.110829E+04  mag=     1.0000
  12 F= -.11083157E+04 E0= -.11083157E+04  d E =-.110832E+04  mag=     1.0000
  13 F= -.11083409E+04 E0= -.11083409E+04  d E =-.110834E+04  mag=     1.0000
  14 F= -.11083719E+04 E0= -.11083719E+04  d E =-.110837E+04  mag=     1.0000
  15 F= -.11083814E+04 E0= -.11083814E+04  d E =-.110838E+04  mag=     1.0000
  16 F= -.11084015E+04 E0= -.11084015E+04  d E =-.110840E+04  mag=     1.0000
  17 F= -.11084182E+04 E0= -.11084182E+04  d E =-.110842E+04  mag=     1.0000
  18 F= -.11084308E+04 E0= -.11084308E+04  d E =-.110843E+04  mag=     1.0000
  19 F= -.11084376E+04 E0= -.11084376E+04  d E =-.110844E+04  mag=     1.0000
  20 F= -.11084545E+04 E0= -.11084545E+04  d E =-.110845E+04  mag=     1.0000
  21 F= -.11084452E+04 E0= -.11084452E+04  d E =-.110845E+04  mag=     1.0000
  22 F= -.11084609E+04 E0= -.11084609E+04  d E =-.110846E+04  mag=     1.0000
  23 F= -.11084527E+04 E0= -.11084527E+04  d E =-.110845E+04  mag=     1.0000
  24 F= -.11084683E+04 E0= -.11084683E+04  d E =-.110847E+04  mag=     1.0000
  25 F= -.11084523E+04 E0= -.11084523E+04  d E =-.110845E+04  mag=     1.0000
  26 F= -.11084816E+04 E0= -.11084816E+04  d E =-.110848E+04  mag=     1.0000
  27 F= -.11084504E+04 E0= -.11084504E+04  d E =-.110845E+04  mag=     1.0000
  28 F= -.11084923E+04 E0= -.11084923E+04  d E =-.110849E+04  mag=     1.0000
  29 F= -.11084797E+04 E0= -.11084797E+04  d E =-.110848E+04  mag=     1.0000
  30 F= -.11084967E+04 E0= -.11084967E+04  d E =-.110850E+04  mag=     1.0000
  31 F= -.11084792E+04 E0= -.11084792E+04  d E =-.110848E+04  mag=     1.0000
  32 F= -.11084990E+04 E0= -.11084990E+04  d E =-.110850E+04  mag=     1.0000
  33 F= -.11084662E+04 E0= -.11084662E+04  d E =-.110847E+04  mag=     1.0000
  34 F= -.11085016E+04 E0= -.11085016E+04  d E =-.110850E+04  mag=     1.0000
  35 F= -.11085024E+04 E0= -.11085024E+04  d E =-.110850E+04  mag=     1.0000
  36 F= -.11085027E+04 E0= -.11085027E+04  d E =-.110850E+04  mag=     1.0000
  37 F= -.11084999E+04 E0= -.11084999E+04  d E =-.110850E+04  mag=     1.0000
  38 F= -.11084899E+04 E0= -.11084899E+04  d E =-.110849E+04  mag=     1.0000
  39 F= -.11085011E+04 E0= -.11085011E+04  d E =-.110850E+04  mag=     1.0000
   1 F= -.11085014E+04 E0= -.11085014E+04  d E =-.944103E-51  mag=     1.0000

       N       E                     dE             d eps       ncg     rms          rms(c)
DAV:   1    -0.110850144884E+04   -0.11085E+04   -0.72030E-06   784   0.494E-03    0.229E-03
DAV:   2    -0.110850144882E+04    0.12755E-07   -0.16865E-06   784   0.368E-03    0.253E-03
DAV:   3    -0.110850144884E+04   -0.18787E-07   -0.82514E-07   784   0.232E-03
   1 F= -.11085014E+04 E0= -.11085014E+04  d E =-.944103E-51  mag=     1.0000

  free  energy   TOTEN  =     -1108.50144884 eV
  energy  without entropy=    -1108.50144884  energy(sigma->0) =    -1108.50144884
```

It has 1 electron more than the nominal charges would give. It started from PET-MAD's structure, with the bonds round one or two ions bent to hold the extra charge, slightly shaken. In 41 steps F fell by 2.30 eV, E0 ended at −1108.5014 eV, and the largest force ended at 0.155 eV/Å. The cell's moment is 1.00 μB. The relaxation and the second sampling of k took 174 min of wall time on 16 CPU cores.

Its atoms are O 1 to 48, F 49 to 56, K 57 to 81, Ca 82 to 85, Se 86 to 101 and Pb 102 to 105. These are the relaxed atoms nearest to the defect, and any others that moved far or hold much spin, with the moments that VASP found in their spheres.

| Atom | From the defect (Å) | Offset x, y, z (Å) | Moved (Å) | Moment (μB) |
|---|---|---|---|---|
| K81 (the defect's) | 0.00 | 0.00 0.00 0.00 |  | 0.00 |
| O18 | 2.53 | 0.95 2.23 −0.71 | 0.17 | 0.22 |
| O20 | 2.56 | −1.55 −1.47 −1.40 | 0.32 | 0.00 |
| O23 | 2.69 | −1.70 2.06 −0.28 | 0.10 | 0.05 |
| O25 | 2.70 | 1.46 −1.67 1.54 | 1.11 | 0.00 |
| Se95 | 2.83 | 2.33 −0.22 1.59 | 0.73 | 0.00 |
| K58 | 2.83 | −2.48 −0.28 1.34 | 0.73 | 0.00 |
| O39 | 2.97 | 2.96 −0.22 −0.02 | 0.33 | 0.00 |
| Se93 | 2.99 | −0.91 2.19 −1.83 | 0.52 | 0.29 |
| K80 | 3.18 | 0.92 −1.05 −2.85 | 0.47 | 0.00 |
| O9 | 3.25 | −0.36 0.38 3.21 | 0.12 | 0.00 |
| K66 | 3.28 | −0.28 −3.27 0.10 | 0.50 | 0.00 |
| K67 | 3.44 | 0.33 2.79 2.00 | 0.11 | 0.00 |
| Se92 | 3.82 | −2.63 −0.95 −2.61 | 0.14 | 0.00 |
| O16 | 4.50 | −0.73 3.85 −2.21 | 0.53 | 0.07 |
| O26 | 4.50 | 3.63 −0.57 2.60 | 0.89 | 0.00 |
| K59 | 4.51 | 0.03 −2.60 3.69 | 0.39 | 0.00 |
| O34 | 4.55 | 3.07 3.25 0.87 | 0.37 | 0.01 |
| O7 | 4.97 | −2.49 −0.81 4.22 | 0.56 | 0.00 |
| K78 | 5.06 | 1.39 4.85 −0.47 | 0.40 | 0.00 |
| O19 | 5.14 | −3.69 −2.26 −2.77 | 0.47 | 0.00 |
| O2 | 5.40 | −4.82 −1.03 2.19 | 0.40 | 0.00 |
| K75 | 5.46 | −1.13 −4.06 −3.47 | 0.35 | 0.00 |
| O42 | 5.71 | −1.32 −5.48 −0.91 | 0.60 | 0.01 |

These pairs are much closer than any of their kind in the perfect crystal: Se–K at 2.83 Å and K–K at 2.83 Å.

VASP's levels round the last filled one were these, in eV.

```
 spin component 1
 k-point     1 :       0.2300   -0.2300    0.3330
  band No.  band energies     occupation
    351      -0.6677      1.00000
    352      -0.6523      1.00000
    353      -0.6196      1.00000
    354      -0.5442      1.00000
    355      -0.1823      1.00000
    356       1.9401      1.00000
    357       3.8708      0.00000
    358       4.0769      0.00000
    359       4.1298      0.00000
    360       4.1831      0.00000
    361       4.2414      0.00000
    362       4.2803      0.00000
 spin component 2
 k-point     1 :       0.2300   -0.2300    0.3330
  band No.  band energies     occupation
    350      -0.6487      1.00000
    351      -0.6201      1.00000
    352      -0.5502      1.00000
    353      -0.5008      1.00000
    354      -0.4267      1.00000
    355      -0.0666      1.00000
    356       3.0954      0.00000
    357       3.8771      0.00000
    358       4.1050      0.00000
    359       4.1406      0.00000
    360       4.1913      0.00000
    361       4.2590      0.00000
```

The mean potential at the atoms differs from the perfect cell's so that −0.048 eV is added to each, and the perfect cell's highest filled level, −0.549 eV, is taken away. The shares are from VASP's projections on the atoms.

| Spin | Band | Level (eV) | Filling | Atoms spanned | Largest shares |
|---|---|---|---|---|---|
| up | 355 | 0.32 | 1.00 | 7.2 | O18 29%, Pb104 18%, O23 10% |
| up | 356 | 2.44 | 1.00 | 4.1 | Se93 41%, O18 24%, O16 11% |
| up | 357 | 4.37 | 0.00 | 24.6 | Pb103 9%, Se98 8%, Pb105 8% |
| down | 355 | 0.43 | 1.00 | 6.1 | O18 33%, Pb104 18%, O23 12% |
| down | 356 | 3.60 | 0.00 | 4.9 | Se93 37%, O18 22%, O16 8% |

E_defect − E_perfect = −1108.5014 − (−1104.6211) = −3.880 eV.

With the second sampling of k the same atoms gave this.

```
   1 F= -.11085063E+04 E0= -.11085063E+04  d E =-.105622E-26  mag=     1.0000
```

There the difference is −1108.5063 − (−1104.6315) = −3.875 eV. The error bar is √(0.006² + 0.007²), which is rounded to 0.01 eV.

Against the pure elements, with E_F = 0, E_f = −3.880 − (−5.710) = 1.83 ± 0.01 eV. It becomes 1.83 − (−2.90) = 4.73 eV when F-rich and 1.83 − (−2.45) = 4.28 eV when F-poor.

##### Charge −1

VASP printed this energy after each step of the relaxation, in eV, and then these last iterations.

```
   1 F= -.11031385E+04 E0= -.11031384E+04  d E =-.857283E-04
   1 F= -.11018501E+04 E0= -.11018496E+04  d E =-.110185E+04
   2 F= -.11036251E+04 E0= -.11036251E+04  d E =-.110363E+04
   3 F= -.11037311E+04 E0= -.11037305E+04  d E =-.110373E+04
   4 F= -.11041422E+04 E0= -.11041388E+04  d E =-.110414E+04
   5 F= -.11040646E+04 E0= -.11040646E+04  d E =-.110406E+04
   6 F= -.11046247E+04 E0= -.11046247E+04  d E =-.110462E+04
   7 F= -.11048565E+04 E0= -.11048565E+04  d E =-.110486E+04
   8 F= -.11052379E+04 E0= -.11052379E+04  d E =-.110524E+04
   9 F= -.11053893E+04 E0= -.11053893E+04  d E =-.110539E+04
  10 F= -.11052430E+04 E0= -.11052430E+04  d E =-.110524E+04
  11 F= -.11058494E+04 E0= -.11058494E+04  d E =-.110585E+04
  12 F= -.11056971E+04 E0= -.11056971E+04  d E =-.110570E+04
  13 F= -.11061175E+04 E0= -.11061175E+04  d E =-.110612E+04
  14 F= -.11060477E+04 E0= -.11060477E+04  d E =-.110605E+04
  15 F= -.11062428E+04 E0= -.11062428E+04  d E =-.110624E+04
  16 F= -.11063196E+04 E0= -.11063196E+04  d E =-.110632E+04
  17 F= -.11063169E+04 E0= -.11063169E+04  d E =-.110632E+04
  18 F= -.11063547E+04 E0= -.11063547E+04  d E =-.110635E+04
  19 F= -.11063386E+04 E0= -.11063386E+04  d E =-.110634E+04
  20 F= -.11063782E+04 E0= -.11063782E+04  d E =-.110638E+04
  21 F= -.11063477E+04 E0= -.11063477E+04  d E =-.110635E+04
  22 F= -.11064351E+04 E0= -.11064351E+04  d E =-.110644E+04
  23 F= -.11064613E+04 E0= -.11064613E+04  d E =-.110646E+04
  24 F= -.11064556E+04 E0= -.11064556E+04  d E =-.110646E+04
  25 F= -.11064719E+04 E0= -.11064719E+04  d E =-.110647E+04
  26 F= -.11064680E+04 E0= -.11064680E+04  d E =-.110647E+04
  27 F= -.11064888E+04 E0= -.11064888E+04  d E =-.110649E+04
  28 F= -.11064643E+04 E0= -.11064643E+04  d E =-.110646E+04
  29 F= -.11065018E+04 E0= -.11065018E+04  d E =-.110650E+04
  30 F= -.11065047E+04 E0= -.11065047E+04  d E =-.110650E+04
  31 F= -.11065050E+04 E0= -.11065050E+04  d E =-.110651E+04
  32 F= -.11065097E+04 E0= -.11065097E+04  d E =-.110651E+04
  33 F= -.11065047E+04 E0= -.11065047E+04  d E =-.110650E+04
  34 F= -.11065091E+04 E0= -.11065091E+04  d E =-.110651E+04
  35 F= -.11064990E+04 E0= -.11064990E+04  d E =-.110650E+04
  36 F= -.11065165E+04 E0= -.11065165E+04  d E =-.110652E+04
  37 F= -.11065030E+04 E0= -.11065030E+04  d E =-.110650E+04
  38 F= -.11065236E+04 E0= -.11065236E+04  d E =-.110652E+04
  39 F= -.11064988E+04 E0= -.11064988E+04  d E =-.110650E+04
  40 F= -.11065309E+04 E0= -.11065309E+04  d E =-.110653E+04
  41 F= -.11065345E+04 E0= -.11065345E+04  d E =-.110653E+04
  42 F= -.11065365E+04 E0= -.11065365E+04  d E =-.110654E+04
  43 F= -.11065418E+04 E0= -.11065418E+04  d E =-.110654E+04
  44 F= -.11065448E+04 E0= -.11065448E+04  d E =-.110654E+04
  45 F= -.11065518E+04 E0= -.11065518E+04  d E =-.110655E+04
  46 F= -.11065498E+04 E0= -.11065498E+04  d E =-.110655E+04
  47 F= -.11065608E+04 E0= -.11065608E+04  d E =-.110656E+04
  48 F= -.11065550E+04 E0= -.11065550E+04  d E =-.110655E+04
  49 F= -.11065620E+04 E0= -.11065620E+04  d E =-.110656E+04
  50 F= -.11065599E+04 E0= -.11065599E+04  d E =-.110656E+04
  51 F= -.11065701E+04 E0= -.11065701E+04  d E =-.110657E+04
  52 F= -.11065617E+04 E0= -.11065617E+04  d E =-.110656E+04
  53 F= -.11065777E+04 E0= -.11065777E+04  d E =-.110658E+04
  54 F= -.11065629E+04 E0= -.11065629E+04  d E =-.110656E+04
  55 F= -.11065819E+04 E0= -.11065819E+04  d E =-.110658E+04
  56 F= -.11065540E+04 E0= -.11065540E+04  d E =-.110655E+04
  57 F= -.11065878E+04 E0= -.11065878E+04  d E =-.110659E+04
  58 F= -.11065822E+04 E0= -.11065822E+04  d E =-.110658E+04
  59 F= -.11065938E+04 E0= -.11065938E+04  d E =-.110659E+04
   1 F= -.11065938E+04 E0= -.11065938E+04  d E =-.112352E-31

       N       E                     dE             d eps       ncg     rms          rms(c)
DAV:   1    -0.110659388739E+04   -0.11066E+04   -0.10675E-03   632   0.859E-02    0.512E-02
DAV:   2    -0.110659379553E+04    0.91854E-04   -0.40445E-04   488   0.536E-02    0.182E-02
DAV:   3    -0.110659380381E+04   -0.82746E-05   -0.26184E-04   424   0.354E-02    0.102E-02
DAV:   4    -0.110659380815E+04   -0.43443E-05   -0.72589E-05   392   0.258E-02
   1 F= -.11065938E+04 E0= -.11065938E+04  d E =-.112352E-31

  free  energy   TOTEN  =     -1106.59380815 eV
  energy  without entropy=    -1106.59380815  energy(sigma->0) =    -1106.59380815
```

It has 2 electrons more than the nominal charges would give. It started from PET-MAD's structure, slightly shaken. In 61 steps F fell by 3.46 eV, E0 ended at −1106.5938 eV, and the largest force ended at 0.111 eV/Å. Its electrons are even in number, and this run had no unpaired spins. The relaxation and the second sampling of k took 124 min of wall time on 16 CPU cores.

Its atoms are O 1 to 48, F 49 to 56, K 57 to 81, Ca 82 to 85, Se 86 to 101 and Pb 102 to 105. These are the relaxed atoms nearest to the defect, and any others that moved far.

| Atom | From the defect (Å) | Offset x, y, z (Å) | Moved (Å) |
|---|---|---|---|
| K81 (the defect's) | 0.00 | 0.00 0.00 0.00 |  |
| O18 | 2.50 | 1.58 1.93 0.01 | 0.99 |
| O23 | 2.60 | −1.86 1.79 −0.28 | 0.27 |
| O20 | 2.68 | −1.57 −1.71 −1.33 | 0.41 |
| Se95 | 2.82 | 2.28 −0.64 1.54 | 0.63 |
| K58 | 2.90 | −2.43 −0.79 1.37 | 0.64 |
| Se93 | 2.93 | −1.18 1.85 −1.94 | 0.80 |
| O25 | 2.93 | 1.37 −2.08 1.55 | 1.04 |
| O39 | 3.06 | 2.96 −0.77 −0.04 | 0.34 |
| K80 | 3.21 | 0.94 −1.41 −2.73 | 0.41 |
| O9 | 3.29 | −0.43 −0.04 3.26 | 0.09 |
| K67 | 3.30 | 0.22 2.46 2.19 | 0.16 |
| K66 | 3.56 | −0.35 −3.54 0.11 | 0.49 |
| Pb104 | 3.73 | 3.15 1.56 −1.24 | 0.04 |
| O16 | 4.20 | −0.70 3.52 −2.19 | 0.56 |
| O26 | 4.52 | 3.56 −0.96 2.60 | 0.82 |
| K59 | 4.79 | −0.04 −3.01 3.72 | 0.36 |
| O7 | 5.08 | −2.58 −1.26 4.19 | 0.59 |
| O12 | 5.10 | −2.46 3.65 2.58 | 0.34 |
| O19 | 5.26 | −3.64 −2.61 −2.76 | 0.46 |
| O43 | 5.28 | 3.40 −2.24 −3.35 | 0.34 |
| O2 | 5.53 | −4.85 −1.48 2.19 | 0.45 |
| O34 | 5.54 | 3.57 3.95 1.51 | 1.66 |
| K75 | 5.73 | −1.14 −4.44 −3.43 | 0.33 |

These pairs are much closer than any of their kind in the perfect crystal: Se–K at 2.82 Å, K–K at 2.90 Å and Se–Ca at 3.06 Å.

VASP's levels round the last filled one were these, in eV.

```
 k-point     1 :       0.2300   -0.2300    0.3330
  band No.  band energies     occupation
    351      -0.5639      2.00000
    352      -0.3043      2.00000
    353       0.0449      2.00000
    354       0.1943      2.00000
    355       0.2148      2.00000
    356       1.0961      2.00000
    357       3.7815      0.00000
    358       3.9546      0.00000
    359       4.0717      0.00000
    360       4.1043      0.00000
    361       4.1481      0.00000
    362       4.2045      0.00000
```

The mean potential at the atoms differs from the perfect cell's so that −0.064 eV is added to each, and the perfect cell's highest filled level, −0.549 eV, is taken away. The shares are from VASP's projections on the atoms.

| Band | Level (eV) | Filling | Atoms spanned | Largest shares |
|---|---|---|---|---|
| 352 | 0.18 | 1.00 | 5.9 | O34 26%, O29 22%, Se96 18% |
| 353 | 0.53 | 1.00 | 2.1 | O18 68%, O34 7%, K81 6% |
| 354 | 0.68 | 1.00 | 2.7 | O18 59%, Pb104 13% |
| 355 | 0.70 | 1.00 | 3 | O18 55%, Pb104 16%, O39 3% |
| 356 | 1.58 | 1.00 | 3.8 | Se93 44%, O16 22%, O23 14% |
| 357 | 4.27 | 0.00 | 23.4 | Pb103 11%, Se98 9%, Pb105 8% |

VASP's potentials at the atoms were these, in eV.

```
       1 -77.7691       2 -78.0096       3 -77.9584       4 -77.9020       5 -77.7836
       6 -77.7583       7 -77.9259       8 -78.1344       9 -77.8408      10 -78.0464
      11 -78.1084      12 -77.9012      13 -78.1535      14 -78.0596      15 -78.1382
      16 -77.4717      17 -77.7036      18 -75.4808      19 -78.0583      20 -78.0269
      21 -77.9969      22 -77.5721      23 -77.6451      24 -77.7304      25 -77.6390
      26 -77.9624      27 -78.0377      28 -77.8117      29 -77.1158      30 -77.6437
      31 -77.5778      32 -77.7451      33 -77.4677      34 -77.0206      35 -78.0533
      36 -77.1683      37 -78.2920      38 -78.1197      39 -77.7916      40 -77.8868
      41 -77.7341      42 -77.9282      43 -77.8368      44 -77.6056      45 -77.7896
      46 -77.5964      47 -77.7071      48 -77.7870      49 -82.1247      50 -81.9168
      51 -82.4375      52 -82.4806      53 -82.2337      54 -82.2949      55 -82.1738
      56 -82.2952      57 -15.6086      58 -15.7982      59 -15.5132      60 -15.2182
      61 -14.9739      62 -15.3022      63 -15.2873      64 -15.4583      65 -14.8693
      66 -15.1756      67 -14.9533      68 -15.3121      69 -15.5965      70 -14.6954
      71 -15.0172      72 -15.3616      73 -14.9209      74 -15.2686      75 -15.5905
      76 -15.0685      77 -14.9558      78 -14.1983      79 -15.0529      80 -15.8841
      81 -15.7232      82 -50.4964      83 -50.6499      84 -50.7790      85 -50.7264
      86 -64.2600      87 -64.3413      88 -64.3274      89 -64.3670      90 -64.4142
      91 -64.1183      92 -64.4239      93 -62.4592      94 -64.1816      95 -64.1536
      96 -63.5267      97 -63.9794      98 -64.5556      99 -64.1131     100 -64.1120
     101 -64.2461     102-101.8747     103-102.2272     104-101.3292     105-102.0394
```

The point-charge model gives +0.127 eV for the images. Beyond 4.92 Å the 77 far atoms' potentials differ from the model's by −0.077 V, with a scatter of 0.207 V. So E_corr = 0.127 − (−1)(−0.077) = +0.050 eV.

E_defect − E_perfect = −1106.5938 − (−1104.6211) = −1.973 eV.

With the second sampling of k the same atoms gave this.

```
   1 F= -.11065873E+04 E0= -.11065873E+04  d E =-.904478E-20
```

There the difference is −1106.5874 − (−1104.6315) = −1.956 eV. The error bar is √(0.017² + 0.207² + 0.037²), which is rounded to 0.21 eV.

Against the pure elements, with E_F = 0, E_f = −1.973 + (0.050) − (−5.710) + (−1)(−1.049) = 4.84 ± 0.21 eV. It becomes 4.84 − (−2.90) = 7.74 eV when F-rich and 4.84 − (−2.45) = 7.28 eV when F-poor.

##### Its transition levels

Its lowest states cross where E_F = (4.84 − (−2.22))/2 = 3.53 eV, from +1 to −1.

#### The K-on-Ca antisite, on site Ca2

##### Charge +1, started with one Pb oxidised by two

VASP printed this energy after each step of the relaxation, in eV, and then these last iterations.

```
   1 F= -.10963550E+04 E0= -.10963550E+04  d E =-.536911E-17
   1 F= -.10976578E+04 E0= -.10976578E+04  d E =-.109766E+04
   2 F= -.10976308E+04 E0= -.10976308E+04  d E =-.109763E+04
   3 F= -.10982199E+04 E0= -.10982199E+04  d E =-.109822E+04
   4 F= -.10979305E+04 E0= -.10979305E+04  d E =-.109793E+04
   5 F= -.10983868E+04 E0= -.10983868E+04  d E =-.109839E+04
   6 F= -.10982478E+04 E0= -.10982478E+04  d E =-.109825E+04
   7 F= -.10984742E+04 E0= -.10984742E+04  d E =-.109847E+04
   8 F= -.10983991E+04 E0= -.10983991E+04  d E =-.109840E+04
   9 F= -.10984928E+04 E0= -.10984928E+04  d E =-.109849E+04
  10 F= -.10984799E+04 E0= -.10984799E+04  d E =-.109848E+04
  11 F= -.10984985E+04 E0= -.10984985E+04  d E =-.109850E+04
  12 F= -.10984840E+04 E0= -.10984840E+04  d E =-.109848E+04
  13 F= -.10985018E+04 E0= -.10985018E+04  d E =-.109850E+04
  14 F= -.10984880E+04 E0= -.10984880E+04  d E =-.109849E+04
  15 F= -.10985046E+04 E0= -.10985046E+04  d E =-.109850E+04
  16 F= -.10984983E+04 E0= -.10984983E+04  d E =-.109850E+04
  17 F= -.10985054E+04 E0= -.10985054E+04  d E =-.109851E+04
  18 F= -.10985024E+04 E0= -.10985024E+04  d E =-.109850E+04
  19 F= -.10985065E+04 E0= -.10985065E+04  d E =-.109851E+04
   1 F= -.10985043E+04 E0= -.10985043E+04  d E =-.833019E-39

       N       E                     dE             d eps       ncg     rms          rms(c)
...
DAV:   3    -0.109850566880E+04    0.11843E+00   -0.33871E-01   816   0.176E+00    0.532E-01
DAV:   4    -0.109850894813E+04   -0.32793E-02   -0.13815E-01   888   0.825E-01    0.483E-01
DAV:   5    -0.109850548602E+04    0.34621E-02   -0.36647E-02   880   0.463E-01    0.172E-01
DAV:   6    -0.109850500542E+04    0.48060E-03   -0.44118E-03   824   0.193E-01    0.118E-01
DAV:   7    -0.109850440100E+04    0.60443E-03   -0.28603E-03   736   0.210E-01    0.605E-02
DAV:   8    -0.109850431837E+04    0.82625E-04   -0.10663E-03   688   0.980E-02
   1 F= -.10985043E+04 E0= -.10985043E+04  d E =-.833019E-39

  free  energy   TOTEN  =     -1098.50431837 eV
  energy  without entropy=    -1098.50431837  energy(sigma->0) =    -1098.50431837
```

It has 2 holes more than the nominal charges would give. It started from the atoms of charge 0, with that cation's neighbours drawn in. In 21 steps F fell by 2.15 eV, E0 ended at −1098.5043 eV, and the largest force ended at 0.123 eV/Å. Its electrons are even in number, and this run had no unpaired spins. The relaxation and the second sampling of k took 35 min of wall time on 16 CPU cores.

Its atoms are O 1 to 48, F 49 to 56, K 57 to 81, Ca 82 to 84, Se 85 to 100 and Pb 101 to 104. These are the relaxed atoms nearest to the defect, and any others that moved far.

| Atom | From the defect (Å) | Offset x, y, z (Å) | Moved (Å) |
|---|---|---|---|
| K69 (the defect's) | 0.00 | 0.00 0.00 0.00 | 0.25 |
| F52 | 2.49 | 1.42 −0.29 −2.02 | 0.22 |
| O19 | 2.53 | 0.70 2.36 0.63 | 0.47 |
| F55 | 2.54 | −1.81 −0.52 1.69 | 0.68 |
| O14 | 2.54 | −1.73 1.24 −1.37 | 0.29 |
| O48 | 2.58 | −0.78 −2.34 −0.77 | 0.29 |
| O40 | 2.70 | 1.88 −0.82 1.75 | 0.78 |
| Se100 | 3.47 | 1.59 −2.46 1.86 | 0.30 |
| K62 | 3.51 | 0.48 0.97 3.33 | 0.29 |
| K76 | 3.60 | 3.57 −0.06 −0.43 | 0.22 |
| K70 | 3.70 | −0.74 −0.87 −3.52 | 0.18 |
| Pb102 | 3.72 | 1.47 2.27 −2.56 | 0.06 |
| K68 | 3.73 | −1.83 3.03 1.16 | 0.22 |
| K63 | 3.81 | −3.81 0.03 −0.21 | 0.15 |
| O47 | 3.84 | 0.13 −2.50 2.91 | 0.73 |
| O41 | 4.33 | −2.95 −3.12 0.58 | 0.62 |
| O46 | 4.39 | −3.16 −2.34 −1.95 | 0.49 |
| O42 | 5.03 | 2.71 −2.99 3.00 | 1.03 |
| O38 | 6.08 | 5.79 1.28 −1.33 | 0.33 |

VASP's levels round the last filled one were these, in eV.

```
 k-point     1 :       0.2300   -0.2300    0.3330
  band No.  band energies     occupation
    345      -0.8217      2.00000
    346      -0.7702      2.00000
    347      -0.7507      2.00000
    348      -0.7275      2.00000
    349      -0.6311      2.00000
    350      -0.4868      2.00000
    351       0.9160      0.00000
    352       3.7208      0.00000
    353       3.8107      0.00000
    354       3.9493      0.00000
    355       4.0490      0.00000
    356       4.1162      0.00000
```

The mean potential at the atoms differs from the perfect cell's so that +0.116 eV is added to each, and the perfect cell's highest filled level, −0.549 eV, is taken away. The shares are from VASP's projections on the atoms.

| Band | Level (eV) | Filling | Atoms spanned | Largest shares |
|---|---|---|---|---|
| 350 | 0.18 | 1.00 | 12.1 | O19 16%, O21 14%, Se91 12% |
| 351 | 1.58 | 0.00 | 6.1 | Pb103 35%, O47 11%, O41 10% |

VASP's potentials at the atoms were these, in eV.

```
       1 -77.7242       2 -77.8282       3 -77.6609       4 -77.8236       5 -77.7581
       6 -77.6715       7 -77.7721       8 -77.8593       9 -77.6445      10 -78.1395
      11 -77.8993      12 -77.9307      13 -77.9412      14 -77.6292      15 -78.0363
      16 -78.3584      17 -77.6955      18 -78.8410      19 -77.5018      20 -77.5105
      21 -77.6473      22 -77.5856      23 -78.4177      24 -77.7995      25 -78.1766
      26 -78.2872      27 -77.8126      28 -77.8447      29 -78.1025      30 -77.6757
      31 -77.7768      32 -77.9013      33 -77.6405      34 -78.8052      35 -77.9905
      36 -78.1807      37 -78.0220      38 -77.9552      39 -78.9766      40 -78.1963
      41 -79.0353      42 -78.2873      43 -77.8362      44 -77.7304      45 -77.7492
      46 -78.2690      47 -78.9602      48 -78.1674      49 -82.1177      50 -82.1716
      51 -82.3135      52 -81.7835      53 -82.0384      54 -82.0824      55 -83.3898
      56 -82.3871      57 -15.4741      58 -15.1207      59 -15.3716      60 -15.1105
      61 -15.0809      62 -15.5651      63 -15.4443      64 -15.3178      65 -14.9186
      66 -14.9717      67 -15.4254      68 -15.3917      69 -14.4862      70 -15.6165
      71 -15.3525      72 -15.5146      73 -15.2655      74 -15.2878      75 -15.6339
      76 -15.3598      77 -15.1634      78 -14.5405      79 -15.0017      80 -15.3607
      81 -15.3873      82 -50.4804      83 -50.5241      84 -50.6386      85 -64.1229
      86 -64.1796      87 -64.3126      88 -64.1432      89 -64.1061      90 -64.0721
      91 -63.9650      92 -64.8085      93 -64.1263      94 -64.6916      95 -64.6726
      96 -64.1501      97 -64.3038      98 -64.7342      99 -64.1388     100 -64.6926
     101-102.3228     102-101.8869     103-103.1635     104-101.9211
```

The point-charge model gives +0.127 eV for the images. Beyond 4.92 Å the 77 far atoms' potentials differ from the model's by +0.145 V, with a scatter of 0.235 V. So E_corr = 0.127 − (+1)(0.145) = −0.018 eV.

E_defect − E_perfect = −1098.5043 − (−1104.6211) = 6.117 eV.

With the second sampling of k the same atoms gave this.

```
   1 F= -.10984847E+04 E0= -.10984847E+04  d E =-.121552E-40
```

There the difference is −1098.4847 − (−1104.6315) = 6.147 eV. The error bar is √(0.030² + 0.235² + 0.006²), which is rounded to 0.24 eV.

Against the pure elements, with E_F = 0, E_f = 6.117 + (−0.018) − (−5.710) + (−6.749) + (+1)(−1.049) = 4.01 ± 0.24 eV. It becomes 4.01 − (−2.90) + (−6.93) = −0.02 eV when F-rich and 4.01 − (−2.45) + (−5.68) = 0.78 eV when F-poor.

##### Charge +1, another start

VASP printed this energy after each step of the relaxation, in eV, and then these last iterations.

```
   1 F= -.10950805E+04 E0= -.10950751E+04  d E =-.108082E-01  mag=     1.0533
   1 F= -.10970641E+04 E0= -.10970639E+04  d E =-.109706E+04  mag=     2.0000
   2 F= -.10961576E+04 E0= -.10961576E+04  d E =-.109616E+04  mag=     2.0000
   3 F= -.10973214E+04 E0= -.10973214E+04  d E =-.109732E+04  mag=     2.0000
   4 F= -.10972085E+04 E0= -.10972085E+04  d E =-.109721E+04  mag=     2.0000
   5 F= -.10974543E+04 E0= -.10974543E+04  d E =-.109745E+04  mag=     2.0000
   6 F= -.10973498E+04 E0= -.10973498E+04  d E =-.109735E+04  mag=     1.9998
   7 F= -.10975256E+04 E0= -.10975256E+04  d E =-.109753E+04  mag=     2.0000
   8 F= -.10974615E+04 E0= -.10974615E+04  d E =-.109746E+04  mag=     2.0000
   9 F= -.10975656E+04 E0= -.10975656E+04  d E =-.109757E+04  mag=     2.0000
  10 F= -.10975854E+04 E0= -.10975854E+04  d E =-.109759E+04  mag=     2.0000
  11 F= -.10975984E+04 E0= -.10975984E+04  d E =-.109760E+04  mag=     2.0000
  12 F= -.10976040E+04 E0= -.10976040E+04  d E =-.109760E+04  mag=     2.0000
  13 F= -.10976262E+04 E0= -.10976262E+04  d E =-.109763E+04  mag=     2.0000
  14 F= -.10976328E+04 E0= -.10976328E+04  d E =-.109763E+04  mag=     2.0000
  15 F= -.10976520E+04 E0= -.10976520E+04  d E =-.109765E+04  mag=     2.0000
  16 F= -.10976444E+04 E0= -.10976444E+04  d E =-.109764E+04  mag=     2.0000
  17 F= -.10976687E+04 E0= -.10976687E+04  d E =-.109767E+04  mag=     2.0000
  18 F= -.10976573E+04 E0= -.10976573E+04  d E =-.109766E+04  mag=     2.0000
  19 F= -.10976791E+04 E0= -.10976791E+04  d E =-.109768E+04  mag=     2.0000
  20 F= -.10976672E+04 E0= -.10976672E+04  d E =-.109767E+04  mag=     2.0000
  21 F= -.10976890E+04 E0= -.10976890E+04  d E =-.109769E+04  mag=     2.0000
  22 F= -.10976791E+04 E0= -.10976791E+04  d E =-.109768E+04  mag=     2.0000
  23 F= -.10976936E+04 E0= -.10976936E+04  d E =-.109769E+04  mag=     2.0000
  24 F= -.10976843E+04 E0= -.10976843E+04  d E =-.109768E+04  mag=     2.0000
  25 F= -.10977015E+04 E0= -.10977015E+04  d E =-.109770E+04  mag=     2.0000
  26 F= -.10976858E+04 E0= -.10976858E+04  d E =-.109769E+04  mag=     2.0000
  27 F= -.10977078E+04 E0= -.10977078E+04  d E =-.109771E+04  mag=     2.0000
  28 F= -.10976610E+04 E0= -.10976610E+04  d E =-.109766E+04  mag=     2.0000
  29 F= -.10977154E+04 E0= -.10977154E+04  d E =-.109772E+04  mag=     2.0000
  30 F= -.10977138E+04 E0= -.10977138E+04  d E =-.109771E+04  mag=     2.0000
  31 F= -.10977188E+04 E0= -.10977188E+04  d E =-.109772E+04  mag=     2.0000
  32 F= -.10977128E+04 E0= -.10977128E+04  d E =-.109771E+04  mag=     2.0000
  33 F= -.10977225E+04 E0= -.10977225E+04  d E =-.109772E+04  mag=     2.0000
  34 F= -.10976948E+04 E0= -.10976948E+04  d E =-.109769E+04  mag=     2.0000
  35 F= -.10977235E+04 E0= -.10977235E+04  d E =-.109772E+04  mag=     2.0000
  36 F= -.10977195E+04 E0= -.10977195E+04  d E =-.109772E+04  mag=     2.0000
  37 F= -.10977248E+04 E0= -.10977248E+04  d E =-.109772E+04  mag=     2.0000
  38 F= -.10977048E+04 E0= -.10977048E+04  d E =-.109770E+04  mag=     2.0000
   1 F= -.10977052E+04 E0= -.10977052E+04  d E =-.440392E-18  mag=     2.0000
   1 F= -.10977253E+04 E0= -.10977253E+04  d E =-.503723E-21  mag=     2.0000

       N       E                     dE             d eps       ncg     rms          rms(c)
DAV:   1    -0.109772524746E+04   -0.10977E+04   -0.62217E-04   768   0.516E-02    0.205E-02
DAV:   2    -0.109772526343E+04   -0.15971E-04   -0.15822E-04   848   0.330E-02    0.219E-02
DAV:   3    -0.109772526940E+04   -0.59702E-05   -0.62262E-05   792   0.212E-02
   1 F= -.10977253E+04 E0= -.10977253E+04  d E =-.503723E-21  mag=     2.0000

  free  energy   TOTEN  =     -1097.72526940 eV
  energy  without entropy=    -1097.72526940  energy(sigma->0) =    -1097.72526940
```

It has 2 holes more than the nominal charges would give. It started from the perfect crystal's positions, with the bonds round one or two ions bent to hold the extra charge, slightly shaken. In 41 steps F fell by 2.64 eV, E0 ended at −1097.7253 eV, and the largest force ended at 0.134 eV/Å. The cell's moment is 2.00 μB. The relaxation and the second sampling of k took 223 min of wall time on 16 CPU cores.

Its atoms are O 1 to 48, F 49 to 56, K 57 to 81, Ca 82 to 84, Se 85 to 100 and Pb 101 to 104. These are the relaxed atoms nearest to the defect, and any others that moved far or hold much spin, with the moments that VASP found in their spheres.

| Atom | From the defect (Å) | Offset x, y, z (Å) | Moved (Å) | Moment (μB) |
|---|---|---|---|---|
| K69 (the defect's) | 0.00 | 0.00 0.00 0.00 | 0.19 | 0.00 |
| F55 | 2.48 | −1.81 0.05 1.69 | 0.28 | 0.00 |
| F52 | 2.48 | 1.43 −0.25 −2.01 | 0.23 | 0.00 |
| O19 | 2.56 | 0.79 2.39 0.47 | 0.44 | 0.04 |
| O14 | 2.58 | −1.68 1.51 −1.24 | 0.53 | 0.00 |
| O48 | 2.59 | −0.96 −2.28 −0.77 | 0.15 | 0.01 |
| O40 | 2.66 | 1.94 −0.73 1.67 | 0.74 | 0.00 |
| K62 | 3.57 | 0.20 0.67 3.50 | 0.26 | 0.00 |
| K76 | 3.60 | 3.58 −0.01 −0.37 | 0.20 | 0.00 |
| Se100 | 3.60 | 1.78 −2.37 2.04 | 0.16 | 0.00 |
| K68 | 3.60 | −1.70 2.90 1.28 | 0.14 | 0.00 |
| K63 | 3.66 | −3.64 −0.06 −0.34 | 0.20 | 0.00 |
| K77 | 3.68 | 1.53 −2.93 −1.60 | 0.12 | 0.00 |
| K70 | 3.71 | −0.78 −0.87 −3.52 | 0.14 | 0.00 |
| Se91 | 4.06 | 2.11 3.36 0.85 | 0.32 | 0.04 |
| O20 | 4.43 | 2.98 2.57 2.05 | 0.31 | 0.04 |
| K79 | 4.90 | −3.66 0.51 3.21 | 0.40 | 0.00 |
| O42 | 5.12 | 3.19 −2.64 3.00 | 0.58 | 0.07 |
| O44 | 5.43 | −4.30 2.70 1.92 | 0.49 | 0.03 |
| O45 | 5.53 | −4.67 2.88 −0.67 | 0.41 | 0.17 |
| O38 | 6.04 | 5.78 1.38 −1.13 | 0.46 | 0.00 |
| Pb101 | 6.31 | 0.38 5.83 2.36 | 0.12 | 0.16 |
| Pb104 | 6.70 | −0.74 −6.10 −2.68 | 0.10 | 0.22 |
| O43 | 6.80 | −1.52 −6.57 0.89 | 0.39 | 0.00 |
| O23 | 7.41 | 2.76 6.09 3.20 | 0.31 | 0.10 |
| O27 | 7.71 | 6.48 2.19 −3.54 | 0.27 | 0.13 |

VASP's levels round the last filled one were these, in eV.

```
 spin component 1
 k-point     1 :       0.2300   -0.2300    0.3330
  band No.  band energies     occupation
    346      -0.8598      1.00000
    347      -0.8537      1.00000
    348      -0.8052      1.00000
    349      -0.6860      1.00000
    350      -0.5412      1.00000
    351      -0.4616      1.00000
    352       3.8332      0.00000
    353       3.9119      0.00000
    354       4.0409      0.00000
    355       4.1522      0.00000
    356       4.1800      0.00000
    357       4.2156      0.00000
 spin component 2
 k-point     1 :       0.2300   -0.2300    0.3330
  band No.  band energies     occupation
    344      -0.8922      1.00000
    345      -0.8551      1.00000
    346      -0.8309      1.00000
    347      -0.7900      1.00000
    348      -0.7133      1.00000
    349      -0.5746      1.00000
    350      -0.1483      0.00000
    351      -0.0196      0.00000
    352       3.8773      0.00000
    353       3.9523      0.00000
    354       4.1057      0.00000
    355       4.1913      0.00000
```

The mean potential at the atoms differs from the perfect cell's so that +0.116 eV is added to each, and the perfect cell's highest filled level, −0.549 eV, is taken away. The shares are from VASP's projections on the atoms.

| Spin | Band | Level (eV) | Filling | Atoms spanned | Largest shares |
|---|---|---|---|---|---|
| up | 350 | 0.12 | 1.00 | 17.3 | Pb104 17%, O45 7%, O27 6% |
| up | 351 | 0.20 | 1.00 | 23.9 | Pb101 12%, Pb103 5%, O23 5% |
| up | 352 | 4.50 | 0.00 | 38.1 | Pb103 7%, Se100 6%, Pb102 5% |
| down | 349 | 0.09 | 1.00 | 21.6 | Pb103 10%, O19 8%, O41 7% |
| down | 350 | 0.52 | 0.00 | 12.1 | Pb101 21%, O23 9%, O17 9% |
| down | 351 | 0.64 | 0.00 | 7.7 | Pb104 28%, O45 15%, O27 11% |

VASP's potentials at the atoms were these, in eV.

```
       1 -77.7687       2 -77.9086       3 -77.9836       4 -77.8235       5 -77.8925
       6 -77.6946       7 -77.8452       8 -77.9801       9 -77.6949      10 -78.3133
      11 -77.9636      12 -78.0097      13 -78.3005      14 -77.8390      15 -78.2185
      16 -78.2055      17 -78.2459      18 -78.3532      19 -77.7597      20 -77.7917
      21 -77.9110      22 -77.9472      23 -78.3834      24 -78.0853      25 -77.6810
      26 -77.8102      27 -78.4679      28 -78.0692      29 -77.7198      30 -77.9196
      31 -78.0381      32 -78.4220      33 -77.9285      34 -77.9939      35 -78.4863
      36 -77.8394      37 -78.3091      38 -78.2048      39 -77.9138      40 -77.8783
      41 -77.7972      42 -78.3489      43 -78.0255      44 -77.9688      45 -78.4384
      46 -77.7204      47 -78.0834      48 -77.6765      49 -82.0865      50 -82.0618
      51 -82.5902      52 -81.9013      53 -82.1396      54 -82.0181      55 -81.9056
      56 -82.8763      57 -15.6744      58 -15.1317      59 -15.4732      60 -15.3486
      61 -15.2306      62 -15.3912      63 -15.4419      64 -15.3755      65 -14.9300
      66 -14.9463      67 -15.1896      68 -15.1801      69 -14.3475      70 -15.5845
      71 -15.1377      72 -15.4523      73 -15.3840      74 -15.3104      75 -15.5299
      76 -15.4290      77 -15.5595      78 -14.6791      79 -14.9067      80 -15.2271
      81 -15.2478      82 -50.4362      83 -50.4968      84 -50.8427      85 -64.1287
      86 -64.2487      87 -64.4265      88 -64.2267      89 -64.3629      90 -64.4163
      91 -64.2532      92 -64.5803      93 -64.3953      94 -64.1305      95 -64.2269
      96 -64.4685      97 -64.6209      98 -64.1356      99 -64.4211     100 -64.4103
     101-102.3767     102-102.1009     103-101.9976     104-102.4517
```

The point-charge model gives +0.127 eV for the images. Beyond 4.92 Å the 78 far atoms' potentials differ from the model's by +0.204 V, with a scatter of 0.166 V. So E_corr = 0.127 − (+1)(0.204) = −0.077 eV.

E_defect − E_perfect = −1097.7253 − (−1104.6211) = 6.896 eV.

With the second sampling of k the same atoms gave this.

```
   1 F= -.10976702E+04 E0= -.10976702E+04  d E =-.110337E-14  mag=     2.0000
```

There the difference is −1097.6702 − (−1104.6315) = 6.961 eV. The error bar is √(0.065² + 0.166² + 0.006²), which is rounded to 0.18 eV.

Against the pure elements, with E_F = 0, E_f = 6.896 + (−0.077) − (−5.710) + (−6.749) + (+1)(−1.049) = 4.73 ± 0.18 eV. It becomes 4.73 − (−2.90) + (−6.93) = 0.70 eV when F-rich and 4.73 − (−2.45) + (−5.68) = 1.50 eV when F-poor. The first start shown for this charge has a formation energy lower by 0.721 eV, and that one counts.

##### Charge 0, from the atoms of charge −1

VASP printed this energy after each step of the relaxation, in eV, and then these last iterations.

```
   1 F= -.10982281E+04 E0= -.10982280E+04  d E =-.266881E-03  mag=     1.0000
   1 F= -.10977597E+04 E0= -.10977597E+04  d E =-.109776E+04  mag=     1.0000
   2 F= -.10983085E+04 E0= -.10983085E+04  d E =-.109831E+04  mag=     1.0000
   3 F= -.10982209E+04 E0= -.10982209E+04  d E =-.109822E+04  mag=     1.0000
   4 F= -.10983324E+04 E0= -.10983324E+04  d E =-.109833E+04  mag=     1.0000
   5 F= -.10982811E+04 E0= -.10982811E+04  d E =-.109828E+04  mag=     1.0000
   6 F= -.10983428E+04 E0= -.10983428E+04  d E =-.109834E+04  mag=     1.0000
   7 F= -.10983199E+04 E0= -.10983199E+04  d E =-.109832E+04  mag=     1.0000
   8 F= -.10983444E+04 E0= -.10983444E+04  d E =-.109834E+04  mag=     1.0000
   9 F= -.10983281E+04 E0= -.10983281E+04  d E =-.109833E+04  mag=     1.0000
  10 F= -.10983287E+04 E0= -.10983287E+04  d E =-.109833E+04  mag=     1.0000
  11 F= -.10983288E+04 E0= -.10983288E+04  d E =-.109833E+04  mag=     1.0000
  12 F= -.10983552E+04 E0= -.10983552E+04  d E =-.109836E+04  mag=     1.0000
  13 F= -.10983739E+04 E0= -.10983739E+04  d E =-.109837E+04  mag=     1.0000
  14 F= -.10984057E+04 E0= -.10984057E+04  d E =-.109841E+04  mag=     1.0000
  15 F= -.10983901E+04 E0= -.10983901E+04  d E =-.109839E+04  mag=     1.0000
  16 F= -.10984285E+04 E0= -.10984285E+04  d E =-.109843E+04  mag=     1.0000
  17 F= -.10983998E+04 E0= -.10983998E+04  d E =-.109840E+04  mag=     1.0000
  18 F= -.10984400E+04 E0= -.10984400E+04  d E =-.109844E+04  mag=     1.0000
  19 F= -.10984316E+04 E0= -.10984316E+04  d E =-.109843E+04  mag=     1.0000
  20 F= -.10984427E+04 E0= -.10984427E+04  d E =-.109844E+04  mag=     1.0000
  21 F= -.10984223E+04 E0= -.10984223E+04  d E =-.109842E+04  mag=     1.0000
  22 F= -.10984450E+04 E0= -.10984450E+04  d E =-.109844E+04  mag=     1.0000
  23 F= -.10984368E+04 E0= -.10984368E+04  d E =-.109844E+04  mag=     1.0000
  24 F= -.10984446E+04 E0= -.10984446E+04  d E =-.109844E+04  mag=     1.0000
  25 F= -.10984310E+04 E0= -.10984310E+04  d E =-.109843E+04  mag=     1.0000
   1 F= -.10984315E+04 E0= -.10984315E+04  d E =-.148944E-15  mag=     1.0000

       N       E                     dE             d eps       ncg     rms          rms(c)
DAV:   1    -0.109843149252E+04   -0.10984E+04   -0.18148E-05   800   0.840E-03    0.516E-03
DAV:   2    -0.109843149342E+04   -0.89918E-06   -0.47613E-06   800   0.662E-03    0.531E-03
DAV:   3    -0.109843149360E+04   -0.18538E-06   -0.22952E-06   792   0.354E-03
   1 F= -.10984315E+04 E0= -.10984315E+04  d E =-.148944E-15  mag=     1.0000

  free  energy   TOTEN  =     -1098.43149360 eV
  energy  without entropy=    -1098.43149360  energy(sigma->0) =    -1098.43149360
```

It has 1 hole more than the nominal charges would give. It started from an earlier relaxed structure of charge −1, whose atoms had ended in other places. In 27 steps F fell by 0.20 eV, E0 ended at −1098.4315 eV, and the largest force ended at 0.349 eV/Å. The cell's moment is 1.00 μB. The relaxation and the second sampling of k took 94 min of wall time on 16 CPU cores.

Its atoms are O 1 to 48, F 49 to 56, K 57 to 81, Ca 82 to 84, Se 85 to 100 and Pb 101 to 104. These are the relaxed atoms nearest to the defect, and any others that moved far or hold much spin, with the moments that VASP found in their spheres.

| Atom | From the defect (Å) | Offset x, y, z (Å) | Moved (Å) | Moment (μB) |
|---|---|---|---|---|
| K69 (the defect's) | 0.00 | 0.00 0.00 0.00 | 0.10 | 0.00 |
| F55 | 2.48 | −1.56 0.33 1.89 | 0.24 | 0.00 |
| F52 | 2.51 | 1.52 0.20 −1.98 | 0.47 | 0.05 |
| O48 | 2.58 | −0.78 −2.36 −0.70 | 0.42 | 0.00 |
| O19 | 2.60 | 0.67 2.46 0.54 | 0.39 | 0.02 |
| O40 | 2.67 | 1.98 −0.62 1.68 | 0.58 | 0.00 |
| O14 | 2.72 | −1.99 0.69 −1.72 | 0.81 | 0.00 |
| K70 | 3.60 | −0.60 −1.03 −3.40 | 0.28 | 0.00 |
| K62 | 3.63 | 0.52 1.03 3.44 | 0.14 | 0.00 |
| Se89 | 3.64 | −1.87 2.34 −2.07 | 0.30 | −0.01 |
| Se100 | 3.69 | 1.92 −2.21 2.26 | 0.12 | 0.00 |
| K76 | 3.70 | 3.68 0.06 −0.30 | 0.26 | 0.00 |
| Pb103 | 3.74 | −1.69 −2.28 2.45 | 0.07 | 0.00 |
| K63 | 3.75 | −3.74 0.06 0.34 | 0.41 | 0.00 |
| K77 | 3.87 | 1.67 −3.14 −1.53 | 0.32 | 0.00 |
| Pb102 | 3.95 | 1.70 2.48 −2.55 | 0.13 | 0.22 |
| O3 | 4.09 | −0.60 2.37 −3.27 | 0.46 | 0.15 |
| O21 | 4.35 | 2.97 3.12 −0.59 | 0.33 | 0.15 |
| O46 | 4.48 | −2.96 −2.51 −2.23 | 0.30 | 0.00 |
| K78 | 4.89 | 2.90 −0.55 −3.89 | 0.33 | 0.00 |
| K79 | 4.93 | −2.97 0.73 3.86 | 0.41 | 0.00 |
| O18 | 5.13 | −3.98 −1.53 2.85 | 0.41 | 0.00 |
| O13 | 5.15 | −3.21 2.57 −3.10 | 0.67 | 0.02 |
| O42 | 5.17 | 3.40 −2.35 3.11 | 0.46 | 0.00 |
| K66 | 5.18 | 3.92 0.54 3.34 | 0.33 | 0.00 |
| O11 | 6.12 | 2.08 4.66 −3.38 | 0.08 | 0.10 |

VASP's levels round the last filled one were these, in eV.

```
 spin component 1
 k-point     1 :       0.2300   -0.2300    0.3330
  band No.  band energies     occupation
    346      -0.8560      1.00000
    347      -0.8068      1.00000
    348      -0.7894      1.00000
    349      -0.6576      1.00000
    350      -0.5540      1.00000
    351      -0.3850      1.00000
    352       3.8608      0.00000
    353       3.9017      0.00000
    354       3.9250      0.00000
    355       4.0805      0.00000
    356       4.1300      0.00000
    357       4.2048      0.00000
 spin component 2
 k-point     1 :       0.2300   -0.2300    0.3330
  band No.  band energies     occupation
    345      -0.8659      1.00000
    346      -0.8270      1.00000
    347      -0.8039      1.00000
    348      -0.7761      1.00000
    349      -0.6452      1.00000
    350      -0.5436      1.00000
    351       0.1379      0.00000
    352       3.8858      0.00000
    353       3.9170      0.00000
    354       3.9541      0.00000
    355       4.0963      0.00000
    356       4.1429      0.00000
```

The mean potential at the atoms differs from the perfect cell's so that +0.091 eV is added to each, and the perfect cell's highest filled level, −0.549 eV, is taken away. The shares are from VASP's projections on the atoms.

| Spin | Band | Level (eV) | Filling | Atoms spanned | Largest shares |
|---|---|---|---|---|---|
| up | 351 | 0.26 | 1.00 | 9.9 | Pb102 24%, O3 11%, O21 10% |
| up | 352 | 4.50 | 0.00 | 24.6 | Pb104 14%, Se89 7%, Se97 5% |
| down | 350 | 0.10 | 1.00 | 14.3 | O48 14%, O41 13%, Se98 10% |
| down | 351 | 0.78 | 0.00 | 7.2 | Pb102 29%, O3 13%, O21 13% |

E_defect − E_perfect = −1098.4315 − (−1104.6211) = 6.190 eV.

With the second sampling of k the same atoms gave this.

```
   1 F= -.10984155E+04 E0= -.10984155E+04  d E =-.142897E-34  mag=     1.0000
```

There the difference is −1098.4155 − (−1104.6315) = 6.216 eV. The error bar is √(0.026² + 0.019²), which is rounded to 0.03 eV.

Against the pure elements, with E_F = 0, E_f = 6.190 − (−5.710) + (−6.749) = 5.15 ± 0.03 eV. It becomes 5.15 − (−2.90) + (−6.93) = 1.12 eV when F-rich and 5.15 − (−2.45) + (−5.68) = 1.92 eV when F-poor.

##### Charge 0, another start

VASP printed this energy after each step of the relaxation, in eV, and then these last iterations.

```
   1 F= -.10975773E+04 E0= -.10975770E+04  d E =-.609057E-03  mag=     1.0000
   1 F= -.10969735E+04 E0= -.10969735E+04  d E =-.109697E+04  mag=     1.0000
   2 F= -.10979479E+04 E0= -.10979479E+04  d E =-.109795E+04  mag=     1.0000
   3 F= -.10977284E+04 E0= -.10977284E+04  d E =-.109773E+04  mag=     1.0000
   4 F= -.10980792E+04 E0= -.10980792E+04  d E =-.109808E+04  mag=     1.0000
   5 F= -.10980642E+04 E0= -.10980642E+04  d E =-.109806E+04  mag=     1.0000
   6 F= -.10981388E+04 E0= -.10981388E+04  d E =-.109814E+04  mag=     1.0000
   7 F= -.10980981E+04 E0= -.10980981E+04  d E =-.109810E+04  mag=     1.0000
   8 F= -.10982035E+04 E0= -.10982035E+04  d E =-.109820E+04  mag=     1.0000
   9 F= -.10982407E+04 E0= -.10982407E+04  d E =-.109824E+04  mag=     1.0000
  10 F= -.10982454E+04 E0= -.10982454E+04  d E =-.109825E+04  mag=     1.0000
  11 F= -.10982506E+04 E0= -.10982506E+04  d E =-.109825E+04  mag=     1.0000
  12 F= -.10982642E+04 E0= -.10982642E+04  d E =-.109826E+04  mag=     1.0000
  13 F= -.10982633E+04 E0= -.10982633E+04  d E =-.109826E+04  mag=     1.0000
  14 F= -.10982752E+04 E0= -.10982752E+04  d E =-.109828E+04  mag=     1.0000
  15 F= -.10982751E+04 E0= -.10982751E+04  d E =-.109828E+04  mag=     1.0000
  16 F= -.10982810E+04 E0= -.10982810E+04  d E =-.109828E+04  mag=     1.0000
  17 F= -.10982742E+04 E0= -.10982742E+04  d E =-.109827E+04  mag=     1.0000
  18 F= -.10982869E+04 E0= -.10982869E+04  d E =-.109829E+04  mag=     1.0000
  19 F= -.10982695E+04 E0= -.10982695E+04  d E =-.109827E+04  mag=     1.0000
  20 F= -.10982897E+04 E0= -.10982897E+04  d E =-.109829E+04  mag=     1.0000
  21 F= -.10982731E+04 E0= -.10982731E+04  d E =-.109827E+04  mag=     1.0000
  22 F= -.10982924E+04 E0= -.10982924E+04  d E =-.109829E+04  mag=     1.0000
  23 F= -.10982520E+04 E0= -.10982520E+04  d E =-.109825E+04  mag=     1.0000
  24 F= -.10982940E+04 E0= -.10982940E+04  d E =-.109829E+04  mag=     1.0000
  25 F= -.10982910E+04 E0= -.10982910E+04  d E =-.109829E+04  mag=     1.0000
  26 F= -.10982904E+04 E0= -.10982904E+04  d E =-.109829E+04  mag=     1.0000
  27 F= -.10982918E+04 E0= -.10982918E+04  d E =-.109829E+04  mag=     1.0000
   1 F= -.10982924E+04 E0= -.10982924E+04  d E =-.471121E-15  mag=     1.0000

       N       E                     dE             d eps       ncg     rms          rms(c)
DAV:   1    -0.109829243567E+04   -0.10983E+04   -0.18363E-05   800   0.925E-03    0.315E-03
DAV:   2    -0.109829243593E+04   -0.26062E-06   -0.38646E-06   784   0.534E-03    0.366E-03
DAV:   3    -0.109829243617E+04   -0.24653E-06   -0.15937E-06   752   0.354E-03
   1 F= -.10982924E+04 E0= -.10982924E+04  d E =-.471121E-15  mag=     1.0000

  free  energy   TOTEN  =     -1098.29243617 eV
  energy  without entropy=    -1098.29243617  energy(sigma->0) =    -1098.29243617
```

It has 1 hole more than the nominal charges would give. It started from PET-MAD's structure, with the bonds round one or two ions bent to hold the extra charge, slightly shaken. In 29 steps F fell by 0.72 eV, E0 ended at −1098.2924 eV, and the largest force ended at 0.297 eV/Å. The cell's moment is 1.00 μB. The relaxation and the second sampling of k took 110 min of wall time on 16 CPU cores.

Its atoms are O 1 to 48, F 49 to 56, K 57 to 81, Ca 82 to 84, Se 85 to 100 and Pb 101 to 104. These are the relaxed atoms nearest to the defect, and any others that moved far or hold much spin, with the moments that VASP found in their spheres.

| Atom | From the defect (Å) | Offset x, y, z (Å) | Moved (Å) | Moment (μB) |
|---|---|---|---|---|
| K69 (the defect's) | 0.00 | 0.00 0.00 0.00 | 0.21 | 0.00 |
| F52 | 2.48 | 1.41 −0.25 −2.02 | 0.24 | 0.00 |
| F55 | 2.49 | −1.79 −0.19 1.72 | 0.43 | 0.06 |
| O19 | 2.55 | 0.71 2.37 0.62 | 0.40 | 0.00 |
| O14 | 2.55 | −1.73 1.29 −1.37 | 0.26 | 0.00 |
| O48 | 2.58 | −0.87 −2.33 −0.69 | 0.29 | 0.02 |
| O40 | 2.70 | 1.97 −0.73 1.69 | 0.79 | 0.00 |
| K62 | 3.50 | 0.38 0.91 3.36 | 0.14 | 0.00 |
| Se100 | 3.50 | 1.69 −2.37 1.95 | 0.20 | −0.01 |
| K76 | 3.62 | 3.59 0.00 −0.43 | 0.25 | 0.00 |
| K70 | 3.66 | −0.80 −0.81 −3.48 | 0.19 | 0.00 |
| K68 | 3.72 | −1.82 3.01 1.20 | 0.13 | 0.00 |
| Pb102 | 3.73 | 1.47 2.33 −2.51 | 0.08 | 0.00 |
| K77 | 3.74 | 1.55 −2.96 −1.67 | 0.14 | 0.00 |
| O47 | 3.91 | 0.38 −2.34 3.10 | 0.43 | 0.15 |
| Pb103 | 3.92 | −1.93 −2.46 2.36 | 0.12 | 0.23 |
| O41 | 4.44 | −3.21 −3.05 0.35 | 0.26 | 0.13 |
| O42 | 5.06 | 2.96 −2.82 2.99 | 0.82 | 0.03 |
| O39 | 6.06 | −2.20 −4.61 3.26 | 0.04 | 0.10 |
| O38 | 6.09 | 5.79 1.36 −1.32 | 0.34 | 0.00 |

VASP's levels round the last filled one were these, in eV.

```
 spin component 1
 k-point     1 :       0.2300   -0.2300    0.3330
  band No.  band energies     occupation
    346      -0.8312      1.00000
    347      -0.8176      1.00000
    348      -0.7792      1.00000
    349      -0.6947      1.00000
    350      -0.5367      1.00000
    351      -0.4101      1.00000
    352       3.8814      0.00000
    353       3.9389      0.00000
    354       3.9961      0.00000
    355       4.1694      0.00000
    356       4.1848      0.00000
    357       4.2471      0.00000
 spin component 2
 k-point     1 :       0.2300   -0.2300    0.3330
  band No.  band energies     occupation
    345      -0.8585      1.00000
    346      -0.8175      1.00000
    347      -0.8000      1.00000
    348      -0.7763      1.00000
    349      -0.6825      1.00000
    350      -0.5233      1.00000
    351       0.0825      0.00000
    352       3.8893      0.00000
    353       3.9659      0.00000
    354       4.0279      0.00000
    355       4.1839      0.00000
    356       4.2047      0.00000
```

The mean potential at the atoms differs from the perfect cell's so that +0.088 eV is added to each, and the perfect cell's highest filled level, −0.549 eV, is taken away. The shares are from VASP's projections on the atoms.

| Spin | Band | Level (eV) | Filling | Atoms spanned | Largest shares |
|---|---|---|---|---|---|
| up | 350 | 0.10 | 1.00 | 11.8 | O19 17%, O21 13%, Se91 13% |
| up | 351 | 0.23 | 1.00 | 11.4 | Pb103 23%, O47 10%, O41 9% |
| up | 352 | 4.52 | 0.00 | 7.5 | Pb101 34%, Se91 7%, O21 5% |
| down | 350 | 0.11 | 1.00 | 10.1 | O19 18%, O21 15%, Se91 14% |
| down | 351 | 0.72 | 0.00 | 7.4 | Pb103 29%, O47 13%, O41 12% |

E_defect − E_perfect = −1098.2924 − (−1104.6211) = 6.329 eV.

With the second sampling of k the same atoms gave this.

```
   1 F= -.10982713E+04 E0= -.10982713E+04  d E =-.751325E-13  mag=     1.0000
```

There the difference is −1098.2713 − (−1104.6315) = 6.360 eV. The error bar is √(0.032² + 0.008²), which is rounded to 0.03 eV.

Against the pure elements, with E_F = 0, E_f = 6.329 − (−5.710) + (−6.749) = 5.29 ± 0.03 eV. It becomes 5.29 − (−2.90) + (−6.93) = 1.26 eV when F-rich and 5.29 − (−2.45) + (−5.68) = 2.06 eV when F-poor. The first start shown for this charge has a formation energy lower by 0.139 eV, and that one counts.

##### Charge −1, from the atoms of charge 0

VASP printed this energy after each step of the relaxation, in eV, and then these last iterations.

```
   1 F= -.10978818E+04 E0= -.10978818E+04  d E =-.364295E-24
   1 F= -.10984118E+04 E0= -.10984118E+04  d E =-.109841E+04
   2 F= -.10982274E+04 E0= -.10982274E+04  d E =-.109823E+04
   3 F= -.10985565E+04 E0= -.10985565E+04  d E =-.109856E+04
   4 F= -.10984565E+04 E0= -.10984565E+04  d E =-.109846E+04
   5 F= -.10986165E+04 E0= -.10986165E+04  d E =-.109862E+04
   6 F= -.10985307E+04 E0= -.10985307E+04  d E =-.109853E+04
   7 F= -.10986380E+04 E0= -.10986380E+04  d E =-.109864E+04
   8 F= -.10986239E+04 E0= -.10986239E+04  d E =-.109862E+04
   9 F= -.10986450E+04 E0= -.10986450E+04  d E =-.109865E+04
  10 F= -.10986306E+04 E0= -.10986306E+04  d E =-.109863E+04
  11 F= -.10986514E+04 E0= -.10986514E+04  d E =-.109865E+04
  12 F= -.10986400E+04 E0= -.10986400E+04  d E =-.109864E+04
  13 F= -.10986564E+04 E0= -.10986564E+04  d E =-.109866E+04
  14 F= -.10986475E+04 E0= -.10986475E+04  d E =-.109865E+04
  15 F= -.10986601E+04 E0= -.10986601E+04  d E =-.109866E+04
  16 F= -.10986524E+04 E0= -.10986524E+04  d E =-.109865E+04
  17 F= -.10986674E+04 E0= -.10986674E+04  d E =-.109867E+04
  18 F= -.10986653E+04 E0= -.10986653E+04  d E =-.109867E+04
  19 F= -.10986863E+04 E0= -.10986863E+04  d E =-.109869E+04
  20 F= -.10986858E+04 E0= -.10986858E+04  d E =-.109869E+04
  21 F= -.10987304E+04 E0= -.10987304E+04  d E =-.109873E+04
  22 F= -.10986648E+04 E0= -.10986648E+04  d E =-.109866E+04
  23 F= -.10987251E+04 E0= -.10987251E+04  d E =-.109873E+04
  24 F= -.10987751E+04 E0= -.10987751E+04  d E =-.109878E+04
  25 F= -.10987068E+04 E0= -.10987068E+04  d E =-.109871E+04
  26 F= -.10988000E+04 E0= -.10988000E+04  d E =-.109880E+04
  27 F= -.10987811E+04 E0= -.10987811E+04  d E =-.109878E+04
  28 F= -.10988060E+04 E0= -.10988060E+04  d E =-.109881E+04
  29 F= -.10987838E+04 E0= -.10987838E+04  d E =-.109878E+04
  30 F= -.10988189E+04 E0= -.10988189E+04  d E =-.109882E+04
  31 F= -.10988105E+04 E0= -.10988105E+04  d E =-.109881E+04
  32 F= -.10988239E+04 E0= -.10988239E+04  d E =-.109882E+04
  33 F= -.10988173E+04 E0= -.10988173E+04  d E =-.109882E+04
  34 F= -.10988268E+04 E0= -.10988268E+04  d E =-.109883E+04
  35 F= -.10988200E+04 E0= -.10988200E+04  d E =-.109882E+04
  36 F= -.10988291E+04 E0= -.10988291E+04  d E =-.109883E+04
  37 F= -.10988267E+04 E0= -.10988267E+04  d E =-.109883E+04
  38 F= -.10988303E+04 E0= -.10988303E+04  d E =-.109883E+04
  39 F= -.10988269E+04 E0= -.10988269E+04  d E =-.109883E+04
  40 F= -.10988312E+04 E0= -.10988312E+04  d E =-.109883E+04
   1 F= -.10988296E+04 E0= -.10988296E+04  d E =-.237571E-43

       N       E                     dE             d eps       ncg     rms          rms(c)
...
DAV:   3    -0.109883445635E+04    0.93578E-01   -0.21637E-01   792   0.152E+00    0.557E-01
DAV:   4    -0.109883365891E+04    0.79744E-03   -0.13791E-01   920   0.892E-01    0.450E-01
DAV:   5    -0.109883070521E+04    0.29537E-02   -0.32718E-02   824   0.451E-01    0.162E-01
DAV:   6    -0.109883028418E+04    0.42103E-03   -0.48663E-03   808   0.203E-01    0.118E-01
DAV:   7    -0.109882969102E+04    0.59315E-03   -0.16638E-03   656   0.172E-01    0.459E-02
DAV:   8    -0.109882955655E+04    0.13447E-03   -0.10943E-03   680   0.128E-01
   1 F= -.10988296E+04 E0= -.10988296E+04  d E =-.237571E-43

  free  energy   TOTEN  =     -1098.82955655 eV
  energy  without entropy=    -1098.82955655  energy(sigma->0) =    -1098.82955655
```

At this charge every ion could keep its nominal one. It started from an earlier relaxed structure of charge 0, whose atoms had ended in other places. In 42 steps F fell by 0.95 eV, E0 ended at −1098.8296 eV, and the largest force ended at 0.126 eV/Å. Its electrons are even in number, and this run had no unpaired spins. The relaxation and the second sampling of k took 75 min of wall time on 16 CPU cores.

Its atoms are O 1 to 48, F 49 to 56, K 57 to 81, Ca 82 to 84, Se 85 to 100 and Pb 101 to 104. These are the relaxed atoms nearest to the defect, and any others that moved far.

| Atom | From the defect (Å) | Offset x, y, z (Å) | Moved (Å) |
|---|---|---|---|
| K69 (the defect's) | 0.00 | 0.00 0.00 0.00 | 0.03 |
| F52 | 2.47 | 1.54 −0.26 −1.91 | 0.26 |
| F55 | 2.47 | −1.55 0.27 1.91 | 0.25 |
| O19 | 2.59 | 0.79 2.40 0.60 | 0.34 |
| O48 | 2.60 | −0.79 −2.39 −0.62 | 0.38 |
| O14 | 2.70 | −1.98 0.69 −1.69 | 0.76 |
| O40 | 2.70 | 1.99 −0.68 1.69 | 0.59 |
| K70 | 3.60 | −0.58 −1.05 −3.40 | 0.23 |
| K62 | 3.61 | 0.57 1.03 3.42 | 0.21 |
| Se100 | 3.74 | 1.93 −2.27 2.25 | 0.12 |
| K76 | 3.74 | 3.72 0.00 −0.34 | 0.30 |
| K63 | 3.74 | −3.72 0.01 0.33 | 0.39 |
| Se89 | 3.75 | −1.94 2.28 −2.25 | 0.17 |
| Pb103 | 3.78 | −1.69 −2.34 2.45 | 0.08 |
| K79 | 4.91 | −2.94 0.66 3.88 | 0.44 |
| K78 | 4.92 | 2.91 −0.64 −3.91 | 0.35 |
| O37 | 5.14 | 3.97 1.58 −2.87 | 0.31 |
| O18 | 5.15 | −3.97 −1.58 2.87 | 0.42 |
| K66 | 5.19 | 3.95 0.47 3.34 | 0.32 |
| K65 | 5.21 | −3.95 −0.47 −3.35 | 0.43 |
| O42 | 5.21 | 3.41 −2.41 3.11 | 0.45 |
| O13 | 5.21 | −3.43 2.39 −3.11 | 0.54 |
| O36 | 5.97 | −0.37 0.08 5.96 | 0.35 |
| O16 | 6.25 | −5.98 −1.44 1.14 | 0.55 |

VASP's levels round the last filled one were these, in eV.

```
 k-point     1 :       0.2300   -0.2300    0.3330
  band No.  band energies     occupation
    346      -0.8689      2.00000
    347      -0.8536      2.00000
    348      -0.8083      2.00000
    349      -0.6753      2.00000
    350      -0.5865      2.00000
    351      -0.5182      2.00000
    352       3.8550      0.00000
    353       3.9272      0.00000
    354       4.0375      0.00000
    355       4.1109      0.00000
    356       4.1455      0.00000
    357       4.1789      0.00000
```

The mean potential at the atoms differs from the perfect cell's so that +0.068 eV is added to each, and the perfect cell's highest filled level, −0.549 eV, is taken away. The shares are from VASP's projections on the atoms.

| Band | Level (eV) | Filling | Atoms spanned | Largest shares |
|---|---|---|---|---|
| 351 | 0.10 | 1.00 | 24.6 | O48 8%, O41 7%, O19 7% |
| 352 | 4.47 | 0.00 | 40.1 | Pb103 7%, Se92 5%, Pb102 5% |

VASP's potentials at the atoms were these, in eV.

```
       1 -77.8149       2 -77.9597       3 -77.8571       4 -77.9806       5 -77.8196
       6 -77.7793       7 -77.9313       8 -78.0325       9 -77.7773      10 -78.1033
      11 -78.0660      12 -77.9982      13 -78.0941      14 -77.8011      15 -78.0931
      16 -78.0751      17 -77.7840      18 -78.1956      19 -77.6208      20 -77.6110
      21 -77.7851      22 -77.6863      23 -77.9576      24 -77.8461      25 -77.8064
      26 -77.9901      27 -77.9807      28 -77.9270      29 -77.8010      30 -77.7929
      31 -78.0037      32 -78.0954      33 -77.8221      34 -78.0648      35 -78.0829
      36 -77.9546      37 -78.1945      38 -78.0964      39 -78.0874      40 -77.8122
      41 -77.7818      42 -78.1216      43 -77.8539      44 -77.6884      45 -77.7728
      46 -77.6208      47 -77.8789      48 -77.6230      49 -82.2334      50 -82.2676
      51 -82.4441      52 -81.8266      53 -82.2457      54 -82.2477      55 -81.8476
      56 -82.4340      57 -15.6626      58 -15.1107      59 -15.6299      60 -15.4016
      61 -15.3511      62 -15.5437      63 -15.4129      64 -15.2668      65 -14.9777
      66 -15.0101      67 -15.4134      68 -15.4908      69 -14.4146      70 -15.4994
      71 -15.4000      72 -15.6394      73 -15.4066      74 -15.1263      75 -15.6607
      76 -15.4135      77 -15.4855      78 -14.7103      79 -14.7350      80 -15.4223
      81 -15.3006      82 -50.5699      83 -50.6643      84 -50.6949      85 -64.2919
      86 -64.2952      87 -64.3673      88 -64.3262      89 -64.3112      90 -64.1740
      91 -64.1021      92 -64.4609      93 -64.2742      94 -64.3059      95 -64.3591
      96 -64.3795      97 -64.4625      98 -64.0987      99 -64.1721     100 -64.3315
     101-102.1620     102-102.0789     103-102.0864     104-102.1501
```

The point-charge model gives +0.127 eV for the images. Beyond 4.92 Å the 77 far atoms' potentials differ from the model's by +0.080 V, with a scatter of 0.076 V. So E_corr = 0.127 − (−1)(0.080) = +0.207 eV.

E_defect − E_perfect = −1098.8296 − (−1104.6211) = 5.792 eV.

With the second sampling of k the same atoms gave this.

```
   1 F= -.10988257E+04 E0= -.10988257E+04  d E =-.265789E-50
```

There the difference is −1098.8257 − (−1104.6315) = 5.806 eV. The error bar is √(0.014² + 0.076² + 0.005²), which is rounded to 0.08 eV.

Against the pure elements, with E_F = 0, E_f = 5.792 + (0.207) − (−5.710) + (−6.749) + (−1)(−1.049) = 6.01 ± 0.08 eV. It becomes 6.01 − (−2.90) + (−6.93) = 1.98 eV when F-rich and 6.01 − (−2.45) + (−5.68) = 2.78 eV when F-poor.

Another start ended at nearly the same energy, in 60 min of wall time on 16 CPU cores.

```
1 F= -.10988233E+04 E0= -.10988233E+04  d E =-.121104E-43
```

##### Its transition levels

Its lowest states cross where E_F = (6.01 − (4.01))/2 = 1.00 eV, from +1 to −1.

#### The K-on-Pb antisite, on site Pb2

##### Charge +1, started with one Se oxidised by two

VASP printed this energy after each step of the relaxation, in eV, and then these last iterations.

```
   1 F= -.10526919E+04 E0= -.10526904E+04  d E =-.303422E-02
   1 F= -.10536327E+04 E0= -.10536327E+04  d E =-.105363E+04
   2 F= -.10537232E+04 E0= -.10537232E+04  d E =-.105372E+04
   3 F= -.10539094E+04 E0= -.10539094E+04  d E =-.105391E+04
   4 F= -.10536846E+04 E0= -.10536846E+04  d E =-.105368E+04
   5 F= -.10542437E+04 E0= -.10542437E+04  d E =-.105424E+04
   6 F= -.10541162E+04 E0= -.10541162E+04  d E =-.105412E+04
   7 F= -.10543020E+04 E0= -.10543020E+04  d E =-.105430E+04
   8 F= -.10542622E+04 E0= -.10542622E+04  d E =-.105426E+04
   9 F= -.10543343E+04 E0= -.10543343E+04  d E =-.105433E+04
  10 F= -.10543306E+04 E0= -.10543306E+04  d E =-.105433E+04
  11 F= -.10543539E+04 E0= -.10543539E+04  d E =-.105435E+04
  12 F= -.10543428E+04 E0= -.10543428E+04  d E =-.105434E+04
  13 F= -.10543624E+04 E0= -.10543624E+04  d E =-.105436E+04
  14 F= -.10543501E+04 E0= -.10543501E+04  d E =-.105435E+04
  15 F= -.10543749E+04 E0= -.10543749E+04  d E =-.105437E+04
  16 F= -.10543630E+04 E0= -.10543630E+04  d E =-.105436E+04
  17 F= -.10543806E+04 E0= -.10543806E+04  d E =-.105438E+04
  18 F= -.10543664E+04 E0= -.10543664E+04  d E =-.105437E+04
  19 F= -.10543873E+04 E0= -.10543873E+04  d E =-.105439E+04
  20 F= -.10543840E+04 E0= -.10543840E+04  d E =-.105438E+04
  21 F= -.10543944E+04 E0= -.10543944E+04  d E =-.105439E+04
  22 F= -.10543888E+04 E0= -.10543888E+04  d E =-.105439E+04
  23 F= -.10544009E+04 E0= -.10544009E+04  d E =-.105440E+04
  24 F= -.10543937E+04 E0= -.10543937E+04  d E =-.105439E+04
  25 F= -.10544070E+04 E0= -.10544070E+04  d E =-.105441E+04
  26 F= -.10544002E+04 E0= -.10544002E+04  d E =-.105440E+04
  27 F= -.10544094E+04 E0= -.10544094E+04  d E =-.105441E+04
  28 F= -.10544040E+04 E0= -.10544040E+04  d E =-.105440E+04
  29 F= -.10544119E+04 E0= -.10544119E+04  d E =-.105441E+04
  30 F= -.10544071E+04 E0= -.10544071E+04  d E =-.105441E+04
  31 F= -.10544124E+04 E0= -.10544124E+04  d E =-.105441E+04
  32 F= -.10544086E+04 E0= -.10544086E+04  d E =-.105441E+04
   1 F= -.10544086E+04 E0= -.10544086E+04  d E =-.597369E-60

       N       E                     dE             d eps       ncg     rms          rms(c)
DAV:   1    -0.105440859837E+04   -0.10544E+04   -0.56981E-04   504   0.749E-02    0.364E-02
DAV:   2    -0.105440856001E+04    0.38364E-04   -0.17081E-04   392   0.436E-02    0.208E-02
DAV:   3    -0.105440857397E+04   -0.13962E-04   -0.42605E-04   488   0.414E-02    0.228E-02
DAV:   4    -0.105440855729E+04    0.16679E-04   -0.74432E-05   384   0.286E-02
   1 F= -.10544086E+04 E0= -.10544086E+04  d E =-.597369E-60

  free  energy   TOTEN  =     -1054.40855729 eV
  energy  without entropy=    -1054.40855729  energy(sigma->0) =    -1054.40855729
```

It has 2 holes more than the nominal charges would give. It started from the atoms of charge 0, with that cation's neighbours drawn in. In 34 steps F fell by 1.72 eV, E0 ended at −1054.4086 eV, and the largest force ended at 0.142 eV/Å. Its electrons are even in number, and this run had no unpaired spins. The relaxation and the second sampling of k took 86 min of wall time on 16 CPU cores.

Its atoms are O 1 to 48, F 49 to 56, K 57 to 81, Ca 82 to 85, Se 86 to 101 and Pb 102 to 104. These are the relaxed atoms nearest to the defect, and any others that moved far.

| Atom | From the defect (Å) | Offset x, y, z (Å) | Moved (Å) |
|---|---|---|---|
| K69 (the defect's) | 0.00 | 0.00 0.00 0.00 | 0.48 |
| F52 | 2.61 | −0.04 −2.59 0.35 | 0.20 |
| O21 | 2.75 | 1.85 0.70 1.91 | 0.15 |
| O8 | 2.81 | 0.75 0.20 −2.70 | 1.03 |
| O19 | 2.84 | −0.42 −0.39 2.78 | 0.09 |
| O11 | 2.85 | 0.32 2.52 −1.31 | 0.50 |
| O37 | 2.89 | 2.67 −0.72 −0.83 | 0.23 |
| O3 | 2.92 | −2.41 −0.09 −1.64 | 0.21 |
| O14 | 2.99 | −2.70 −0.94 0.86 | 0.34 |
| Se92 | 3.41 | 0.78 0.74 3.23 | 0.13 |
| Se86 | 3.43 | 1.09 1.92 −2.62 | 0.68 |
| Ca83 | 3.45 | −1.38 −2.37 2.08 | 0.07 |
| Se90 | 3.49 | −3.48 0.02 −0.31 | 0.22 |
| Se91 | 3.49 | −1.36 3.05 1.03 | 0.22 |
| K78 | 3.50 | 1.41 −2.73 −1.69 | 0.43 |
| K70 | 4.06 | −2.26 −3.12 −1.27 | 0.37 |
| O7 | 4.16 | −0.79 −2.06 −3.53 | 0.59 |
| K61 | 4.24 | −2.27 2.56 −2.50 | 0.41 |
| O6 | 4.25 | 2.70 2.14 −2.49 | 1.33 |
| O22 | 4.57 | −2.27 3.96 −0.08 | 0.34 |
| O4 | 4.75 | 0.42 2.50 −4.01 | 0.43 |
| O38 | 4.76 | 4.54 −1.02 1.01 | 0.31 |
| O40 | 4.87 | 0.12 −3.59 3.29 | 0.32 |
| O13 | 4.94 | −4.77 −0.99 −0.79 | 0.49 |

VASP's levels round the last filled one were these, in eV.

```
 k-point     1 :       0.2300   -0.2300    0.3330
  band No.  band energies     occupation
    343      -0.8788      2.00000
    344      -0.8436      2.00000
    345      -0.8162      2.00000
    346      -0.7592      2.00000
    347      -0.6235      2.00000
    348      -0.5730      2.00000
    349       1.6441      0.00000
    350       2.9085      0.00000
    351       3.7983      0.00000
    352       3.9389      0.00000
    353       4.0852      0.00000
    354       4.1498      0.00000
```

The mean potential at the atoms differs from the perfect cell's so that +0.204 eV is added to each, and the perfect cell's highest filled level, −0.549 eV, is taken away. The shares are from VASP's projections on the atoms.

| Band | Level (eV) | Filling | Atoms spanned | Largest shares |
|---|---|---|---|---|
| 347 | 0.13 | 1.00 | 24.2 | O45 9%, O21 7%, Pb104 7% |
| 348 | 0.18 | 1.00 | 23.4 | O21 8%, Pb102 8%, Se92 7% |
| 349 | 2.40 | 0.00 | 4.7 | Se89 40%, O8 15%, O7 12% |
| 350 | 3.66 | 0.00 | 7.5 | Se86 20%, O8 18%, O4 15% |

VASP's potentials at the atoms were these, in eV.

```
       1 -77.8268       2 -78.0397       3 -77.7975       4 -79.6325       5 -77.7641
       6 -79.4888       7 -79.3848       8 -80.3588       9 -79.1882      10 -78.0355
      11 -79.4580      12 -77.9464      13 -78.0094      14 -77.9691      15 -78.1162
      16 -78.0053      17 -77.8434      18 -78.1117      19 -77.7225      20 -77.5976
      21 -77.5204      22 -77.7392      23 -77.8440      24 -77.9127      25 -77.8621
      26 -78.0502      27 -77.7538      28 -78.0129      29 -77.7018      30 -77.8291
      31 -78.0950      32 -78.1410      33 -77.8903      34 -78.0120      35 -78.0952
      36 -77.9042      37 -77.6216      38 -77.7654      39 -78.1304      40 -77.9529
      41 -77.7373      42 -78.0806      43 -77.7944      44 -77.6504      45 -77.7246
      46 -77.7276      47 -77.8248      48 -77.8519      49 -82.3711      50 -82.2990
      51 -82.3375      52 -82.0983      53 -82.3826      54 -82.2529      55 -82.3428
      56 -82.3832      57 -15.5049      58 -15.2252      59 -15.6289      60 -15.2963
      61 -15.4524      62 -15.4839      63 -15.4404      64 -15.4685      65 -15.5026
      66 -14.7908      67 -15.4293      68 -15.2514      69 -15.2254      70 -15.5548
      71 -15.1051      72 -15.5346      73 -15.6770      74 -15.2678      75 -15.6013
      76 -15.3426      77 -15.2057      78 -15.1543      79 -14.8953      80 -15.4113
      81 -15.2749      82 -50.9886      83 -50.5683      84 -51.0959      85 -50.6443
      86 -66.8421      87 -64.3164      88 -64.3153      89 -65.7189      90 -64.3227
      91 -64.2197      92 -64.0295      93 -64.3534      94 -64.2946      95 -64.3323
      96 -64.2492      97 -64.4271      98 -64.1248      99 -64.1774     100 -64.1155
     101 -64.3070     102-102.0061     103-101.9904     104-101.9965
```

The point-charge model gives +0.127 eV for the images. Beyond 4.92 Å the 73 far atoms' potentials differ from the model's by +0.170 V, with a scatter of 0.243 V. So E_corr = 0.127 − (+1)(0.170) = −0.043 eV.

E_defect − E_perfect = −1054.4086 − (−1104.6211) = 50.213 eV.

With the second sampling of k the same atoms gave this.

```
   1 F= -.10544032E+04 E0= -.10544032E+04  d E =-.986088E-30
```

There the difference is −1054.4032 − (−1104.6315) = 50.228 eV. The error bar is √(0.016² + 0.243² + 0.010²), which is rounded to 0.25 eV.

Against the pure elements, with E_F = 0, E_f = 50.213 + (−0.043) − (−5.710) + (−55.900) + (+1)(−1.049) = −1.07 ± 0.25 eV. It becomes −1.07 − (−2.90) + (−1.86) = −0.02 eV when F-rich and −1.07 − (−2.45) + (−1.06) = 0.32 eV when F-poor.

##### Charge +1, another start

VASP printed this energy after each step of the relaxation, in eV, and then these last iterations.

```
   1 F= -.10518614E+04 E0= -.10518566E+04  d E =-.967322E-02  mag=     2.0000
   1 F= -.10529184E+04 E0= -.10529132E+04  d E =-.105292E+04  mag=     2.0000
   2 F= -.10519896E+04 E0= -.10519832E+04  d E =-.105199E+04  mag=     2.0000
   3 F= -.10530303E+04 E0= -.10530239E+04  d E =-.105303E+04  mag=     2.0000
   4 F= -.10527196E+04 E0= -.10527149E+04  d E =-.105272E+04  mag=     2.0000
   5 F= -.10531402E+04 E0= -.10531360E+04  d E =-.105314E+04  mag=     2.0000
   6 F= -.10530699E+04 E0= -.10530658E+04  d E =-.105307E+04  mag=     2.0000
   7 F= -.10532275E+04 E0= -.10532233E+04  d E =-.105323E+04  mag=     2.0000
   8 F= -.10532280E+04 E0= -.10532242E+04  d E =-.105323E+04  mag=     2.0000
   9 F= -.10533038E+04 E0= -.10532994E+04  d E =-.105330E+04  mag=     2.0000
  10 F= -.10530103E+04 E0= -.10530042E+04  d E =-.105301E+04  mag=     1.7132
  11 F= -.10533762E+04 E0= -.10533705E+04  d E =-.105338E+04  mag=     1.8290
  12 F= -.10532887E+04 E0= -.10532824E+04  d E =-.105329E+04  mag=     1.2677
  13 F= -.10533920E+04 E0= -.10533857E+04  d E =-.105339E+04  mag=     1.3682
  14 F= -.10529912E+04 E0= -.10529855E+04  d E =-.105299E+04  mag=     1.0328
  15 F= -.10534035E+04 E0= -.10533975E+04  d E =-.105340E+04  mag=     1.3294
  16 F= -.10533512E+04 E0= -.10533465E+04  d E =-.105335E+04  mag=     1.4526
  17 F= -.10534183E+04 E0= -.10534132E+04  d E =-.105342E+04  mag=     1.3547
  18 F= -.10533983E+04 E0= -.10533929E+04  d E =-.105340E+04  mag=     1.2342
  19 F= -.10533699E+04 E0= -.10533643E+04  d E =-.105337E+04  mag=     0.9645
  20 F= -.10534381E+04 E0= -.10534325E+04  d E =-.105344E+04  mag=     1.0599
  21 F= -.10534230E+04 E0= -.10534176E+04  d E =-.105342E+04  mag=     0.7624
  22 F= -.10527459E+04 E0= -.10527435E+04  d E =-.105275E+04  mag=     0.1896
  23 F= -.10534180E+04 E0= -.10534139E+04  d E =-.105342E+04  mag=     0.4222
  24 F= -.10533521E+04 E0= -.10533521E+04  d E =-.105335E+04  mag=     0.0000
  25 F= -.10534756E+04 E0= -.10534727E+04  d E =-.105348E+04  mag=     0.1181
  26 F= -.10535599E+04 E0= -.10535599E+04  d E =-.105356E+04  mag=    -0.0000
  27 F= -.10535416E+04 E0= -.10535416E+04  d E =-.105354E+04  mag=     0.0000
  28 F= -.10537087E+04 E0= -.10537087E+04  d E =-.105371E+04  mag=    -0.0000
  29 F= -.10536686E+04 E0= -.10536686E+04  d E =-.105367E+04  mag=    -0.0000
  30 F= -.10538002E+04 E0= -.10538002E+04  d E =-.105380E+04  mag=    -0.0000
  31 F= -.10538439E+04 E0= -.10538439E+04  d E =-.105384E+04  mag=     0.0000
  32 F= -.10537760E+04 E0= -.10537760E+04  d E =-.105378E+04  mag=    -0.0000
  33 F= -.10538804E+04 E0= -.10538804E+04  d E =-.105388E+04  mag=    -0.0000
  34 F= -.10538510E+04 E0= -.10538510E+04  d E =-.105385E+04  mag=     0.0000
  35 F= -.10539055E+04 E0= -.10539055E+04  d E =-.105391E+04  mag=    -0.0000
  36 F= -.10539266E+04 E0= -.10539266E+04  d E =-.105393E+04  mag=     0.0000
  37 F= -.10539230E+04 E0= -.10539230E+04  d E =-.105392E+04  mag=    -0.0000
  38 F= -.10539422E+04 E0= -.10539422E+04  d E =-.105394E+04  mag=     0.0000
  39 F= -.10539327E+04 E0= -.10539327E+04  d E =-.105393E+04  mag=     0.0000
  40 F= -.10539559E+04 E0= -.10539559E+04  d E =-.105396E+04  mag=     0.0000
  41 F= -.10539286E+04 E0= -.10539286E+04  d E =-.105393E+04  mag=    -0.0000
  42 F= -.10539697E+04 E0= -.10539697E+04  d E =-.105397E+04  mag=     0.0000
  43 F= -.10539554E+04 E0= -.10539554E+04  d E =-.105396E+04  mag=     0.0000
  44 F= -.10539778E+04 E0= -.10539778E+04  d E =-.105398E+04  mag=    -0.0000
  45 F= -.10539555E+04 E0= -.10539555E+04  d E =-.105396E+04  mag=    -0.0000
  46 F= -.10539842E+04 E0= -.10539842E+04  d E =-.105398E+04  mag=     0.0000
  47 F= -.10539883E+04 E0= -.10539883E+04  d E =-.105399E+04  mag=     0.0000
  48 F= -.10539915E+04 E0= -.10539915E+04  d E =-.105399E+04  mag=    -0.0000
  49 F= -.10539936E+04 E0= -.10539936E+04  d E =-.105399E+04  mag=    -0.0000
  50 F= -.10540003E+04 E0= -.10540003E+04  d E =-.105400E+04  mag=     0.0000
  51 F= -.10540015E+04 E0= -.10540015E+04  d E =-.105400E+04  mag=    -0.0000
  52 F= -.10540081E+04 E0= -.10540081E+04  d E =-.105401E+04  mag=     0.0000
  53 F= -.10540018E+04 E0= -.10540018E+04  d E =-.105400E+04  mag=    -0.0000
  54 F= -.10540138E+04 E0= -.10540138E+04  d E =-.105401E+04  mag=     0.0000
  55 F= -.10539770E+04 E0= -.10539770E+04  d E =-.105398E+04  mag=    -0.0000
  56 F= -.10540183E+04 E0= -.10540183E+04  d E =-.105402E+04  mag=    -0.0000
  57 F= -.10540116E+04 E0= -.10540116E+04  d E =-.105401E+04  mag=    -0.0000
  58 F= -.10540233E+04 E0= -.10540233E+04  d E =-.105402E+04  mag=     0.0000
  59 F= -.10540167E+04 E0= -.10540167E+04  d E =-.105402E+04  mag=    -0.0000
   1 F= -.10540171E+04 E0= -.10540171E+04  d E =-.223673E-11  mag=     0.0000

       N       E                     dE             d eps       ncg     rms          rms(c)
DAV:   1    -0.105401707802E+04   -0.10540E+04   -0.13344E-05   800   0.717E-03    0.322E-03
DAV:   2    -0.105401707833E+04   -0.30452E-06   -0.35173E-06   752   0.569E-03    0.350E-03
DAV:   3    -0.105401707846E+04   -0.13136E-06   -0.16672E-06   752   0.319E-03
   1 F= -.10540171E+04 E0= -.10540171E+04  d E =-.223673E-11  mag=     0.0000

  free  energy   TOTEN  =     -1054.01707846 eV
  energy  without entropy=    -1054.01707846  energy(sigma->0) =    -1054.01707846
```

It has 2 holes more than the nominal charges would give. It started from the perfect crystal's positions, with the bonds round one or two ions bent to hold the extra charge, slightly shaken. In 61 steps F fell by 2.16 eV, E0 ended at −1054.0171 eV, and the largest force ended at 0.235 eV/Å. The relaxation hadn't ended, with about 0.07 eV still to gain, so the energy is an upper bound. The cell's moment is 0.00 μB. The relaxation and the second sampling of k took 310 min of wall time on 16 CPU cores.

Its atoms are O 1 to 48, F 49 to 56, K 57 to 81, Ca 82 to 85, Se 86 to 101 and Pb 102 to 104. These are the relaxed atoms nearest to the defect, and any others that moved far or hold much spin, with the moments that VASP found in their spheres.

| Atom | From the defect (Å) | Offset x, y, z (Å) | Moved (Å) | Moment (μB) |
|---|---|---|---|---|
| K69 (the defect's) | 0.00 | 0.00 0.00 0.00 | 0.19 | 0.00 |
| O37 | 2.66 | 2.55 −0.46 −0.62 | 0.14 | 0.00 |
| F52 | 2.68 | −0.08 −2.60 0.66 | 0.04 | 0.00 |
| O11 | 2.74 | 0.36 2.51 −1.05 | 0.31 | 0.00 |
| O8 | 2.76 | 0.29 −1.30 −2.41 | 0.56 | 0.00 |
| O3 | 2.84 | −2.50 −0.02 −1.35 | 0.10 | 0.00 |
| O21 | 2.87 | 1.73 0.77 2.16 | 0.18 | 0.00 |
| O19 | 3.09 | −0.55 −0.33 3.02 | 0.13 | 0.00 |
| O14 | 3.22 | −2.87 −0.97 1.10 | 0.29 | 0.00 |
| Se90 | 3.51 | −3.51 0.16 −0.01 | 0.08 | 0.00 |
| Se86 | 3.54 | 1.40 2.22 −2.38 | 0.15 | 0.00 |
| K78 | 3.56 | 1.74 −2.90 −1.09 | 0.27 | 0.00 |
| Se91 | 3.58 | −1.11 3.05 1.53 | 0.36 | 0.00 |
| Se92 | 3.59 | 0.61 0.84 3.44 | 0.09 | 0.00 |
| K70 | 3.81 | −1.97 −2.98 −1.35 | 0.32 | 0.00 |
| O24 | 4.45 | 0.22 3.99 1.94 | 0.42 | 0.00 |
| O22 | 4.56 | −2.12 3.99 0.59 | 0.55 | 0.00 |
| O7 | 4.78 | −1.63 −1.89 −4.08 | 0.60 | 0.00 |
| O17 | 4.84 | −2.01 3.14 3.08 | 0.65 | 0.00 |
| Se93 | 6.26 | 2.47 3.77 4.34 | 0.31 | 0.00 |
| F51 | 6.54 | 4.33 −2.63 4.13 | 0.57 | 0.00 |
| O28 | 6.59 | −1.61 −5.30 −3.57 | 0.32 | 0.00 |
| O23 | 6.66 | 1.05 3.71 5.43 | 0.70 | 0.00 |
| O16 | 7.11 | 2.48 5.41 3.90 | 0.37 | 0.00 |

VASP's levels round the last filled one were these, in eV. The second spin's were the same.

```
 spin component 1
 k-point     1 :       0.2300   -0.2300    0.3330
  band No.  band energies     occupation
    343      -0.8772      1.00000
    344      -0.8290      1.00000
    345      -0.7853      1.00000
    346      -0.6794      1.00000
    347      -0.6468      1.00000
    348      -0.6082      1.00000
    349       0.6475      0.00000
    350       3.5737      0.00000
    351       3.7204      0.00000
    352       3.8110      0.00000
    353       3.9412      0.00000
    354       4.0101      0.00000
```

The mean potential at the atoms differs from the perfect cell's so that +0.205 eV is added to each, and the perfect cell's highest filled level, −0.549 eV, is taken away. The shares are from VASP's projections on the atoms.

| Band | Level (eV) | Filling | Atoms spanned | Largest shares |
|---|---|---|---|---|
| 347 | 0.11 | 1.00 | 18.4 | O9 11%, O8 10%, Se89 9% |
| 348 | 0.15 | 1.00 | 7.9 | O6 19%, Se86 17%, O11 17% |
| 349 | 1.40 | 0.00 | 6.1 | Pb102 35%, O17 11%, O23 11% |

VASP's potentials at the atoms were these, in eV.

```
       1 -78.2338       2 -78.3350       3 -77.7735       4 -77.6180       5 -78.2562
       6 -77.4884       7 -77.6323       8 -77.3783       9 -77.4224      10 -78.9791
      11 -77.4287      12 -78.3527      13 -78.0864      14 -77.9949      15 -78.9977
      16 -78.5676      17 -79.2715      18 -78.6226      19 -77.8244      20 -77.7059
      21 -77.5789      22 -78.4743      23 -79.2573      24 -78.5776      25 -77.8465
      26 -77.9462      27 -77.7549      28 -78.0219      29 -77.7528      30 -77.8547
      31 -77.8925      32 -77.9817      33 -77.7496      34 -78.1254      35 -78.1846
      36 -77.9390      37 -77.5967      38 -77.9061      39 -78.1557      40 -78.5202
      41 -77.8935      42 -79.0179      43 -77.9729      44 -77.7704      45 -77.8942
      46 -77.7819      47 -78.5486      48 -77.9918      49 -82.0834      50 -82.1581
      51 -83.6655      52 -82.1677      53 -82.0721      54 -82.1750      55 -82.4000
      56 -82.3957      57 -15.5857      58 -15.2893      59 -15.5812      60 -15.1780
      61 -15.2068      62 -15.7194      63 -15.5588      64 -15.2639      65 -14.7860
      66 -15.1576      67 -15.2476      68 -15.5582      69 -14.7675      70 -15.5554
      71 -15.1554      72 -15.4899      73 -15.1157      74 -15.1738      75 -15.7563
      76 -15.5915      77 -15.5660      78 -14.7541      79 -15.1797      80 -15.4736
      81 -15.6949      82 -50.5530      83 -50.6868      84 -50.5647      85 -51.0174
      86 -63.8984      87 -64.7341      88 -64.8213      89 -63.9024      90 -64.3584
      91 -64.9953      92 -64.0845      93 -64.9989      94 -64.3418      95 -64.2914
      96 -64.3260      97 -64.2564      98 -64.1509      99 -64.2761     100 -64.2930
     101 -64.9806     102-103.3834     103-102.3987     104-101.9762
```

The point-charge model gives +0.127 eV for the images. Beyond 4.92 Å the 74 far atoms' potentials differ from the model's by +0.326 V, with a scatter of 0.341 V. So E_corr = 0.127 − (+1)(0.326) = −0.199 eV.

E_defect − E_perfect = −1054.0171 − (−1104.6211) = 50.604 eV.

With the second sampling of k the same atoms gave this.

```
   1 F= -.10539819E+04 E0= -.10539819E+04  d E =-.934905E-50  mag=    -0.0000
```

There the difference is −1053.9819 − (−1104.6315) = 50.650 eV. The error bar is √(0.046² + 0.341² + 0.074²), which is rounded to 0.35 eV.

Against the pure elements, with E_F = 0, E_f = 50.604 + (−0.199) − (−5.710) + (−55.900) + (+1)(−1.049) = −0.83 ± 0.35 eV. It becomes −0.83 − (−2.90) + (−1.86) = 0.21 eV when F-rich and −0.83 − (−2.45) + (−1.06) = 0.55 eV when F-poor. The first start shown for this charge has a formation energy lower by 0.236 eV, and that one counts.

##### Charge 0

VASP printed this energy after each step of the relaxation, in eV, and then these last iterations.

```
   1 F= -.10535608E+04 E0= -.10535553E+04  d E =-.109685E-01  mag=     1.0000
   1 F= -.10530859E+04 E0= -.10530819E+04  d E =-.105309E+04  mag=     1.0000
   2 F= -.10537739E+04 E0= -.10537690E+04  d E =-.105377E+04  mag=     1.0000
   3 F= -.10537220E+04 E0= -.10537182E+04  d E =-.105372E+04  mag=     1.0000
   4 F= -.10522891E+04 E0= -.10522853E+04  d E =-.105229E+04  mag=     1.0000
   5 F= -.10504976E+04 E0= -.10504976E+04  d E =-.105050E+04  mag=     1.0000
   6 F= -.10531590E+04 E0= -.10531586E+04  d E =-.105316E+04  mag=     0.9929
   7 F= -.10535283E+04 E0= -.10535283E+04  d E =-.105353E+04  mag=     1.0000
   8 F= -.10534335E+04 E0= -.10534335E+04  d E =-.105343E+04  mag=     1.0000
   9 F= -.10538355E+04 E0= -.10538355E+04  d E =-.105384E+04  mag=     1.0000
  10 F= -.10536105E+04 E0= -.10536105E+04  d E =-.105361E+04  mag=     1.0000
  11 F= -.10539308E+04 E0= -.10539308E+04  d E =-.105393E+04  mag=     1.0000
  12 F= -.10539166E+04 E0= -.10539166E+04  d E =-.105392E+04  mag=     1.0000
  13 F= -.10539839E+04 E0= -.10539839E+04  d E =-.105398E+04  mag=     1.0000
  14 F= -.10539447E+04 E0= -.10539447E+04  d E =-.105394E+04  mag=     1.0000
  15 F= -.10540194E+04 E0= -.10540194E+04  d E =-.105402E+04  mag=     1.0000
  16 F= -.10540294E+04 E0= -.10540294E+04  d E =-.105403E+04  mag=     1.0000
  17 F= -.10540468E+04 E0= -.10540468E+04  d E =-.105405E+04  mag=     1.0000
  18 F= -.10540509E+04 E0= -.10540509E+04  d E =-.105405E+04  mag=     1.0000
  19 F= -.10540605E+04 E0= -.10540605E+04  d E =-.105406E+04  mag=     1.0000
  20 F= -.10540716E+04 E0= -.10540716E+04  d E =-.105407E+04  mag=     1.0000
  21 F= -.10540839E+04 E0= -.10540839E+04  d E =-.105408E+04  mag=     1.0000
  22 F= -.10540854E+04 E0= -.10540854E+04  d E =-.105409E+04  mag=     1.0000
  23 F= -.10540930E+04 E0= -.10540930E+04  d E =-.105409E+04  mag=     1.0000
  24 F= -.10540938E+04 E0= -.10540938E+04  d E =-.105409E+04  mag=     1.0000
  25 F= -.10541068E+04 E0= -.10541068E+04  d E =-.105411E+04  mag=     1.0000
  26 F= -.10541033E+04 E0= -.10541033E+04  d E =-.105410E+04  mag=     1.0000
  27 F= -.10541114E+04 E0= -.10541114E+04  d E =-.105411E+04  mag=     1.0000
  28 F= -.10540982E+04 E0= -.10540982E+04  d E =-.105410E+04  mag=     1.0000
  29 F= -.10541156E+04 E0= -.10541156E+04  d E =-.105412E+04  mag=     1.0000
  30 F= -.10540652E+04 E0= -.10540652E+04  d E =-.105407E+04  mag=     1.0000
  31 F= -.10541149E+04 E0= -.10541149E+04  d E =-.105411E+04  mag=     1.0000
  32 F= -.10541120E+04 E0= -.10541120E+04  d E =-.105411E+04  mag=     1.0000
  33 F= -.10541164E+04 E0= -.10541164E+04  d E =-.105412E+04  mag=     1.0000
  34 F= -.10541116E+04 E0= -.10541116E+04  d E =-.105411E+04  mag=     1.0000
   1 F= -.10541119E+04 E0= -.10541119E+04  d E =-.634285E-35  mag=     1.0000

       N       E                     dE             d eps       ncg     rms          rms(c)
DAV:   1    -0.105411191124E+04   -0.10541E+04   -0.85850E-06   800   0.417E-03    0.212E-03
DAV:   2    -0.105411191122E+04    0.19762E-07   -0.21250E-06   800   0.305E-03    0.207E-03
DAV:   3    -0.105411191136E+04   -0.14048E-06   -0.72390E-07   768   0.225E-03
   1 F= -.10541119E+04 E0= -.10541119E+04  d E =-.634285E-35  mag=     1.0000

  free  energy   TOTEN  =     -1054.11191136 eV
  energy  without entropy=    -1054.11191136  energy(sigma->0) =    -1054.11191136
```

It has 1 hole more than the nominal charges would give. It started from PET-MAD's structure, with the bonds round one or two ions bent to hold the extra charge, slightly shaken. In 36 steps F fell by 0.55 eV, E0 ended at −1054.1119 eV, and the largest force ended at 0.287 eV/Å. The cell's moment is 1.00 μB. The relaxation and the second sampling of k took 203 min of wall time on 16 CPU cores.

Its atoms are O 1 to 48, F 49 to 56, K 57 to 81, Ca 82 to 85, Se 86 to 101 and Pb 102 to 104. These are the relaxed atoms nearest to the defect, and any others that moved far or hold much spin, with the moments that VASP found in their spheres.

| Atom | From the defect (Å) | Offset x, y, z (Å) | Moved (Å) | Moment (μB) |
|---|---|---|---|---|
| K69 (the defect's) | 0.00 | 0.00 0.00 0.00 | 0.37 | 0.00 |
| F52 | 2.65 | −0.02 −2.61 0.49 | 0.13 | 0.00 |
| O8 | 2.71 | 0.53 −0.33 −2.63 | 0.56 | 0.19 |
| O11 | 2.75 | 0.43 2.45 −1.17 | 0.38 | 0.11 |
| O21 | 2.78 | 1.85 0.75 1.94 | 0.14 | 0.00 |
| O37 | 2.81 | 2.64 −0.62 −0.76 | 0.10 | 0.01 |
| O19 | 2.87 | −0.44 −0.30 2.82 | 0.10 | 0.00 |
| O3 | 2.90 | −2.48 −0.14 −1.51 | 0.22 | 0.00 |
| O14 | 3.08 | −2.75 −0.98 1.00 | 0.36 | 0.00 |
| Se92 | 3.44 | 0.77 0.83 3.25 | 0.09 | 0.00 |
| Se86 | 3.48 | 1.41 2.02 −2.46 | 0.32 | 0.17 |
| K78 | 3.49 | 1.41 −2.76 −1.60 | 0.41 | 0.00 |
| Se90 | 3.50 | −3.49 0.02 −0.17 | 0.18 | 0.00 |
| Ca83 | 3.50 | −1.35 −2.32 2.25 | 0.10 | 0.00 |
| O7 | 4.40 | −0.91 −2.36 −3.60 | 0.35 | 0.04 |
| O6 | 4.57 | 2.85 2.82 −2.19 | 0.60 | 0.22 |
| O4 | 4.70 | 0.66 2.64 −3.83 | 0.17 | 0.10 |
| O13 | 4.97 | −4.85 −0.94 −0.61 | 0.41 | 0.00 |
| K57 | 5.52 | −0.04 5.40 −1.12 | 0.43 | 0.00 |
| K65 | 6.63 | 3.64 5.28 −1.65 | 0.43 | 0.01 |
| O31 | 6.95 | 1.34 5.79 −3.60 | 0.46 | 0.00 |

VASP's levels round the last filled one were these, in eV.

```
 spin component 1
 k-point     1 :       0.2300   -0.2300    0.3330
  band No.  band energies     occupation
    344      -0.9400      1.00000
    345      -0.9060      1.00000
    346      -0.8970      1.00000
    347      -0.8395      1.00000
    348      -0.7106      1.00000
    349      -0.6188      1.00000
    350       3.7773      0.00000
    351       3.9771      0.00000
    352       4.0504      0.00000
    353       4.1215      0.00000
    354       4.1410      0.00000
    355       4.1739      0.00000
 spin component 2
 k-point     1 :       0.2300   -0.2300    0.3330
  band No.  band energies     occupation
    343      -0.9365      1.00000
    344      -0.9038      1.00000
    345      -0.8962      1.00000
    346      -0.8382      1.00000
    347      -0.7097      1.00000
    348      -0.6184      1.00000
    349      -0.1073      0.00000
    350       3.7794      0.00000
    351       3.9802      0.00000
    352       4.0532      0.00000
    353       4.1254      0.00000
    354       4.1508      0.00000
```

The mean potential at the atoms differs from the perfect cell's so that +0.175 eV is added to each, and the perfect cell's highest filled level, −0.549 eV, is taken away. The shares are from VASP's projections on the atoms.

| Spin | Band | Level (eV) | Filling | Atoms spanned | Largest shares |
|---|---|---|---|---|---|
| up | 349 | 0.11 | 1.00 | 21.2 | Pb102 9%, O47 7%, Pb103 7% |
| up | 350 | 4.50 | 0.00 | 25.9 | Se101 9%, Se93 8%, Pb103 8% |
| down | 348 | 0.11 | 1.00 | 21.2 | Pb102 9%, O47 7%, Pb103 7% |
| down | 349 | 0.62 | 0.00 | 6 | Se86 25%, O6 21%, O8 18% |

E_defect − E_perfect = −1054.1119 − (−1104.6211) = 50.509 eV.

With the second sampling of k the same atoms gave this.

```
   1 F= -.10541110E+04 E0= -.10541110E+04  d E =-.358104E-28  mag=     1.0000
```

There the difference is −1054.1110 − (−1104.6315) = 50.520 eV. The error bar is √(0.011² + 0.011²), which is rounded to 0.02 eV.

Against the pure elements, with E_F = 0, E_f = 50.509 − (−5.710) + (−55.900) = 0.32 ± 0.02 eV. It becomes 0.32 − (−2.90) + (−1.86) = 1.37 eV when F-rich and 0.32 − (−2.45) + (−1.06) = 1.71 eV when F-poor.

##### Charge −1

VASP printed this energy after each step of the relaxation, in eV, and then these last iterations.

```
   1 F= -.10538269E+04 E0= -.10538269E+04  d E =-.149924E-29
   1 F= -.10543133E+04 E0= -.10543133E+04  d E =-.105431E+04
   2 F= -.10540985E+04 E0= -.10540985E+04  d E =-.105410E+04
   3 F= -.10544968E+04 E0= -.10544968E+04  d E =-.105450E+04
   4 F= -.10544689E+04 E0= -.10544689E+04  d E =-.105447E+04
   5 F= -.10545607E+04 E0= -.10545607E+04  d E =-.105456E+04
   6 F= -.10544743E+04 E0= -.10544743E+04  d E =-.105447E+04
   7 F= -.10545967E+04 E0= -.10545967E+04  d E =-.105460E+04
   8 F= -.10545791E+04 E0= -.10545791E+04  d E =-.105458E+04
   9 F= -.10546063E+04 E0= -.10546063E+04  d E =-.105461E+04
  10 F= -.10545811E+04 E0= -.10545811E+04  d E =-.105458E+04
  11 F= -.10546175E+04 E0= -.10546175E+04  d E =-.105462E+04
  12 F= -.10546116E+04 E0= -.10546116E+04  d E =-.105461E+04
  13 F= -.10546207E+04 E0= -.10546207E+04  d E =-.105462E+04
  14 F= -.10546151E+04 E0= -.10546151E+04  d E =-.105462E+04
  15 F= -.10546245E+04 E0= -.10546245E+04  d E =-.105462E+04
  16 F= -.10546173E+04 E0= -.10546173E+04  d E =-.105462E+04
  17 F= -.10546283E+04 E0= -.10546283E+04  d E =-.105463E+04
  18 F= -.10546272E+04 E0= -.10546272E+04  d E =-.105463E+04
  19 F= -.10546321E+04 E0= -.10546321E+04  d E =-.105463E+04
  20 F= -.10546289E+04 E0= -.10546289E+04  d E =-.105463E+04
  21 F= -.10546358E+04 E0= -.10546358E+04  d E =-.105464E+04
  22 F= -.10546324E+04 E0= -.10546324E+04  d E =-.105463E+04
  23 F= -.10546384E+04 E0= -.10546384E+04  d E =-.105464E+04
  24 F= -.10546333E+04 E0= -.10546333E+04  d E =-.105463E+04
  25 F= -.10546403E+04 E0= -.10546403E+04  d E =-.105464E+04
  26 F= -.10546380E+04 E0= -.10546380E+04  d E =-.105464E+04
  27 F= -.10546411E+04 E0= -.10546411E+04  d E =-.105464E+04
  28 F= -.10546373E+04 E0= -.10546373E+04  d E =-.105464E+04
   1 F= -.10546373E+04 E0= -.10546373E+04  d E =-.217266E-18

       N       E                     dE             d eps       ncg     rms          rms(c)
DAV:   1    -0.105463726378E+04   -0.10546E+04   -0.22542E-04   424   0.705E-02    0.173E-02
DAV:   2    -0.105463725876E+04    0.50232E-05   -0.11950E-04   400   0.329E-02    0.147E-02
DAV:   3    -0.105463725398E+04    0.47795E-05   -0.28216E-05   376   0.201E-02    0.767E-03
DAV:   4    -0.105463725488E+04   -0.90746E-06   -0.23500E-05   376   0.166E-02
   1 F= -.10546373E+04 E0= -.10546373E+04  d E =-.217266E-18

  free  energy   TOTEN  =     -1054.63725488 eV
  energy  without entropy=    -1054.63725488  energy(sigma->0) =    -1054.63725488
```

At this charge every ion could keep its nominal one. It started from the perfect crystal's positions, slightly shaken. In 30 steps F fell by 0.81 eV, E0 ended at −1054.6372 eV, and the largest force ended at 0.155 eV/Å. Its electrons are even in number, and this run had no unpaired spins. The relaxation and the second sampling of k took 66 min of wall time on 16 CPU cores.

Its atoms are O 1 to 48, F 49 to 56, K 57 to 81, Ca 82 to 85, Se 86 to 101 and Pb 102 to 104. These are the relaxed atoms nearest to the defect, and any others that moved far.

| Atom | From the defect (Å) | Offset x, y, z (Å) | Moved (Å) |
|---|---|---|---|
| K69 (the defect's) | 0.00 | 0.00 0.00 0.00 | 0.19 |
| O8 | 2.64 | 0.39 −0.79 −2.48 | 0.12 |
| F52 | 2.72 | −0.11 −2.64 0.62 | 0.06 |
| O11 | 2.73 | 0.43 2.45 −1.11 | 0.30 |
| O37 | 2.79 | 2.61 −0.83 −0.57 | 0.37 |
| O21 | 2.81 | 1.75 0.73 2.07 | 0.16 |
| O3 | 2.88 | −2.53 −0.10 −1.37 | 0.12 |
| O19 | 2.95 | −0.58 −0.31 2.88 | 0.11 |
| O14 | 3.28 | −2.92 −1.08 1.06 | 0.22 |
| Se92 | 3.50 | 0.63 0.81 3.34 | 0.06 |
| K78 | 3.53 | 1.42 −2.92 −1.39 | 0.16 |
| Se91 | 3.54 | −1.37 3.02 1.24 | 0.09 |
| Se90 | 3.54 | −3.54 0.07 −0.03 | 0.07 |
| Se86 | 3.58 | 1.44 2.18 −2.45 | 0.10 |
| O38 | 4.78 | 4.53 −0.94 1.19 | 0.42 |

VASP's levels round the last filled one were these, in eV.

```
 k-point     1 :       0.2300   -0.2300    0.3330
  band No.  band energies     occupation
    344      -0.9501      2.00000
    345      -0.9248      2.00000
    346      -0.8073      2.00000
    347      -0.6984      2.00000
    348      -0.6803      2.00000
    349      -0.5851      2.00000
    350       3.7252      0.00000
    351       3.9456      0.00000
    352       3.9924      0.00000
    353       4.0866      0.00000
    354       4.1071      0.00000
    355       4.1578      0.00000
```

The mean potential at the atoms differs from the perfect cell's so that +0.148 eV is added to each, and the perfect cell's highest filled level, −0.549 eV, is taken away. The shares are from VASP's projections on the atoms.

| Band | Level (eV) | Filling | Atoms spanned | Largest shares |
|---|---|---|---|---|
| 349 | 0.11 | 1.00 | 7.2 | O6 23%, Se86 18%, O11 15% |
| 350 | 4.42 | 0.00 | 23.9 | Se101 9%, Se93 8%, Pb103 8% |

VASP's potentials at the atoms were these, in eV.

```
       1 -77.9140       2 -78.0834       3 -77.9118       4 -77.6998       5 -77.8073
       6 -77.5101       7 -77.7202       8 -77.4487       9 -77.5121      10 -78.1216
      11 -77.4848      12 -77.9696      13 -78.1964      14 -78.1438      15 -78.2584
      16 -78.2362      17 -77.9826      18 -78.3275      19 -77.9063      20 -77.7490
      21 -77.7006      22 -77.8914      23 -78.0963      24 -78.0716      25 -77.9207
      26 -78.0575      27 -77.9413      28 -78.0731      29 -77.8671      30 -77.9098
      31 -78.0426      32 -78.1549      33 -77.8735      34 -78.2086      35 -78.2317
      36 -78.0412      37 -77.7776      38 -77.9891      39 -78.2315      40 -78.2257
      41 -78.0052      42 -78.3453      43 -77.9784      44 -77.8326      45 -77.9393
      46 -77.9521      47 -78.1259      48 -78.1004      49 -82.2673      50 -82.2863
      51 -82.4788      52 -82.2962      53 -82.2010      54 -82.2883      55 -82.5273
      56 -82.5540      57 -15.6564      58 -15.2573      59 -15.5786      60 -15.4208
      61 -15.2470      62 -15.7536      63 -15.7544      64 -15.5428      65 -14.9330
      66 -15.0525      67 -15.3635      68 -15.5239      69 -14.8998      70 -15.7992
      71 -15.3028      72 -15.6153      73 -15.3626      74 -15.2955      75 -15.7198
      76 -15.6881      77 -15.5846      78 -14.7699      79 -15.1336      80 -15.4484
      81 -15.5232      82 -50.6641      83 -50.8144      84 -50.6436      85 -50.8473
      86 -63.9374      87 -64.4198      88 -64.3678      89 -63.9999      90 -64.4928
      91 -64.3812      92 -64.2193      93 -64.5997      94 -64.3830      95 -64.4012
      96 -64.4327      97 -64.4215      98 -64.3218      99 -64.4429     100 -64.3223
     101 -64.5990     102-102.2096     103-102.2094     104-102.1662
```

The point-charge model gives +0.127 eV for the images. Beyond 4.92 Å the 73 far atoms' potentials differ from the model's by +0.164 V, with a scatter of 0.052 V. So E_corr = 0.127 − (−1)(0.164) = +0.291 eV.

E_defect − E_perfect = −1054.6372 − (−1104.6211) = 49.984 eV.

With the second sampling of k the same atoms gave this.

```
   1 F= -.10546387E+04 E0= -.10546387E+04  d E =-.869636E-20
```

There the difference is −1054.6387 − (−1104.6315) = 49.993 eV. The error bar is √(0.009² + 0.052² + 0.010²), which is rounded to 0.06 eV.

Against the pure elements, with E_F = 0, E_f = 49.984 + (0.291) − (−5.710) + (−55.900) + (−1)(−1.049) = 1.13 ± 0.06 eV. It becomes 1.13 − (−2.90) + (−1.86) = 2.18 eV when F-rich and 1.13 − (−2.45) + (−1.06) = 2.52 eV when F-poor.

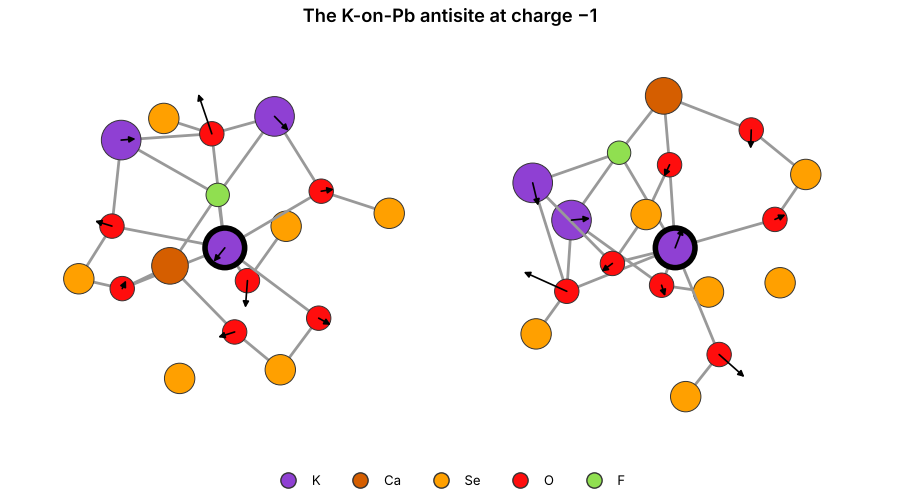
The relaxed atoms within 4.0 Å of the K-on-Pb antisite at charge −1, in two views. The defect's own atom has a thick black ring. An arrow starts at an atom's new place and shows the move that brought it there, 3 times enlarged, where that is over 0.1 Å.

##### Its transition levels

Its lowest states cross where E_F = (1.13 − (−1.07))/2 = 1.10 eV, from +1 to −1.

#### The K-on-Se antisite, on site Se5

##### Charge +1

VASP printed this energy after each step of the relaxation, in eV, and then these last iterations.

```
   1 F= -.10821325E+04 E0= -.10821315E+04  d E =-.196460E-02  mag=     4.0000
   1 F= -.10886089E+04 E0= -.10886089E+04  d E =-.108861E+04  mag=     4.0000
   2 F= -.10897570E+04 E0= -.10897570E+04  d E =-.108976E+04  mag=     4.0000
   3 F= -.10903936E+04 E0= -.10903936E+04  d E =-.109039E+04  mag=     4.0000
   4 F= -.10904896E+04 E0= -.10904896E+04  d E =-.109049E+04  mag=     4.0000
   5 F= -.10906306E+04 E0= -.10906306E+04  d E =-.109063E+04  mag=     4.0000
   6 F= -.10906405E+04 E0= -.10906405E+04  d E =-.109064E+04  mag=     4.0000
   7 F= -.10907430E+04 E0= -.10907430E+04  d E =-.109074E+04  mag=     4.0000
   8 F= -.10906867E+04 E0= -.10906867E+04  d E =-.109069E+04  mag=     4.0000
   9 F= -.10908830E+04 E0= -.10908830E+04  d E =-.109088E+04  mag=     4.0000
  10 F= -.10908598E+04 E0= -.10908598E+04  d E =-.109086E+04  mag=     4.0000
  11 F= -.10909488E+04 E0= -.10909488E+04  d E =-.109095E+04  mag=     4.0000
  12 F= -.10909850E+04 E0= -.10909850E+04  d E =-.109099E+04  mag=     4.0000
  13 F= -.10909857E+04 E0= -.10909857E+04  d E =-.109099E+04  mag=     4.0000
  14 F= -.10909982E+04 E0= -.10909982E+04  d E =-.109100E+04  mag=     4.0000
  15 F= -.10910056E+04 E0= -.10910056E+04  d E =-.109101E+04  mag=     4.0000
  16 F= -.10910177E+04 E0= -.10910177E+04  d E =-.109102E+04  mag=     4.0000
  17 F= -.10910215E+04 E0= -.10910215E+04  d E =-.109102E+04  mag=     4.0000
  18 F= -.10910335E+04 E0= -.10910335E+04  d E =-.109103E+04  mag=     4.0000
  19 F= -.10910412E+04 E0= -.10910412E+04  d E =-.109104E+04  mag=     4.0000
  20 F= -.10910475E+04 E0= -.10910475E+04  d E =-.109105E+04  mag=     4.0000
  21 F= -.10910510E+04 E0= -.10910510E+04  d E =-.109105E+04  mag=     4.0000
  22 F= -.10910675E+04 E0= -.10910675E+04  d E =-.109107E+04  mag=     4.0000
  23 F= -.10910684E+04 E0= -.10910684E+04  d E =-.109107E+04  mag=     4.0000
  24 F= -.10910849E+04 E0= -.10910849E+04  d E =-.109108E+04  mag=     4.0000
  25 F= -.10910834E+04 E0= -.10910834E+04  d E =-.109108E+04  mag=     4.0000
  26 F= -.10911095E+04 E0= -.10911095E+04  d E =-.109111E+04  mag=     4.0000
  27 F= -.10911103E+04 E0= -.10911103E+04  d E =-.109111E+04  mag=     4.0000
  28 F= -.10911291E+04 E0= -.10911291E+04  d E =-.109113E+04  mag=     4.0000
  29 F= -.10911177E+04 E0= -.10911177E+04  d E =-.109112E+04  mag=     4.0000
  30 F= -.10911470E+04 E0= -.10911470E+04  d E =-.109115E+04  mag=     4.0000
  31 F= -.10911367E+04 E0= -.10911367E+04  d E =-.109114E+04  mag=     4.0000
  32 F= -.10911635E+04 E0= -.10911635E+04  d E =-.109116E+04  mag=     4.0000
  33 F= -.10911508E+04 E0= -.10911508E+04  d E =-.109115E+04  mag=     4.0000
  34 F= -.10911795E+04 E0= -.10911795E+04  d E =-.109118E+04  mag=     4.0000
  35 F= -.10911711E+04 E0= -.10911711E+04  d E =-.109117E+04  mag=     4.0000
  36 F= -.10911889E+04 E0= -.10911889E+04  d E =-.109119E+04  mag=     4.0000
  37 F= -.10911782E+04 E0= -.10911782E+04  d E =-.109118E+04  mag=     4.0000
  38 F= -.10911989E+04 E0= -.10911989E+04  d E =-.109120E+04  mag=     4.0000
  39 F= -.10911888E+04 E0= -.10911888E+04  d E =-.109119E+04  mag=     4.0000
  40 F= -.10912063E+04 E0= -.10912063E+04  d E =-.109121E+04  mag=     4.0000
  41 F= -.10911877E+04 E0= -.10911877E+04  d E =-.109119E+04  mag=     4.0000
  42 F= -.10912174E+04 E0= -.10912174E+04  d E =-.109122E+04  mag=     4.0000
  43 F= -.10912095E+04 E0= -.10912095E+04  d E =-.109121E+04  mag=     4.0000
  44 F= -.10912267E+04 E0= -.10912267E+04  d E =-.109123E+04  mag=     4.0000
  45 F= -.10912201E+04 E0= -.10912201E+04  d E =-.109122E+04  mag=     4.0000
  46 F= -.10912336E+04 E0= -.10912336E+04  d E =-.109123E+04  mag=     4.0000
  47 F= -.10912142E+04 E0= -.10912142E+04  d E =-.109121E+04  mag=     4.0000
  48 F= -.10912394E+04 E0= -.10912394E+04  d E =-.109124E+04  mag=     4.0000
  49 F= -.10912197E+04 E0= -.10912197E+04  d E =-.109122E+04  mag=     4.0000
  50 F= -.10912469E+04 E0= -.10912469E+04  d E =-.109125E+04  mag=     4.0000
  51 F= -.10912349E+04 E0= -.10912349E+04  d E =-.109123E+04  mag=     4.0000
  52 F= -.10912519E+04 E0= -.10912519E+04  d E =-.109125E+04  mag=     4.0000
  53 F= -.10912304E+04 E0= -.10912304E+04  d E =-.109123E+04  mag=     4.0000
  54 F= -.10912553E+04 E0= -.10912553E+04  d E =-.109126E+04  mag=     4.0000
  55 F= -.10912511E+04 E0= -.10912511E+04  d E =-.109125E+04  mag=     4.0000
  56 F= -.10912583E+04 E0= -.10912583E+04  d E =-.109126E+04  mag=     4.0000
  57 F= -.10912507E+04 E0= -.10912507E+04  d E =-.109125E+04  mag=     4.0000
  58 F= -.10912621E+04 E0= -.10912621E+04  d E =-.109126E+04  mag=     4.0000
  59 F= -.10912237E+04 E0= -.10912237E+04  d E =-.109122E+04  mag=     4.0000
   1 F= -.10912629E+04 E0= -.10912629E+04  d E =-.461433E-15  mag=     4.0000

       N       E                     dE             d eps       ncg     rms          rms(c)
DAV:   1    -0.109126287615E+04   -0.10913E+04   -0.40883E-04   768   0.415E-02    0.208E-02
DAV:   2    -0.109126289005E+04   -0.13898E-04   -0.12653E-04   832   0.275E-02    0.198E-02
DAV:   3    -0.109126289443E+04   -0.43835E-05   -0.52197E-05   800   0.189E-02
   1 F= -.10912629E+04 E0= -.10912629E+04  d E =-.461433E-15  mag=     4.0000

  free  energy   TOTEN  =     -1091.26289443 eV
  energy  without entropy=    -1091.26289443  energy(sigma->0) =    -1091.26289443
```

It has 4 holes more than the nominal charges would give. It started from the perfect crystal's positions, with the bonds round one or two ions bent to hold the extra charge, slightly shaken. In 61 steps F fell by 9.13 eV, E0 ended at −1091.2629 eV, and the largest force ended at 0.077 eV/Å. The cell's moment is 4.00 μB. The relaxation and the second sampling of k took 119 min of wall time on 16 CPU cores.

Its atoms are O 1 to 48, F 49 to 56, K 57 to 81, Ca 82 to 85, Se 86 to 100 and Pb 101 to 104. These are the relaxed atoms nearest to the defect, and any others that moved far or hold much spin, with the moments that VASP found in their spheres.

| Atom | From the defect (Å) | Offset x, y, z (Å) | Moved (Å) | Moment (μB) |
|---|---|---|---|---|
| K69 (the defect's) | 0.00 | 0.00 0.00 0.00 | 0.91 | 0.04 |
| O14 | 2.55 | 0.10 −2.55 −0.05 | 0.77 | 0.99 |
| O13 | 2.55 | −1.84 −0.82 −1.56 | 0.41 | 0.75 |
| O3 | 2.61 | 1.41 −1.35 −1.73 | 0.92 | 0.95 |
| O45 | 2.68 | −2.32 −0.01 1.34 | 0.14 | 0.01 |
| O22 | 2.91 | 0.86 2.65 −0.81 | 0.57 | 0.00 |
| O19 | 3.07 | 2.34 −0.71 1.86 | 0.53 | 0.01 |
| K77 | 3.09 | −1.76 2.54 0.14 | 0.16 | 0.00 |
| Se90 | 3.15 | 1.95 2.43 0.47 | 0.12 | 0.00 |
| O17 | 3.17 | 0.86 2.47 1.80 | 0.06 | 0.00 |
| K68 | 3.34 | 0.13 0.18 3.33 | 0.44 | 0.00 |
| Pb102 | 3.73 | 3.52 −0.72 −0.99 | 0.23 | 0.17 |
| Ca83 | 3.80 | 1.78 −2.95 1.59 | 0.03 | 0.00 |
| K61 | 3.90 | 1.25 1.69 −3.29 | 0.19 | 0.00 |
| O30 | 3.97 | −1.46 2.48 −2.73 | 0.36 | 0.00 |
| K63 | 4.05 | −1.98 −3.02 1.83 | 0.32 | 0.00 |
| K65 | 4.46 | −2.13 −3.49 −1.76 | 0.46 | −0.01 |
| O24 | 4.83 | 2.77 3.92 0.55 | 0.77 | 0.00 |
| O32 | 5.13 | −3.80 −1.79 −2.95 | 0.41 | 0.05 |
| O43 | 5.24 | −4.48 −1.15 2.46 | 0.39 | 0.00 |
| O20 | 5.75 | 4.44 −0.74 3.57 | 0.42 | 0.00 |
| O46 | 5.79 | −1.22 −5.63 −0.65 | 0.35 | 0.01 |
| O7 | 5.83 | 2.26 −3.14 −4.37 | 0.37 | 0.00 |
| O37 | 6.03 | 5.71 −1.53 −1.18 | 0.44 | 0.08 |

VASP's levels round the last filled one were these, in eV.

```
 spin component 1
 k-point     1 :       0.2300   -0.2300    0.3330
  band No.  band energies     occupation
    349      -0.9016      1.00000
    350      -0.8405      1.00000
    351      -0.8115      1.00000
    352      -0.7387      1.00000
    353      -0.6899      1.00000
    354      -0.4862      1.00000
    355       3.7363      0.00000
    356       3.9670      0.00000
    357       3.9901      0.00000
    358       4.0648      0.00000
    359       4.1473      0.00000
    360       4.2052      0.00000
 spin component 2
 k-point     1 :       0.2300   -0.2300    0.3330
  band No.  band energies     occupation
    345      -0.9021      1.00000
    346      -0.8897      1.00000
    347      -0.8154      1.00000
    348      -0.7402      1.00000
    349      -0.6879      1.00000
    350      -0.6129      1.00000
    351       0.3608      0.00000
    352       0.5191      0.00000
    353       0.9627      0.00000
    354       1.2781      0.00000
    355       3.7523      0.00000
    356       4.0029      0.00000
```

The mean potential at the atoms differs from the perfect cell's so that +0.105 eV is added to each, and the perfect cell's highest filled level, −0.549 eV, is taken away. The shares are from VASP's projections on the atoms.

| Spin | Band | Level (eV) | Filling | Atoms spanned | Largest shares |
|---|---|---|---|---|---|
| up | 354 | 0.17 | 1.00 | 8.4 | Pb102 26%, O3 13%, O21 11% |
| up | 355 | 4.39 | 0.00 | 24.3 | Pb103 11%, Se100 7%, Se92 6% |
| down | 350 | 0.04 | 1.00 | 11.9 | O13 20%, Pb104 16%, Se98 5% |
| down | 351 | 1.01 | 0.00 | 3.8 | O14 38%, O3 33%, O13 6% |
| down | 352 | 1.17 | 0.00 | 6.4 | O3 30%, Pb102 21%, O14 9% |
| down | 353 | 1.62 | 0.00 | 3.5 | O13 49%, O3 19%, O14 10% |
| down | 354 | 1.93 | 0.00 | 3.2 | O14 51%, O13 16%, O3 16% |

VASP's potentials at the atoms were these, in eV.

```
       1 -77.8326       2 -77.9631       3 -78.3231       4 -77.9667       5 -77.7307
       6 -77.7861       7 -77.9125       8 -78.1373       9 -77.7811      10 -78.1042
      11 -78.2574      12 -77.9053      13 -77.6810      14 -78.0869      15 -78.1185
      16 -78.1020      17 -77.7848      18 -78.2257      19 -78.2222      20 -78.0087
      21 -78.2583      22 -77.7334      23 -78.0043      24 -77.9831      25 -77.8717
      26 -78.0196      27 -78.0008      28 -77.7816      29 -77.7160      30 -77.6900
      31 -77.9489      32 -78.0810      33 -77.7548      34 -78.0648      35 -77.9467
      36 -77.8790      37 -78.4248      38 -78.0973      39 -78.2077      40 -78.1136
      41 -77.9186      42 -78.1757      43 -77.9386      44 -77.7768      45 -77.9476
      46 -77.7756      47 -77.9648      48 -78.1098      49 -82.0723      50 -82.0627
      51 -82.4103      52 -82.5055      53 -82.0957      54 -82.1369      55 -82.3735
      56 -82.3598      57 -15.4641      58 -15.1100      59 -15.4960      60 -15.4050
      61 -15.3635      62 -15.6422      63 -15.5878      64 -15.3346      65 -14.7187
      66 -15.0160      67 -15.1545      68 -15.5553      69 -15.7484      70 -15.2694
      71 -15.2548      72 -15.4298      73 -15.1689      74 -15.0402      75 -15.5816
      76 -15.4387      77 -15.7517      78 -14.9295      79 -14.8530      80 -15.2266
      81 -15.4127      82 -50.5557      83 -50.8683      84 -50.5053      85 -50.7093
      86 -64.2919      87 -64.2995      88 -64.2755      89 -64.3387      90 -64.1983
      91 -64.5111      92 -64.4723      93 -64.1403      94 -64.3505      95 -64.2780
      96 -64.2850      97 -64.4841      98 -64.2883      99 -64.2854     100 -64.4569
     101-102.1162     102-102.2839     103-102.1217     104-101.8379
```

The point-charge model gives +0.127 eV for the images. Beyond 4.92 Å the 74 far atoms' potentials differ from the model's by +0.145 V, with a scatter of 0.080 V. So E_corr = 0.127 − (+1)(0.145) = −0.018 eV.

E_defect − E_perfect = −1091.2629 − (−1104.6211) = 13.358 eV.

With the second sampling of k the same atoms gave this.

```
   1 F= -.10912497E+04 E0= -.10912497E+04  d E =-.161531E-12  mag=     4.0000
```

There the difference is −1091.2497 − (−1104.6315) = 13.382 eV. The error bar is √(0.024² + 0.080² + 0.030²), which is rounded to 0.09 eV.

Against the pure elements, with E_F = 0, E_f = 13.358 + (−0.018) − (−5.710) + (−14.159) + (+1)(−1.049) = 3.84 ± 0.09 eV. It becomes 3.84 − (−2.90) + (−0.34) = 6.41 eV when F-rich and 3.84 − (−2.45) + (−0.25) = 6.04 eV when F-poor.

##### Charge 0

VASP printed this energy after each step of the relaxation, in eV, and then these last iterations.

```
   1 F= -.10907832E+04 E0= -.10907832E+04  d E =-.147492E-04  mag=     1.0000
   1 F= -.10907496E+04 E0= -.10907496E+04  d E =-.109075E+04  mag=     1.0000
   2 F= -.10912732E+04 E0= -.10912732E+04  d E =-.109127E+04  mag=     1.0000
   3 F= -.10916026E+04 E0= -.10916026E+04  d E =-.109160E+04  mag=     1.0000
   4 F= -.10915278E+04 E0= -.10915278E+04  d E =-.109153E+04  mag=     1.0000
   5 F= -.10916861E+04 E0= -.10916861E+04  d E =-.109169E+04  mag=     1.0000
   6 F= -.10917251E+04 E0= -.10917251E+04  d E =-.109173E+04  mag=     1.0000
   7 F= -.10917217E+04 E0= -.10917217E+04  d E =-.109172E+04  mag=     1.0000
   8 F= -.10917420E+04 E0= -.10917420E+04  d E =-.109174E+04  mag=     1.0000
   9 F= -.10917477E+04 E0= -.10917477E+04  d E =-.109175E+04  mag=     1.0000
  10 F= -.10917580E+04 E0= -.10917580E+04  d E =-.109176E+04  mag=     1.0000
  11 F= -.10917561E+04 E0= -.10917561E+04  d E =-.109176E+04  mag=     1.0000
  12 F= -.10917663E+04 E0= -.10917663E+04  d E =-.109177E+04  mag=     1.0000
  13 F= -.10917685E+04 E0= -.10917685E+04  d E =-.109177E+04  mag=     1.0000
  14 F= -.10917750E+04 E0= -.10917750E+04  d E =-.109177E+04  mag=     1.0000
  15 F= -.10917739E+04 E0= -.10917739E+04  d E =-.109177E+04  mag=     1.0000
  16 F= -.10917844E+04 E0= -.10917844E+04  d E =-.109178E+04  mag=     1.0000
  17 F= -.10917717E+04 E0= -.10917717E+04  d E =-.109177E+04  mag=     1.0000
  18 F= -.10917937E+04 E0= -.10917937E+04  d E =-.109179E+04  mag=     1.0000
  19 F= -.10917784E+04 E0= -.10917784E+04  d E =-.109178E+04  mag=     1.0000
  20 F= -.10917971E+04 E0= -.10917971E+04  d E =-.109180E+04  mag=     1.0000
  21 F= -.10917814E+04 E0= -.10917814E+04  d E =-.109178E+04  mag=     1.0000
  22 F= -.10918031E+04 E0= -.10918031E+04  d E =-.109180E+04  mag=     1.0000
  23 F= -.10917897E+04 E0= -.10917897E+04  d E =-.109179E+04  mag=     1.0000
  24 F= -.10918065E+04 E0= -.10918065E+04  d E =-.109181E+04  mag=     1.0000
  25 F= -.10917785E+04 E0= -.10917785E+04  d E =-.109178E+04  mag=     1.0000
  26 F= -.10918105E+04 E0= -.10918105E+04  d E =-.109181E+04  mag=     1.0000
  27 F= -.10918090E+04 E0= -.10918090E+04  d E =-.109181E+04  mag=     1.0000
  28 F= -.10918131E+04 E0= -.10918131E+04  d E =-.109181E+04  mag=     1.0000
  29 F= -.10918095E+04 E0= -.10918095E+04  d E =-.109181E+04  mag=     1.0000
  30 F= -.10918121E+04 E0= -.10918121E+04  d E =-.109181E+04  mag=     1.0000
  31 F= -.10918048E+04 E0= -.10918048E+04  d E =-.109180E+04  mag=     1.0000
  32 F= -.10918167E+04 E0= -.10918167E+04  d E =-.109182E+04  mag=     1.0000
  33 F= -.10917648E+04 E0= -.10917648E+04  d E =-.109176E+04  mag=     1.0000
  34 F= -.10918178E+04 E0= -.10918178E+04  d E =-.109182E+04  mag=     1.0000
  35 F= -.10918136E+04 E0= -.10918136E+04  d E =-.109181E+04  mag=     1.0000
   1 F= -.10918139E+04 E0= -.10918139E+04  d E =-.833960E-48  mag=     1.0000

       N       E                     dE             d eps       ncg     rms          rms(c)
DAV:   1    -0.109181392049E+04   -0.10918E+04   -0.60545E-06   784   0.533E-03    0.203E-03
DAV:   2    -0.109181391973E+04    0.75931E-06   -0.12196E-06   784   0.322E-03    0.226E-03
DAV:   3    -0.109181391975E+04   -0.22577E-07   -0.55188E-07   784   0.182E-03
   1 F= -.10918139E+04 E0= -.10918139E+04  d E =-.833960E-48  mag=     1.0000

  free  energy   TOTEN  =     -1091.81391975 eV
  energy  without entropy=    -1091.81391975  energy(sigma->0) =    -1091.81391975
```

It has 3 holes more than the nominal charges would give. It started from PET-MAD's structure, slightly shaken. In 37 steps F fell by 1.03 eV, E0 ended at −1091.8139 eV, and the largest force ended at 0.229 eV/Å. The cell's moment is 1.00 μB. The relaxation and the second sampling of k took 112 min of wall time on 16 CPU cores.

Its atoms are O 1 to 48, F 49 to 56, K 57 to 81, Ca 82 to 85, Se 86 to 100 and Pb 101 to 104. These are the relaxed atoms nearest to the defect, and any others that moved far or hold much spin, with the moments that VASP found in their spheres.

| Atom | From the defect (Å) | Offset x, y, z (Å) | Moved (Å) | Moment (μB) |
|---|---|---|---|---|
| K69 (the defect's) | 0.00 | 0.00 0.00 0.00 | 0.87 | 0.02 |
| O13 | 2.46 | −0.01 −2.45 −0.23 | 1.61 | 0.02 |
| O14 | 2.50 | 1.06 −2.13 0.76 | 0.46 | 0.00 |
| O45 | 2.81 | −1.87 −0.06 2.10 | 0.16 | 0.01 |
| O22 | 2.84 | 1.49 2.41 0.16 | 0.50 | 0.00 |
| K77 | 3.06 | −1.22 2.51 1.25 | 0.38 | 0.00 |
| Se93 | 3.32 | −1.91 1.38 −2.33 | 0.18 | 0.00 |
| O35 | 3.32 | −2.90 1.36 −0.90 | 0.23 | 0.01 |
| O30 | 3.43 | −0.89 2.67 −1.95 | 0.18 | 0.00 |
| Se90 | 3.47 | 2.45 1.96 1.48 | 0.17 | 0.00 |
| K61 | 3.50 | 1.76 1.74 −2.47 | 0.25 | 0.00 |
| Pb104 | 3.54 | −3.44 −0.85 −0.01 | 0.05 | 0.26 |
| O17 | 3.74 | 1.33 2.15 2.75 | 0.08 | 0.00 |
| O3 | 3.77 | 2.03 −0.73 −3.09 | 2.02 | 0.00 |
| K63 | 3.99 | −1.22 −3.20 2.05 | 0.36 | 0.01 |
| K78 | 4.76 | 0.65 4.63 −0.91 | 0.52 | 0.00 |
| Se89 | 5.02 | 3.17 −1.86 −3.42 | 0.32 | 0.00 |
| O8 | 5.12 | 4.19 −2.04 −2.12 | 0.39 | 0.00 |
| F52 | 5.25 | 3.97 −3.32 0.89 | 0.35 | 0.00 |
| K76 | 5.97 | 0.85 5.28 2.66 | 0.32 | 0.00 |
| O27 | 6.42 | −6.12 −1.29 −1.45 | 0.43 | 0.04 |
| O38 | 6.74 | 2.85 6.04 0.92 | 0.36 | 0.01 |

These pairs are much closer than any of their kind in the perfect crystal: O–O at 1.49 Å.

VASP's levels round the last filled one were these, in eV.

```
 spin component 1
 k-point     1 :       0.2300   -0.2300    0.3330
  band No.  band energies     occupation
    348      -0.7934      1.00000
    349      -0.7603      1.00000
    350      -0.6953      1.00000
    351       1.0912      1.00000
    352       1.2237      1.00000
    353       2.3744      1.00000
    354       3.6317      0.00000
    355       3.7512      0.00000
    356       3.9186      0.00000
    357       4.0326      0.00000
    358       4.0967      0.00000
    359       4.1330      0.00000
 spin component 2
 k-point     1 :       0.2300   -0.2300    0.3330
  band No.  band energies     occupation
    347      -0.8258      1.00000
    348      -0.7848      1.00000
    349      -0.7344      1.00000
    350      -0.6885      1.00000
    351       1.1629      1.00000
    352       1.2469      1.00000
    353       3.4227      0.00000
    354       3.6612      0.00000
    355       3.7685      0.00000
    356       3.9476      0.00000
    357       4.0470      0.00000
    358       4.1104      0.00000
```

The mean potential at the atoms differs from the perfect cell's so that +0.111 eV is added to each, and the perfect cell's highest filled level, −0.549 eV, is taken away. The shares are from VASP's projections on the atoms.

| Spin | Band | Level (eV) | Filling | Atoms spanned | Largest shares |
|---|---|---|---|---|---|
| up | 351 | 1.75 | 1.00 | 2.7 | O13 48%, O14 37%, K69 5% |
| up | 352 | 1.88 | 1.00 | 2.5 | O13 50%, O14 39% |
| up | 353 | 3.03 | 1.00 | 4.3 | Pb104 46%, O27 7%, O13 7% |
| up | 354 | 4.29 | 0.00 | 10.9 | Se89 16%, O9 14%, O3 13% |
| down | 351 | 1.82 | 1.00 | 2.5 | O13 51%, O14 37%, K69 6% |
| down | 352 | 1.91 | 1.00 | 2.4 | O13 50%, O14 39%, K63 3% |
| down | 353 | 4.08 | 0.00 | 8.7 | Pb104 31%, Se97 9%, O27 6% |
| down | 354 | 4.32 | 0.00 | 13.5 | Se89 14%, O9 12%, O3 12% |

But the nominal charges don't describe this state. The highest filled orbital is led by Pb104, where an electron's potential energy has changed by +0.5 eV, so that ion has been reduced.

E_defect − E_perfect = −1091.8139 − (−1104.6211) = 12.807 eV.

With the second sampling of k the same atoms gave this.

```
   1 F= -.10918129E+04 E0= -.10918129E+04  d E =-.293762E-16  mag=     1.0000
```

There the difference is −1091.8129 − (−1104.6315) = 12.819 eV. The error bar is √(0.011² + 0.010²), which is rounded to 0.02 eV.

Against the pure elements, with E_F = 0, E_f = 12.807 − (−5.710) + (−14.159) = 4.36 ± 0.02 eV. It becomes 4.36 − (−2.90) + (−0.34) = 6.92 eV when F-rich and 4.36 − (−2.45) + (−0.25) = 6.56 eV when F-poor.

##### Charge −1

VASP printed this energy after each step of the relaxation, in eV, and then these last iterations.

```
   1 F= -.10793001E+04 E0= -.10793001E+04  d E =-.946984E-13  mag=     2.0000
   1 F= -.10871777E+04 E0= -.10871762E+04  d E =-.108718E+04  mag=     2.0000
   2 F= -.10887586E+04 E0= -.10887586E+04  d E =-.108876E+04  mag=     2.0000
   3 F= -.10897611E+04 E0= -.10897611E+04  d E =-.108976E+04  mag=     2.0000
   4 F= -.10901628E+04 E0= -.10901628E+04  d E =-.109016E+04  mag=     2.0000
   5 F= -.10901111E+04 E0= -.10901111E+04  d E =-.109011E+04  mag=     2.0000
   6 F= -.10904669E+04 E0= -.10904669E+04  d E =-.109047E+04  mag=     2.0000
   7 F= -.10903149E+04 E0= -.10903149E+04  d E =-.109031E+04  mag=     2.0000
   8 F= -.10906128E+04 E0= -.10906128E+04  d E =-.109061E+04  mag=     2.0000
   9 F= -.10905563E+04 E0= -.10905563E+04  d E =-.109056E+04  mag=     2.0000
  10 F= -.10906722E+04 E0= -.10906722E+04  d E =-.109067E+04  mag=     2.0000
  11 F= -.10907052E+04 E0= -.10907052E+04  d E =-.109071E+04  mag=     2.0000
  12 F= -.10907138E+04 E0= -.10907138E+04  d E =-.109071E+04  mag=     2.0000
  13 F= -.10907249E+04 E0= -.10907249E+04  d E =-.109072E+04  mag=     2.0000
  14 F= -.10907385E+04 E0= -.10907385E+04  d E =-.109074E+04  mag=     2.0000
  15 F= -.10907542E+04 E0= -.10907542E+04  d E =-.109075E+04  mag=     2.0000
  16 F= -.10907575E+04 E0= -.10907575E+04  d E =-.109076E+04  mag=     2.0000
  17 F= -.10907822E+04 E0= -.10907822E+04  d E =-.109078E+04  mag=     2.0000
  18 F= -.10907854E+04 E0= -.10907854E+04  d E =-.109079E+04  mag=     2.0000
  19 F= -.10908118E+04 E0= -.10908118E+04  d E =-.109081E+04  mag=     2.0000
  20 F= -.10908225E+04 E0= -.10908225E+04  d E =-.109082E+04  mag=     2.0000
  21 F= -.10908453E+04 E0= -.10908453E+04  d E =-.109085E+04  mag=     2.0000
  22 F= -.10908493E+04 E0= -.10908493E+04  d E =-.109085E+04  mag=     2.0000
  23 F= -.10908752E+04 E0= -.10908752E+04  d E =-.109088E+04  mag=     2.0000
  24 F= -.10908847E+04 E0= -.10908847E+04  d E =-.109088E+04  mag=     2.0000
  25 F= -.10909000E+04 E0= -.10909000E+04  d E =-.109090E+04  mag=     2.0000
  26 F= -.10908964E+04 E0= -.10908964E+04  d E =-.109090E+04  mag=     2.0000
  27 F= -.10909165E+04 E0= -.10909165E+04  d E =-.109092E+04  mag=     2.0000
  28 F= -.10909021E+04 E0= -.10909021E+04  d E =-.109090E+04  mag=     2.0000
  29 F= -.10909258E+04 E0= -.10909258E+04  d E =-.109093E+04  mag=     2.0000
  30 F= -.10909023E+04 E0= -.10909023E+04  d E =-.109090E+04  mag=     2.0000
  31 F= -.10909410E+04 E0= -.10909410E+04  d E =-.109094E+04  mag=     2.0000
  32 F= -.10909554E+04 E0= -.10909554E+04  d E =-.109096E+04  mag=     2.0000
  33 F= -.10909544E+04 E0= -.10909544E+04  d E =-.109095E+04  mag=     2.0000
  34 F= -.10909633E+04 E0= -.10909633E+04  d E =-.109096E+04  mag=     2.0000
  35 F= -.10909406E+04 E0= -.10909406E+04  d E =-.109094E+04  mag=     2.0000
  36 F= -.10909860E+04 E0= -.10909860E+04  d E =-.109099E+04  mag=     2.0000
  37 F= -.10910172E+04 E0= -.10910172E+04  d E =-.109102E+04  mag=     2.0000
  38 F= -.10910350E+04 E0= -.10910350E+04  d E =-.109104E+04  mag=     2.0000
  39 F= -.10910744E+04 E0= -.10910744E+04  d E =-.109107E+04  mag=     2.0000
  40 F= -.10911157E+04 E0= -.10911157E+04  d E =-.109112E+04  mag=     2.0000
  41 F= -.10911337E+04 E0= -.10911337E+04  d E =-.109113E+04  mag=     2.0000
  42 F= -.10911355E+04 E0= -.10911355E+04  d E =-.109114E+04  mag=     2.0000
  43 F= -.10911271E+04 E0= -.10911271E+04  d E =-.109113E+04  mag=     2.0000
  44 F= -.10911416E+04 E0= -.10911416E+04  d E =-.109114E+04  mag=     2.0000
  45 F= -.10911173E+04 E0= -.10911173E+04  d E =-.109112E+04  mag=     2.0000
  46 F= -.10911845E+04 E0= -.10911845E+04  d E =-.109118E+04  mag=     2.0000
  47 F= -.10912106E+04 E0= -.10912106E+04  d E =-.109121E+04  mag=     2.0000
  48 F= -.10912143E+04 E0= -.10912143E+04  d E =-.109121E+04  mag=     2.0000
  49 F= -.10912185E+04 E0= -.10912185E+04  d E =-.109122E+04  mag=     2.0000
  50 F= -.10912231E+04 E0= -.10912231E+04  d E =-.109122E+04  mag=     2.0000
  51 F= -.10912250E+04 E0= -.10912250E+04  d E =-.109123E+04  mag=     2.0000
  52 F= -.10912313E+04 E0= -.10912313E+04  d E =-.109123E+04  mag=     2.0000
  53 F= -.10912340E+04 E0= -.10912340E+04  d E =-.109123E+04  mag=     2.0000
  54 F= -.10912417E+04 E0= -.10912417E+04  d E =-.109124E+04  mag=     2.0000
  55 F= -.10912458E+04 E0= -.10912458E+04  d E =-.109125E+04  mag=     2.0000
  56 F= -.10912583E+04 E0= -.10912583E+04  d E =-.109126E+04  mag=     2.0000
  57 F= -.10912590E+04 E0= -.10912590E+04  d E =-.109126E+04  mag=     2.0000
   1 F= -.10912601E+04 E0= -.10912601E+04  d E =-.182388E-39  mag=     2.0000
   1 F= -.10912602E+04 E0= -.10912602E+04  d E =-.774774E-23  mag=     2.0000
   1 F= -.10911474E+04 E0= -.10911474E+04  d E =-.109115E+04  mag=     2.0000
   2 F= -.10912819E+04 E0= -.10912819E+04  d E =-.109128E+04  mag=     2.0000
   3 F= -.10912988E+04 E0= -.10912988E+04  d E =-.109130E+04  mag=     2.0000
   4 F= -.10912933E+04 E0= -.10912933E+04  d E =-.109129E+04  mag=     2.0000
   5 F= -.10913062E+04 E0= -.10913062E+04  d E =-.109131E+04  mag=     2.0000
   6 F= -.10912932E+04 E0= -.10912932E+04  d E =-.109129E+04  mag=     2.0000
   7 F= -.10913259E+04 E0= -.10913259E+04  d E =-.109133E+04  mag=     2.0000
   8 F= -.10913230E+04 E0= -.10913230E+04  d E =-.109132E+04  mag=     2.0000
   9 F= -.10913426E+04 E0= -.10913426E+04  d E =-.109134E+04  mag=     2.0000
  10 F= -.10913400E+04 E0= -.10913400E+04  d E =-.109134E+04  mag=     2.0000
  11 F= -.10913650E+04 E0= -.10913650E+04  d E =-.109137E+04  mag=     2.0000
  12 F= -.10913668E+04 E0= -.10913668E+04  d E =-.109137E+04  mag=     2.0000
  13 F= -.10913922E+04 E0= -.10913922E+04  d E =-.109139E+04  mag=     2.0000
  14 F= -.10913903E+04 E0= -.10913903E+04  d E =-.109139E+04  mag=     2.0000
  15 F= -.10914163E+04 E0= -.10914163E+04  d E =-.109142E+04  mag=     2.0000
  16 F= -.10914018E+04 E0= -.10914018E+04  d E =-.109140E+04  mag=     2.0000
  17 F= -.10914309E+04 E0= -.10914309E+04  d E =-.109143E+04  mag=     2.0000
  18 F= -.10913947E+04 E0= -.10913947E+04  d E =-.109139E+04  mag=     2.0000
  19 F= -.10914435E+04 E0= -.10914435E+04  d E =-.109144E+04  mag=     2.0000
  20 F= -.10914508E+04 E0= -.10914508E+04  d E =-.109145E+04  mag=     2.0000
  21 F= -.10914466E+04 E0= -.10914466E+04  d E =-.109145E+04  mag=     2.0000
  22 F= -.10914526E+04 E0= -.10914526E+04  d E =-.109145E+04  mag=     2.0000
  23 F= -.10914482E+04 E0= -.10914482E+04  d E =-.109145E+04  mag=     2.0000
  24 F= -.10914577E+04 E0= -.10914577E+04  d E =-.109146E+04  mag=     2.0000
  25 F= -.10914409E+04 E0= -.10914409E+04  d E =-.109144E+04  mag=     2.0000
  26 F= -.10914589E+04 E0= -.10914589E+04  d E =-.109146E+04  mag=     2.0000
  27 F= -.10914169E+04 E0= -.10914169E+04  d E =-.109142E+04  mag=     2.0000
  28 F= -.10914579E+04 E0= -.10914579E+04  d E =-.109146E+04  mag=     2.0000
  29 F= -.10914564E+04 E0= -.10914564E+04  d E =-.109146E+04  mag=     2.0000
  30 F= -.10914589E+04 E0= -.10914589E+04  d E =-.109146E+04  mag=     2.0000
  31 F= -.10914558E+04 E0= -.10914558E+04  d E =-.109146E+04  mag=     2.0000
   1 F= -.10914562E+04 E0= -.10914562E+04  d E =-.805524E-21  mag=     2.0000

       N       E                     dE             d eps       ncg     rms          rms(c)
DAV:   1    -0.109145620159E+04   -0.10915E+04   -0.17119E-05   784   0.602E-03    0.294E-03
DAV:   2    -0.109145620164E+04   -0.56410E-07   -0.43032E-06   784   0.447E-03    0.276E-03
DAV:   3    -0.109145620184E+04   -0.20048E-06   -0.14611E-06   784   0.308E-03
   1 F= -.10914562E+04 E0= -.10914562E+04  d E =-.805524E-21  mag=     2.0000

  free  energy   TOTEN  =     -1091.45620184 eV
  energy  without entropy=    -1091.45620184  energy(sigma->0) =    -1091.45620184
```

It has 2 holes more than the nominal charges would give. It started from the perfect crystal's positions, with the bonds round one or two ions bent to hold the extra charge, slightly shaken. In 92 steps F fell by 12.16 eV, E0 ended at −1091.4562 eV, and the largest force ended at 0.166 eV/Å. The cell's moment is 2.00 μB. The last 33 of those steps, a run of their own, and the second sampling of k took 199 min of wall time on 16 CPU cores.

Its atoms are O 1 to 48, F 49 to 56, K 57 to 81, Ca 82 to 85, Se 86 to 100 and Pb 101 to 104. These are the relaxed atoms nearest to the defect, and any others that moved far or hold much spin, with the moments that VASP found in their spheres.

| Atom | From the defect (Å) | Offset x, y, z (Å) | Moved (Å) | Moment (μB) |
|---|---|---|---|---|
| K69 (the defect's) | 0.00 | 0.00 0.00 0.00 | 0.84 | 0.01 |
| O13 | 2.50 | −1.54 −1.91 −0.49 | 0.52 | 0.01 |
| O14 | 2.58 | 1.73 −1.30 1.41 | 1.57 | 0.40 |
| O3 | 2.67 | 1.55 −0.98 −1.94 | 0.93 | 0.34 |
| O45 | 2.89 | −2.12 −0.10 1.97 | 0.21 | 0.00 |
| O22 | 2.97 | 1.38 2.62 0.29 | 0.32 | 0.00 |
| K77 | 3.10 | −1.64 2.45 0.96 | 0.30 | 0.00 |
| O30 | 3.29 | −1.04 2.51 −1.87 | 0.33 | 0.00 |
| K61 | 3.33 | 1.47 1.63 −2.51 | 0.24 | 0.00 |
| Se90 | 3.38 | 2.28 1.95 1.55 | 0.27 | 0.00 |
| Se93 | 3.49 | −2.17 1.36 −2.37 | 0.20 | 0.00 |
| O35 | 3.57 | −3.18 1.28 −0.98 | 0.21 | 0.00 |
| Pb104 | 3.60 | −3.44 −1.04 −0.15 | 0.39 | 0.00 |
| Pb102 | 3.62 | 3.48 −1.00 0.06 | 0.21 | 0.17 |
| K70 | 3.76 | 0.78 −3.54 −1.00 | 0.79 | 0.00 |
| K63 | 4.07 | −1.59 −3.20 1.96 | 0.43 | 0.00 |
| O32 | 4.53 | −3.47 −1.41 −2.55 | 0.42 | 0.00 |
| Se89 | 4.54 | 2.72 −1.60 −3.26 | 0.36 | 0.14 |
| K78 | 4.68 | 0.28 4.57 −0.96 | 0.43 | 0.00 |
| O8 | 4.90 | 3.83 −2.21 −2.12 | 0.53 | 0.07 |
| K65 | 5.07 | −2.73 −3.98 −1.54 | 0.54 | 0.00 |
| F52 | 5.08 | 3.67 −3.39 0.90 | 0.32 | 0.01 |
| O7 | 5.08 | 1.80 −2.96 −3.72 | 0.42 | 0.03 |
| O48 | 5.12 | 0.90 −4.80 1.53 | 0.59 | 0.00 |
| O9 | 6.23 | 3.84 −1.55 −4.66 | 0.29 | 0.29 |

VASP's levels round the last filled one were these, in eV.

```
 spin component 1
 k-point     1 :       0.2300   -0.2300    0.3330
  band No.  band energies     occupation
    349      -0.7115      1.00000
    350      -0.1595      1.00000
    351      -0.0308      1.00000
    352       0.1774      1.00000
    353       0.2319      1.00000
    354       0.3449      1.00000
    355       3.7034      0.00000
    356       3.8806      0.00000
    357       4.0181      0.00000
    358       4.0739      0.00000
    359       4.1550      0.00000
    360       4.2050      0.00000
 spin component 2
 k-point     1 :       0.2300   -0.2300    0.3330
  band No.  band energies     occupation
    347      -0.7662      1.00000
    348      -0.7234      1.00000
    349      -0.6557      1.00000
    350      -0.0290      1.00000
    351       0.1985      1.00000
    352       0.2549      1.00000
    353       0.8923      0.00000
    354       1.9330      0.00000
    355       3.7069      0.00000
    356       3.8869      0.00000
    357       4.0212      0.00000
    358       4.0799      0.00000
```

The mean potential at the atoms differs from the perfect cell's so that +0.076 eV is added to each, and the perfect cell's highest filled level, −0.549 eV, is taken away. The shares are from VASP's projections on the atoms.

| Spin | Band | Level (eV) | Filling | Atoms spanned | Largest shares |
|---|---|---|---|---|---|
| up | 350 | 0.46 | 1.00 | 9.5 | Pb102 23%, O14 16%, O11 9% |
| up | 351 | 0.59 | 1.00 | 2.3 | O13 65%, Pb104 7%, K69 4% |
| up | 352 | 0.80 | 1.00 | 3.4 | O13 52%, Pb104 13%, O27 4% |
| up | 353 | 0.86 | 1.00 | 2.3 | O13 65%, Pb104 6%, K69 5% |
| up | 354 | 0.97 | 1.00 | 5.7 | O3 26%, O9 24%, Se89 20% |
| up | 355 | 4.33 | 0.00 | 18.6 | Pb101 13%, Se92 11%, Pb103 9% |
| down | 350 | 0.60 | 1.00 | 2 | O13 69%, Pb104 11%, K69 4% |
| down | 351 | 0.82 | 1.00 | 2.3 | O13 64%, Pb104 13%, O35 4% |
| down | 352 | 0.88 | 1.00 | 2.2 | O13 67%, Pb104 9%, K69 6% |
| down | 353 | 1.52 | 0.00 | 4.7 | O14 36%, Pb102 26%, O11 7% |
| down | 354 | 2.56 | 0.00 | 4.2 | O3 32%, O9 29%, Se89 22% |

VASP's potentials at the atoms were these, in eV.

```
       1 -77.9828       2 -78.1201       3 -77.2398       4 -77.9241       5 -77.8960
       6 -77.7305       7 -77.8876       8 -77.9540       9 -77.3471      10 -78.2045
      11 -78.0913      12 -78.0974      13 -75.3804      14 -76.8510      15 -78.2945
      16 -78.0487      17 -77.9332      18 -78.2843      19 -77.8491      20 -77.6692
      21 -77.8764      22 -77.8741      23 -77.9987      24 -78.0376      25 -78.0223
      26 -78.1497      27 -77.7516      28 -77.9131      29 -77.8590      30 -77.6700
      31 -77.9008      32 -77.8389      33 -77.6506      34 -78.1713      35 -77.8760
      36 -78.0630      37 -77.9876      38 -77.9824      39 -78.3192      40 -78.0947
      41 -77.9426      42 -78.2710      43 -77.9883      44 -77.7861      45 -77.9382
      46 -77.7391      47 -78.0191      48 -77.9307      49 -82.0939      50 -82.3416
      51 -82.5079      52 -82.5414      53 -82.3227      54 -82.2086      55 -82.5852
      56 -82.2001      57 -15.7773      58 -15.3592      59 -15.7424      60 -15.1462
      61 -15.1986      62 -15.5828      63 -15.4869      64 -15.5206      65 -14.7064
      66 -15.0602      67 -15.4029      68 -15.5228      69 -15.2472      70 -15.4693
      71 -15.1077      72 -15.6514      73 -15.1852      74 -15.2790      75 -15.7025
      76 -15.5038      77 -15.4611      78 -14.9475      79 -15.1286      80 -15.3463
      81 -15.7033      82 -50.7555      83 -50.5865      84 -50.6440      85 -50.8975
      86 -64.2455      87 -64.4927      88 -64.4542      89 -64.4762      90 -64.2920
      91 -64.1718      92 -64.4587      93 -64.1371      94 -64.5246      95 -64.4217
      96 -64.2049      97 -64.3296      98 -64.2601      99 -64.3392     100 -64.4830
     101-102.2356     102-102.0466     103-102.3674     104-101.2183
```

O13, 2.5 Å away, lies 2.6 V from the far atoms' median. So the alignment leaves out K65.

The point-charge model gives +0.127 eV for the images. Beyond 4.92 Å the 76 remaining far atoms' potentials differ from the model's by +0.114 V, with a scatter of 0.125 V. So E_corr = 0.127 − (−1)(0.114) = +0.241 eV.

E_defect − E_perfect = −1091.4562 − (−1104.6211) = 13.165 eV.

With the second sampling of k the same atoms gave this.

```
   1 F= -.10914450E+04 E0= -.10914450E+04  d E =-.129919E-15  mag=     2.0000
```

There the difference is −1091.4450 − (−1104.6315) = 13.186 eV. The error bar is √(0.022² + 0.125² + 0.009²), which is rounded to 0.13 eV.

Against the pure elements, with E_F = 0, E_f = 13.165 + (0.241) − (−5.710) + (−14.159) + (−1)(−1.049) = 6.01 ± 0.13 eV. It becomes 6.01 − (−2.90) + (−0.34) = 8.57 eV when F-rich and 6.01 − (−2.45) + (−0.25) = 8.21 eV when F-poor.

##### Charge −2

VASP printed this energy after each step of the relaxation, in eV, and then these last iterations.

```
   1 F= -.10749014E+04 E0= -.10749013E+04  d E =-.248558E-03  mag=     1.0000
   1 F= -.10855731E+04 E0= -.10855715E+04  d E =-.108557E+04  mag=     1.0000
   2 F= -.10870845E+04 E0= -.10870845E+04  d E =-.108708E+04  mag=     1.0000
   3 F= -.10879877E+04 E0= -.10879877E+04  d E =-.108799E+04  mag=     1.0000
   4 F= -.10885840E+04 E0= -.10885840E+04  d E =-.108858E+04  mag=     1.0000
   5 F= -.10888055E+04 E0= -.10888055E+04  d E =-.108881E+04  mag=     1.0000
   6 F= -.10890020E+04 E0= -.10890020E+04  d E =-.108900E+04  mag=     1.0000
   7 F= -.10887509E+04 E0= -.10887509E+04  d E =-.108875E+04  mag=     1.0000
   8 F= -.10893246E+04 E0= -.10893246E+04  d E =-.108932E+04  mag=     1.0000
   9 F= -.10893592E+04 E0= -.10893592E+04  d E =-.108936E+04  mag=     1.0000
  10 F= -.10895022E+04 E0= -.10895022E+04  d E =-.108950E+04  mag=     1.0000
  11 F= -.10894711E+04 E0= -.10894711E+04  d E =-.108947E+04  mag=     1.0000
  12 F= -.10896562E+04 E0= -.10896562E+04  d E =-.108966E+04  mag=     1.0000
  13 F= -.10895969E+04 E0= -.10895969E+04  d E =-.108960E+04  mag=     1.0000
  14 F= -.10897294E+04 E0= -.10897294E+04  d E =-.108973E+04  mag=     1.0000
  15 F= -.10897698E+04 E0= -.10897698E+04  d E =-.108977E+04  mag=     1.0000
  16 F= -.10897876E+04 E0= -.10897876E+04  d E =-.108979E+04  mag=     1.0000
  17 F= -.10898155E+04 E0= -.10898155E+04  d E =-.108982E+04  mag=     1.0000
  18 F= -.10898195E+04 E0= -.10898195E+04  d E =-.108982E+04  mag=     1.0000
  19 F= -.10898697E+04 E0= -.10898697E+04  d E =-.108987E+04  mag=     1.0000
  20 F= -.10898723E+04 E0= -.10898723E+04  d E =-.108987E+04  mag=     1.0000
  21 F= -.10899216E+04 E0= -.10899216E+04  d E =-.108992E+04  mag=     1.0000
  22 F= -.10899108E+04 E0= -.10899108E+04  d E =-.108991E+04  mag=     1.0000
  23 F= -.10899765E+04 E0= -.10899765E+04  d E =-.108998E+04  mag=     1.0000
  24 F= -.10899851E+04 E0= -.10899851E+04  d E =-.108999E+04  mag=     1.0000
  25 F= -.10900232E+04 E0= -.10900232E+04  d E =-.109002E+04  mag=     1.0000
  26 F= -.10900143E+04 E0= -.10900143E+04  d E =-.109001E+04  mag=     1.0000
  27 F= -.10900593E+04 E0= -.10900593E+04  d E =-.109006E+04  mag=     1.0000
  28 F= -.10900547E+04 E0= -.10900547E+04  d E =-.109005E+04  mag=     1.0000
  29 F= -.10900998E+04 E0= -.10900998E+04  d E =-.109010E+04  mag=     1.0000
  30 F= -.10900653E+04 E0= -.10900653E+04  d E =-.109007E+04  mag=     1.0000
  31 F= -.10901215E+04 E0= -.10901215E+04  d E =-.109012E+04  mag=     1.0000
  32 F= -.10901450E+04 E0= -.10901450E+04  d E =-.109014E+04  mag=     1.0000
  33 F= -.10901400E+04 E0= -.10901400E+04  d E =-.109014E+04  mag=     1.0000
  34 F= -.10901584E+04 E0= -.10901584E+04  d E =-.109016E+04  mag=     1.0000
   1 F= -.10901591E+04 E0= -.10901591E+04  d E =-.397269E-56  mag=     1.0000
   1 F= -.10901592E+04 E0= -.10901592E+04  d E =-.694514E-15  mag=     1.0000
   1 F= -.10901150E+04 E0= -.10901150E+04  d E =-.109012E+04  mag=     1.0000
   2 F= -.10901704E+04 E0= -.10901704E+04  d E =-.109017E+04  mag=     1.0000
   3 F= -.10901775E+04 E0= -.10901775E+04  d E =-.109018E+04  mag=     1.0000
   4 F= -.10901848E+04 E0= -.10901848E+04  d E =-.109018E+04  mag=     1.0000
   5 F= -.10901842E+04 E0= -.10901842E+04  d E =-.109018E+04  mag=     1.0000
   6 F= -.10901921E+04 E0= -.10901921E+04  d E =-.109019E+04  mag=     1.0000
   7 F= -.10901972E+04 E0= -.10901972E+04  d E =-.109020E+04  mag=     1.0000
   8 F= -.10902066E+04 E0= -.10902066E+04  d E =-.109021E+04  mag=     1.0000
   9 F= -.10902072E+04 E0= -.10902072E+04  d E =-.109021E+04  mag=     1.0000
  10 F= -.10902139E+04 E0= -.10902139E+04  d E =-.109021E+04  mag=     1.0000
  11 F= -.10902179E+04 E0= -.10902179E+04  d E =-.109022E+04  mag=     1.0000
  12 F= -.10902239E+04 E0= -.10902239E+04  d E =-.109022E+04  mag=     1.0000
  13 F= -.10902248E+04 E0= -.10902248E+04  d E =-.109022E+04  mag=     1.0000
  14 F= -.10902233E+04 E0= -.10902233E+04  d E =-.109022E+04  mag=     1.0000
  15 F= -.10902312E+04 E0= -.10902312E+04  d E =-.109023E+04  mag=     1.0000
  16 F= -.10902296E+04 E0= -.10902296E+04  d E =-.109023E+04  mag=     1.0000
  17 F= -.10902382E+04 E0= -.10902382E+04  d E =-.109024E+04  mag=     1.0000
  18 F= -.10902276E+04 E0= -.10902276E+04  d E =-.109023E+04  mag=     1.0000
  19 F= -.10902452E+04 E0= -.10902452E+04  d E =-.109025E+04  mag=     1.0000
  20 F= -.10902379E+04 E0= -.10902379E+04  d E =-.109024E+04  mag=     1.0000
  21 F= -.10902514E+04 E0= -.10902514E+04  d E =-.109025E+04  mag=     1.0000
  22 F= -.10902214E+04 E0= -.10902214E+04  d E =-.109022E+04  mag=     1.0000
  23 F= -.10902560E+04 E0= -.10902560E+04  d E =-.109026E+04  mag=     1.0000
  24 F= -.10902606E+04 E0= -.10902606E+04  d E =-.109026E+04  mag=     1.0000
  25 F= -.10902605E+04 E0= -.10902605E+04  d E =-.109026E+04  mag=     1.0000
  26 F= -.10902536E+04 E0= -.10902536E+04  d E =-.109025E+04  mag=     1.0000
  27 F= -.10902678E+04 E0= -.10902678E+04  d E =-.109027E+04  mag=     1.0000
  28 F= -.10902058E+04 E0= -.10902058E+04  d E =-.109021E+04  mag=     1.0000
  29 F= -.10902754E+04 E0= -.10902754E+04  d E =-.109028E+04  mag=     1.0000
  30 F= -.10902869E+04 E0= -.10902869E+04  d E =-.109029E+04  mag=     1.0000
  31 F= -.10902940E+04 E0= -.10902940E+04  d E =-.109029E+04  mag=     1.0000
  32 F= -.10902837E+04 E0= -.10902837E+04  d E =-.109028E+04  mag=     1.0000
  33 F= -.10903152E+04 E0= -.10903152E+04  d E =-.109032E+04  mag=     1.0000
  34 F= -.10903167E+04 E0= -.10903167E+04  d E =-.109032E+04  mag=     1.0000
  35 F= -.10903618E+04 E0= -.10903618E+04  d E =-.109036E+04  mag=     1.0000
  36 F= -.10903641E+04 E0= -.10903641E+04  d E =-.109036E+04  mag=     1.0000
  37 F= -.10904192E+04 E0= -.10904192E+04  d E =-.109042E+04  mag=     1.0000
  38 F= -.10904147E+04 E0= -.10904147E+04  d E =-.109041E+04  mag=     1.0000
  39 F= -.10904779E+04 E0= -.10904779E+04  d E =-.109048E+04  mag=     1.0000
  40 F= -.10904906E+04 E0= -.10904906E+04  d E =-.109049E+04  mag=     1.0000
  41 F= -.10905606E+04 E0= -.10905606E+04  d E =-.109056E+04  mag=     1.0000
  42 F= -.10905590E+04 E0= -.10905590E+04  d E =-.109056E+04  mag=     1.0000
  43 F= -.10906211E+04 E0= -.10906211E+04  d E =-.109062E+04  mag=     1.0000
  44 F= -.10905667E+04 E0= -.10905667E+04  d E =-.109057E+04  mag=     1.0000
  45 F= -.10906478E+04 E0= -.10906478E+04  d E =-.109065E+04  mag=     1.0000
  46 F= -.10906750E+04 E0= -.10906750E+04  d E =-.109068E+04  mag=     1.0000
  47 F= -.10906309E+04 E0= -.10906309E+04  d E =-.109063E+04  mag=     1.0000
  48 F= -.10906890E+04 E0= -.10906890E+04  d E =-.109069E+04  mag=     1.0000
  49 F= -.10906993E+04 E0= -.10906993E+04  d E =-.109070E+04  mag=     1.0000
  50 F= -.10907028E+04 E0= -.10907028E+04  d E =-.109070E+04  mag=     1.0000
  51 F= -.10907111E+04 E0= -.10907111E+04  d E =-.109071E+04  mag=     1.0000
  52 F= -.10907171E+04 E0= -.10907171E+04  d E =-.109072E+04  mag=     1.0000
  53 F= -.10907283E+04 E0= -.10907283E+04  d E =-.109073E+04  mag=     1.0000
  54 F= -.10907305E+04 E0= -.10907305E+04  d E =-.109073E+04  mag=     1.0000
  55 F= -.10907404E+04 E0= -.10907404E+04  d E =-.109074E+04  mag=     1.0000
  56 F= -.10907401E+04 E0= -.10907401E+04  d E =-.109074E+04  mag=     1.0000
  57 F= -.10907553E+04 E0= -.10907553E+04  d E =-.109076E+04  mag=     1.0000
  58 F= -.10907484E+04 E0= -.10907484E+04  d E =-.109075E+04  mag=     1.0000
  59 F= -.10907697E+04 E0= -.10907697E+04  d E =-.109077E+04  mag=     1.0000
   1 F= -.10907701E+04 E0= -.10907701E+04  d E =-.273450E-58  mag=     1.0000

       N       E                     dE             d eps       ncg     rms          rms(c)
DAV:   1    -0.109077006650E+04   -0.10908E+04   -0.15014E-05   816   0.594E-03    0.565E-03
DAV:   2    -0.109077006692E+04   -0.41717E-06   -0.40048E-06   784   0.581E-03    0.565E-03
DAV:   3    -0.109077006711E+04   -0.19198E-06   -0.17931E-06   784   0.326E-03
   1 F= -.10907701E+04 E0= -.10907701E+04  d E =-.273450E-58  mag=     1.0000

  free  energy   TOTEN  =     -1090.77006711 eV
  energy  without entropy=    -1090.77006711  energy(sigma->0) =    -1090.77006711
```

It has 1 hole more than the nominal charges would give. It started from the perfect crystal's positions, with the bonds round one or two ions bent to hold the extra charge, slightly shaken. In 97 steps F fell by 15.87 eV, E0 ended at −1090.7701 eV, and the largest force ended at 0.231 eV/Å. The relaxation hadn't ended, with about 0.11 eV still to gain, so the energy is an upper bound. The cell's moment is 1.00 μB. The last 61 of those steps, a run of their own, and the second sampling of k took 188 min of wall time on 16 CPU cores.

Its atoms are O 1 to 48, F 49 to 56, K 57 to 81, Ca 82 to 85, Se 86 to 100 and Pb 101 to 104. These are the relaxed atoms nearest to the defect, and any others that moved far or hold much spin, with the moments that VASP found in their spheres.

| Atom | From the defect (Å) | Offset x, y, z (Å) | Moved (Å) | Moment (μB) |
|---|---|---|---|---|
| K69 (the defect's) | 0.00 | 0.00 0.00 0.00 | 0.88 | 0.00 |
| O13 | 2.51 | −1.45 −1.95 −0.66 | 0.54 | 0.02 |
| O3 | 2.56 | 1.62 −0.96 −1.74 | 0.53 | 0.22 |
| O14 | 2.59 | 1.86 −1.19 1.36 | 1.68 | 0.24 |
| O45 | 2.72 | −2.06 −0.06 1.77 | 0.21 | 0.00 |
| K77 | 3.03 | −1.58 2.48 0.74 | 0.40 | 0.00 |
| O22 | 3.13 | 1.48 2.76 0.10 | 0.22 | 0.00 |
| Se90 | 3.36 | 2.38 1.98 1.30 | 0.22 | 0.00 |
| Pb102 | 3.39 | 3.23 −0.98 −0.36 | 0.52 | 0.20 |
| O30 | 3.40 | −0.90 2.48 −2.15 | 0.30 | 0.00 |
| O35 | 3.50 | −3.03 1.25 −1.22 | 0.21 | 0.00 |
| K61 | 3.53 | 1.63 1.53 −2.73 | 0.20 | 0.00 |
| Pb104 | 3.54 | −3.35 −1.08 −0.38 | 0.33 | 0.00 |
| O17 | 3.55 | 1.27 2.07 2.60 | 0.19 | 0.00 |
| K70 | 3.95 | 1.00 −3.61 −1.24 | 0.72 | 0.00 |
| K63 | 3.95 | −1.46 −3.23 1.73 | 0.39 | 0.00 |
| Ca83 | 4.53 | 2.31 −3.12 2.34 | 0.30 | 0.00 |
| O32 | 4.54 | −3.27 −1.48 −2.79 | 0.38 | 0.00 |
| O40 | 5.02 | −1.54 3.55 3.21 | 0.69 | 0.00 |
| K65 | 5.10 | −2.56 −4.04 −1.78 | 0.53 | 0.00 |
| O48 | 5.13 | 1.00 −4.84 1.36 | 0.57 | 0.00 |
| O28 | 5.25 | −3.03 2.11 −3.74 | 0.32 | 0.00 |
| O8 | 5.28 | 4.04 −2.19 −2.60 | 0.47 | 0.02 |
| O7 | 5.45 | 2.01 −2.91 −4.15 | 0.52 | 0.00 |

VASP's levels round the last filled one were these, in eV.

```
 spin component 1
 k-point     1 :       0.2300   -0.2300    0.3330
  band No.  band energies     occupation
    349      -0.4053      1.00000
    350      -0.0513      1.00000
    351      -0.0325      1.00000
    352       0.1554      1.00000
    353       0.1998      1.00000
    354       0.3310      1.00000
    355       3.6754      0.00000
    356       3.9088      0.00000
    357       3.9600      0.00000
    358       4.0354      0.00000
    359       4.1236      0.00000
    360       4.1636      0.00000
 spin component 2
 k-point     1 :       0.2300   -0.2300    0.3330
  band No.  band energies     occupation
    348      -0.4411      1.00000
    349      -0.2214      1.00000
    350      -0.0286      1.00000
    351       0.1163      1.00000
    352       0.2149      1.00000
    353       0.3032      1.00000
    354       1.1372      0.00000
    355       3.6766      0.00000
    356       3.9104      0.00000
    357       3.9606      0.00000
    358       4.0379      0.00000
    359       4.1255      0.00000
```

The mean potential at the atoms differs from the perfect cell's so that +0.056 eV is added to each, and the perfect cell's highest filled level, −0.549 eV, is taken away. The shares are from VASP's projections on the atoms.

| Spin | Band | Level (eV) | Filling | Atoms spanned | Largest shares |
|---|---|---|---|---|---|
| up | 349 | 0.20 | 1.00 | 3 | O3 55%, O14 16%, O8 7% |
| up | 350 | 0.55 | 1.00 | 2.7 | O13 60%, Pb104 12%, O3 4% |
| up | 351 | 0.57 | 1.00 | 6.4 | O3 31%, O13 19%, O14 12% |
| up | 352 | 0.76 | 1.00 | 7.1 | O3 26%, O13 22%, Pb102 11% |
| up | 353 | 0.81 | 1.00 | 1.8 | O13 74%, K69 4%, K65 4% |
| up | 354 | 0.94 | 1.00 | 8 | O13 25%, Pb102 15%, O3 12% |
| up | 355 | 4.28 | 0.00 | 18.7 | Pb101 13%, Se92 11%, Pb103 9% |
| down | 348 | 0.16 | 1.00 | 4.8 | O3 37%, O14 24%, O11 6% |
| down | 349 | 0.38 | 1.00 | 3 | O3 53%, O14 19%, O8 10% |
| down | 350 | 0.58 | 1.00 | 2.2 | O13 67%, Pb104 11%, K69 3% |
| down | 351 | 0.72 | 1.00 | 6 | O3 30%, O13 24%, O14 9% |
| down | 352 | 0.82 | 1.00 | 1.8 | O13 74%, K69 4%, K65 4% |
| down | 353 | 0.91 | 1.00 | 4.7 | O13 35%, O3 27%, Pb104 10% |
| down | 354 | 1.74 | 0.00 | 5.2 | Pb102 29%, O14 23%, O3 22% |
| down | 355 | 4.28 | 0.00 | 18.6 | Pb101 13%, Se92 11%, Pb103 9% |

VASP's potentials at the atoms were these, in eV.

```
       1 -78.0297       2 -78.1731       3 -76.0615       4 -77.8472       5 -77.9472
       6 -77.6788       7 -77.6662       8 -77.5599       9 -77.3071      10 -78.2178
      11 -77.8898      12 -78.1627      13 -75.3947      14 -76.2534      15 -78.2906
      16 -78.0917      17 -78.0262      18 -78.3151      19 -77.6855      20 -77.4168
      21 -77.4646      22 -77.8847      23 -78.0063      24 -78.0489      25 -77.9942
      26 -78.1414      27 -77.5312      28 -78.0009      29 -77.9629      30 -77.7524
      31 -77.9506      32 -77.9122      33 -77.7498      34 -78.2606      35 -77.9997
      36 -78.1791      37 -77.5100      38 -77.7649      39 -78.3013      40 -78.2037
      41 -77.9787      42 -78.3564      43 -78.0845      44 -77.8724      45 -78.0370
      46 -77.8236      47 -78.1269      48 -77.9878      49 -82.2651      50 -82.3978
      51 -82.5755      52 -82.5414      53 -82.3088      54 -82.2652      55 -82.6120
      56 -82.2051      57 -15.6625      58 -15.2609      59 -15.7256      60 -15.2592
      61 -15.1584      62 -15.6970      63 -15.5545      64 -15.4099      65 -14.7947
      66 -15.0785      67 -15.4843      68 -15.4562      69 -14.9349      70 -15.5703
      71 -15.1522      72 -15.8140      73 -15.1335      74 -15.3533      75 -15.7527
      76 -15.6115      77 -15.6033      78 -14.8590      79 -15.2234      80 -15.4412
      81 -15.6328      82 -50.7843      83 -50.5130      84 -50.7512      85 -50.9123
      86 -64.1810      87 -64.5431      88 -64.5184      89 -63.9488      90 -64.3352
      91 -63.9501      92 -64.4957      93 -64.2231      94 -64.5081      95 -64.5284
      96 -64.2713      97 -64.0528      98 -64.3354      99 -64.4560     100 -64.5890
     101-102.3196     102-101.5352     103-102.4295     104-101.3142
```

O13, 2.5 Å away, lies 2.4 V from the far atoms' median. So the alignment leaves out K65. O3, 2.6 Å away, lies 1.6 V from the far atoms' median. So the alignment leaves out Se89.

The point-charge model gives +0.508 eV for the images. Beyond 4.92 Å the 75 remaining far atoms' potentials differ from the model's by +0.066 V, with a scatter of 0.207 V. So E_corr = 0.508 − (−2)(0.066) = +0.641 eV.

E_defect − E_perfect = −1090.7701 − (−1104.6211) = 13.851 eV.

With the second sampling of k the same atoms gave this.

```
   1 F= -.10907530E+04 E0= -.10907530E+04  d E =-.458301E-17  mag=     1.0000
```

There the difference is −1090.7530 − (−1104.6315) = 13.879 eV. The error bar is √(0.027² + 0.414² + 0.107²), which is rounded to 0.43 eV.

Against the pure elements, with E_F = 0, E_f = 13.851 + (0.641) − (−5.710) + (−14.159) + (−2)(−1.049) = 8.14 ± 0.43 eV. It becomes 8.14 − (−2.90) + (−0.34) = 10.71 eV when F-rich and 8.14 − (−2.45) + (−0.25) = 10.34 eV when F-poor.

##### Charge −3

VASP printed this energy after each step of the relaxation, in eV, and then these last iterations.

```
   1 F= -.10697322E+04 E0= -.10697260E+04  d E =-.123684E-01
   1 F= -.10828596E+04 E0= -.10828596E+04  d E =-.108286E+04
   2 F= -.10853423E+04 E0= -.10853423E+04  d E =-.108534E+04
   3 F= -.10864800E+04 E0= -.10864800E+04  d E =-.108648E+04
   4 F= -.10869490E+04 E0= -.10869490E+04  d E =-.108695E+04
   5 F= -.10867437E+04 E0= -.10867437E+04  d E =-.108674E+04
   6 F= -.10874343E+04 E0= -.10874343E+04  d E =-.108743E+04
   7 F= -.10881738E+04 E0= -.10881738E+04  d E =-.108817E+04
   8 F= -.10885473E+04 E0= -.10885473E+04  d E =-.108855E+04
   9 F= -.10885524E+04 E0= -.10885524E+04  d E =-.108855E+04
  10 F= -.10885852E+04 E0= -.10885852E+04  d E =-.108859E+04
  11 F= -.10885147E+04 E0= -.10885147E+04  d E =-.108851E+04
  12 F= -.10888711E+04 E0= -.10888711E+04  d E =-.108887E+04
  13 F= -.10889607E+04 E0= -.10889607E+04  d E =-.108896E+04
  14 F= -.10890236E+04 E0= -.10890236E+04  d E =-.108902E+04
  15 F= -.10890582E+04 E0= -.10890582E+04  d E =-.108906E+04
  16 F= -.10891543E+04 E0= -.10891543E+04  d E =-.108915E+04
  17 F= -.10891808E+04 E0= -.10891808E+04  d E =-.108918E+04
  18 F= -.10892592E+04 E0= -.10892592E+04  d E =-.108926E+04
  19 F= -.10892949E+04 E0= -.10892949E+04  d E =-.108929E+04
  20 F= -.10893938E+04 E0= -.10893938E+04  d E =-.108939E+04
  21 F= -.10893541E+04 E0= -.10893541E+04  d E =-.108935E+04
  22 F= -.10894694E+04 E0= -.10894694E+04  d E =-.108947E+04
  23 F= -.10895452E+04 E0= -.10895452E+04  d E =-.108955E+04
  24 F= -.10894947E+04 E0= -.10894947E+04  d E =-.108949E+04
  25 F= -.10895912E+04 E0= -.10895912E+04  d E =-.108959E+04
  26 F= -.10896367E+04 E0= -.10896367E+04  d E =-.108964E+04
  27 F= -.10896317E+04 E0= -.10896317E+04  d E =-.108963E+04
  28 F= -.10896642E+04 E0= -.10896642E+04  d E =-.108966E+04
  29 F= -.10896588E+04 E0= -.10896588E+04  d E =-.108966E+04
  30 F= -.10896981E+04 E0= -.10896981E+04  d E =-.108970E+04
  31 F= -.10896644E+04 E0= -.10896644E+04  d E =-.108966E+04
  32 F= -.10897360E+04 E0= -.10897360E+04  d E =-.108974E+04
  33 F= -.10897730E+04 E0= -.10897730E+04  d E =-.108977E+04
  34 F= -.10897546E+04 E0= -.10897546E+04  d E =-.108975E+04
  35 F= -.10897920E+04 E0= -.10897920E+04  d E =-.108979E+04
  36 F= -.10897451E+04 E0= -.10897451E+04  d E =-.108975E+04
  37 F= -.10898112E+04 E0= -.10898112E+04  d E =-.108981E+04
  38 F= -.10898189E+04 E0= -.10898189E+04  d E =-.108982E+04
  39 F= -.10898209E+04 E0= -.10898209E+04  d E =-.108982E+04
  40 F= -.10898289E+04 E0= -.10898289E+04  d E =-.108983E+04
  41 F= -.10898229E+04 E0= -.10898229E+04  d E =-.108982E+04
  42 F= -.10898304E+04 E0= -.10898304E+04  d E =-.108983E+04
  43 F= -.10898161E+04 E0= -.10898161E+04  d E =-.108982E+04
  44 F= -.10898380E+04 E0= -.10898380E+04  d E =-.108984E+04
  45 F= -.10898159E+04 E0= -.10898159E+04  d E =-.108982E+04
  46 F= -.10898489E+04 E0= -.10898489E+04  d E =-.108985E+04
  47 F= -.10898503E+04 E0= -.10898503E+04  d E =-.108985E+04
  48 F= -.10898530E+04 E0= -.10898530E+04  d E =-.108985E+04
  49 F= -.10898510E+04 E0= -.10898510E+04  d E =-.108985E+04
  50 F= -.10898444E+04 E0= -.10898444E+04  d E =-.108984E+04
  51 F= -.10898591E+04 E0= -.10898591E+04  d E =-.108986E+04
  52 F= -.10898458E+04 E0= -.10898458E+04  d E =-.108985E+04
  53 F= -.10898629E+04 E0= -.10898629E+04  d E =-.108986E+04
  54 F= -.10898465E+04 E0= -.10898465E+04  d E =-.108985E+04
  55 F= -.10898665E+04 E0= -.10898665E+04  d E =-.108987E+04
  56 F= -.10898276E+04 E0= -.10898276E+04  d E =-.108983E+04
  57 F= -.10898675E+04 E0= -.10898675E+04  d E =-.108987E+04
  58 F= -.10898620E+04 E0= -.10898620E+04  d E =-.108986E+04
  59 F= -.10898689E+04 E0= -.10898689E+04  d E =-.108987E+04
   1 F= -.10898693E+04 E0= -.10898693E+04  d E =-.107175E-37

       N       E                     dE             d eps       ncg     rms          rms(c)
DAV:   1    -0.108986933707E+04   -0.10899E+04   -0.23718E-05   392   0.771E-03    0.275E-03
DAV:   2    -0.108986933757E+04   -0.50272E-06   -0.57551E-06   392   0.592E-03    0.278E-03
DAV:   3    -0.108986933766E+04   -0.85609E-07   -0.24105E-06   392   0.379E-03
   1 F= -.10898693E+04 E0= -.10898693E+04  d E =-.107175E-37

  free  energy   TOTEN  =     -1089.86933766 eV
  energy  without entropy=    -1089.86933766  energy(sigma->0) =    -1089.86933766
```

At this charge every ion could keep its nominal one. It started from the perfect crystal's positions, slightly shaken. In 61 steps F fell by 20.14 eV, E0 ended at −1089.8693 eV, and the largest force ended at 0.178 eV/Å. Its electrons are even in number, and this run had no unpaired spins. The relaxation and the second sampling of k took 172 min of wall time on 16 CPU cores.

Its atoms are O 1 to 48, F 49 to 56, K 57 to 81, Ca 82 to 85, Se 86 to 100 and Pb 101 to 104. These are the relaxed atoms nearest to the defect, and any others that moved far.

| Atom | From the defect (Å) | Offset x, y, z (Å) | Moved (Å) |
|---|---|---|---|
| K69 (the defect's) | 0.00 | 0.00 0.00 0.00 | 0.82 |
| O13 | 2.52 | −1.46 −1.97 −0.60 | 0.62 |
| O14 | 2.55 | 1.68 −1.30 1.41 | 1.41 |
| O3 | 2.58 | 1.66 −0.95 −1.73 | 0.58 |
| O45 | 2.76 | −2.02 −0.09 1.88 | 0.12 |
| K77 | 3.03 | −1.58 2.44 0.84 | 0.37 |
| O30 | 3.04 | −0.76 2.26 −1.89 | 0.57 |
| O22 | 3.34 | 1.54 2.95 0.27 | 0.30 |
| Pb102 | 3.34 | 3.19 −0.97 −0.21 | 0.59 |
| Se90 | 3.47 | 2.42 2.05 1.40 | 0.24 |
| Pb104 | 3.52 | −3.34 −1.08 −0.29 | 0.35 |
| K61 | 3.52 | 1.70 1.52 −2.68 | 0.25 |
| Se93 | 3.53 | −2.03 1.36 −2.55 | 0.15 |
| O35 | 3.54 | −3.08 1.27 −1.19 | 0.12 |
| K70 | 3.77 | 0.95 −3.48 −1.08 | 0.84 |
| K63 | 3.87 | −1.36 −3.15 1.80 | 0.43 |
| O32 | 4.47 | −3.24 −1.50 −2.69 | 0.32 |
| O11 | 4.54 | 4.02 1.72 −1.19 | 0.43 |
| O40 | 5.07 | −1.51 3.55 3.29 | 0.74 |
| K65 | 5.11 | −2.59 −4.06 −1.70 | 0.61 |
| O48 | 5.17 | 1.02 −4.85 1.48 | 0.51 |
| O28 | 5.18 | −2.85 2.45 −3.57 | 0.64 |
| O24 | 5.18 | 3.64 3.12 1.97 | 0.37 |
| O7 | 5.39 | 1.89 −2.61 −4.32 | 0.89 |

VASP's levels round the last filled one were these, in eV.

```
 k-point     1 :       0.2300   -0.2300    0.3330
  band No.  band energies     occupation
    349       0.0040      2.00000
    350       0.1828      2.00000
    351       0.2207      2.00000
    352       0.2944      2.00000
    353       0.6934      2.00000
    354       0.8626      2.00000
    355       3.6324      0.00000
    356       3.8524      0.00000
    357       3.8780      0.00000
    358       3.9676      0.00000
    359       4.0682      0.00000
    360       4.1161      0.00000
```

The mean potential at the atoms differs from the perfect cell's so that +0.042 eV is added to each, and the perfect cell's highest filled level, −0.549 eV, is taken away. The shares are from VASP's projections on the atoms.

| Band | Level (eV) | Filling | Atoms spanned | Largest shares |
|---|---|---|---|---|
| 349 | 0.60 | 1.00 | 3.3 | O13 51%, O14 20%, Pb104 7% |
| 350 | 0.77 | 1.00 | 3.4 | O13 51%, Pb104 17%, O14 5% |
| 351 | 0.81 | 1.00 | 2.4 | O13 64%, O3 8%, K69 5% |
| 352 | 0.89 | 1.00 | 2.9 | O3 56%, O14 13%, O13 9% |
| 353 | 1.28 | 1.00 | 3.3 | O3 51%, O14 15%, O9 7% |
| 354 | 1.45 | 1.00 | 4.5 | O3 39%, O14 20%, Pb102 16% |
| 355 | 4.22 | 0.00 | 18.8 | Se92 12%, Pb101 11%, Pb103 10% |

VASP's potentials at the atoms were these, in eV.

```
       1 -78.0623       2 -78.2223       3 -75.1797       4 -77.7181       5 -78.0373
       6 -77.5797       7 -77.5225       8 -77.2413       9 -77.0158      10 -78.2781
      11 -77.5837      12 -78.2393      13 -75.3471      14 -75.3069      15 -78.3548
      16 -78.1852      17 -78.0816      18 -78.3989      19 -77.7595      20 -77.4652
      21 -77.4628      22 -77.9645      23 -78.0870      24 -78.1522      25 -78.0391
      26 -78.1932      27 -77.4669      28 -78.1050      29 -77.9912      30 -77.8360
      31 -78.0400      32 -77.9421      33 -77.7916      34 -78.3327      35 -78.0188
      36 -78.2234      37 -77.3713      38 -77.7049      39 -78.3095      40 -78.2083
      41 -78.0347      42 -78.4283      43 -78.1231      44 -77.9212      45 -78.0924
      46 -77.8593      47 -78.1893      48 -78.0095      49 -82.2921      50 -82.4698
      51 -82.6418      52 -82.3181      53 -82.3779      54 -82.3848      55 -82.6717
      56 -82.2707      57 -15.5787      58 -15.1686      59 -15.8045      60 -15.1098
      61 -15.0834      62 -15.8145      63 -15.5771      64 -15.4459      65 -14.9222
      66 -15.1916      67 -15.4045      68 -15.3086      69 -14.7109      70 -15.4038
      71 -15.1828      72 -15.9081      73 -15.2292      74 -15.3492      75 -15.8400
      76 -15.6016      77 -15.5953      78 -14.7413      79 -15.2850      80 -15.5837
      81 -15.6090      82 -50.8205      83 -50.1920      84 -50.8330      85 -50.9151
      86 -64.0612      87 -64.6184      88 -64.6055      89 -63.7139      90 -64.4433
      91 -64.0363      92 -64.6015      93 -64.3193      94 -64.5518      95 -64.5941
      96 -64.3301      97 -64.0052      98 -64.3962      99 -64.5103     100 -64.6460
     101-102.3756     102-100.7436     103-102.5217     104-101.3294
```

O13, 2.5 Å away, lies 2.3 V from the far atoms' median. So the alignment leaves out K65. O3, 2.6 Å away, lies 2.3 V from the far atoms' median. So the alignment leaves out Se89.

The point-charge model gives +1.143 eV for the images. Beyond 4.92 Å the 77 remaining far atoms' potentials differ from the model's by +0.054 V, with a scatter of 0.257 V. So E_corr = 1.143 − (−3)(0.054) = +1.305 eV.

E_defect − E_perfect = −1089.8693 − (−1104.6211) = 14.752 eV.

With the second sampling of k the same atoms gave this.

```
   1 F= -.10898613E+04 E0= -.10898613E+04  d E =-.386152E-24
```

There the difference is −1089.8613 − (−1104.6315) = 14.770 eV. The error bar is √(0.018² + 0.771² + 0.026²), which is rounded to 0.77 eV.

Against the pure elements, with E_F = 0, E_f = 14.752 + (1.305) − (−5.710) + (−14.159) + (−3)(−1.049) = 10.75 ± 0.77 eV. It becomes 10.75 − (−2.90) + (−0.34) = 13.32 eV when F-rich and 10.75 − (−2.45) + (−0.25) = 12.96 eV when F-poor.

##### Its transition levels

Its lowest states cross where E_F = (4.36 − (3.84))/1 = 0.52 eV, from +1 to 0, E_F = (6.01 − (4.36))/1 = 1.65 eV, from 0 to −1, E_F = (8.14 − (6.01))/1 = 2.14 eV, from −1 to −2 and E_F = (10.75 − (8.14))/1 = 2.61 eV, from −2 to −3.

#### The Ca vacancy, on site Ca2

##### Charge 0, started with one Pb oxidised by two

VASP printed this energy after each step of the relaxation, in eV, and then these last iterations.

```
   1 F= -.10864130E+04 E0= -.10864130E+04  d E =-.297208E-33
   1 F= -.10878001E+04 E0= -.10878001E+04  d E =-.108780E+04
   2 F= -.10877142E+04 E0= -.10877142E+04  d E =-.108771E+04
   3 F= -.10884342E+04 E0= -.10884342E+04  d E =-.108843E+04
   4 F= -.10881641E+04 E0= -.10881641E+04  d E =-.108816E+04
   5 F= -.10885808E+04 E0= -.10885808E+04  d E =-.108858E+04
   6 F= -.10884465E+04 E0= -.10884465E+04  d E =-.108845E+04
   7 F= -.10886335E+04 E0= -.10886335E+04  d E =-.108863E+04
   8 F= -.10885659E+04 E0= -.10885659E+04  d E =-.108857E+04
   9 F= -.10886679E+04 E0= -.10886679E+04  d E =-.108867E+04
  10 F= -.10886491E+04 E0= -.10886491E+04  d E =-.108865E+04
  11 F= -.10886758E+04 E0= -.10886758E+04  d E =-.108868E+04
  12 F= -.10886605E+04 E0= -.10886605E+04  d E =-.108866E+04
  13 F= -.10886825E+04 E0= -.10886825E+04  d E =-.108868E+04
  14 F= -.10886586E+04 E0= -.10886586E+04  d E =-.108866E+04
  15 F= -.10886883E+04 E0= -.10886883E+04  d E =-.108869E+04
  16 F= -.10886844E+04 E0= -.10886844E+04  d E =-.108868E+04
  17 F= -.10886906E+04 E0= -.10886906E+04  d E =-.108869E+04
  18 F= -.10886868E+04 E0= -.10886868E+04  d E =-.108869E+04
  19 F= -.10886920E+04 E0= -.10886920E+04  d E =-.108869E+04
  20 F= -.10886897E+04 E0= -.10886897E+04  d E =-.108869E+04
  21 F= -.10886934E+04 E0= -.10886934E+04  d E =-.108869E+04
   1 F= -.10886920E+04 E0= -.10886920E+04  d E =-.333211E-14

       N       E                     dE             d eps       ncg     rms          rms(c)
...
DAV:   3    -0.108869085590E+04    0.98871E-01   -0.22500E-01   776   0.145E+00    0.464E-01
DAV:   4    -0.108869456285E+04   -0.37069E-02   -0.12148E-01   864   0.750E-01    0.418E-01
DAV:   5    -0.108869249685E+04    0.20660E-02   -0.21742E-02   872   0.349E-01    0.163E-01
DAV:   6    -0.108869244406E+04    0.52792E-04   -0.42199E-03   744   0.147E-01    0.116E-01
DAV:   7    -0.108869216163E+04    0.28243E-03   -0.47032E-04   432   0.980E-02    0.664E-02
DAV:   8    -0.108869201791E+04    0.14372E-03   -0.17875E-03   640   0.143E-01
   1 F= -.10886920E+04 E0= -.10886920E+04  d E =-.333211E-14

  free  energy   TOTEN  =     -1088.69201791 eV
  energy  without entropy=    -1088.69201791  energy(sigma->0) =    -1088.69201791
```

It has 2 holes more than the nominal charges would give. It started from the atoms of charge −1, with that cation's neighbours drawn in. In 23 steps F fell by 2.28 eV, E0 ended at −1088.6920 eV, and the largest force ended at 0.128 eV/Å. Its electrons are even in number, and this run had no unpaired spins. The relaxation and the second sampling of k took 42 min of wall time on 16 CPU cores.

Its atoms are O 1 to 48, F 49 to 56, K 57 to 80, Ca 81 to 83, Se 84 to 99 and Pb 100 to 103. These are the relaxed atoms nearest to the defect, and any others that moved far.

| Atom | From the defect (Å) | Offset x, y, z (Å) | Moved (Å) |
|---|---|---|---|
| O48 | 2.23 | −0.70 −2.00 −0.70 | 0.18 |
| F52 | 2.38 | 1.55 −0.06 −1.80 | 0.26 |
| F55 | 2.45 | −1.63 −0.39 1.79 | 0.62 |
| O19 | 2.48 | 1.03 2.14 0.71 | 0.25 |
| O14 | 2.48 | −1.34 1.70 −1.22 | 0.66 |
| O40 | 3.26 | 2.30 −0.80 2.17 | 1.14 |
| K69 | 3.37 | −0.61 −0.58 −3.26 | 0.40 |
| K63 | 3.39 | −3.38 0.13 −0.26 | 0.36 |
| K62 | 3.41 | 0.52 0.86 3.26 | 0.24 |
| Pb101 | 3.51 | 1.48 2.30 −2.20 | 0.33 |
| K75 | 3.52 | 3.51 0.21 −0.05 | 0.28 |
| K68 | 3.55 | −1.55 2.94 1.25 | 0.17 |
| Se99 | 3.56 | 1.77 −2.37 1.98 | 0.28 |
| K76 | 3.59 | 1.71 −2.78 −1.51 | 0.22 |
| O47 | 3.85 | 0.29 −2.38 3.01 | 0.74 |
| O41 | 4.13 | −2.78 −2.98 0.66 | 0.60 |
| O46 | 4.25 | −3.06 −2.24 −1.90 | 0.42 |
| O20 | 4.69 | 3.16 2.63 2.27 | 0.35 |
| O42 | 5.22 | 2.78 −3.22 3.03 | 1.33 |
| O16 | 5.77 | −5.55 −0.85 1.32 | 0.31 |

VASP's levels round the last filled one were these, in eV.

```
 k-point     1 :       0.2300   -0.2300    0.3330
  band No.  band energies     occupation
    342      -0.8245      2.00000
    343      -0.7773      2.00000
    344      -0.7519      2.00000
    345      -0.7269      2.00000
    346      -0.6398      2.00000
    347      -0.5109      2.00000
    348       0.9086      0.00000
    349       3.6456      0.00000
    350       3.8151      0.00000
    351       3.9076      0.00000
    352       4.0114      0.00000
    353       4.0467      0.00000
```

The mean potential at the atoms differs from the perfect cell's so that +0.150 eV is added to each, and the perfect cell's highest filled level, −0.549 eV, is taken away. The shares are from VASP's projections on the atoms.

| Band | Level (eV) | Filling | Atoms spanned | Largest shares |
|---|---|---|---|---|
| 347 | 0.19 | 1.00 | 8.2 | O19 24%, Se90 15%, O21 14% |
| 348 | 1.61 | 0.00 | 6.1 | Pb102 35%, O41 11%, O47 10% |

E_defect − E_perfect = −1088.6920 − (−1104.6211) = 15.929 eV.

With the second sampling of k the same atoms gave this.

```
   1 F= -.10886703E+04 E0= -.10886703E+04  d E =-.130590E-23
```

There the difference is −1088.6703 − (−1104.6315) = 15.961 eV. The error bar is √(0.032² + 0.004²), which is rounded to 0.03 eV.

Against the pure elements, with E_F = 0, E_f = 15.929 + (−6.749) = 9.18 ± 0.03 eV. It becomes 9.18 + (−6.93) = 2.25 eV when F-rich and 9.18 + (−5.68) = 3.50 eV when F-poor.

Another start ended at nearly the same energy, in 127 min of wall time on 16 CPU cores.

```
1 F= -.10886876E+04 E0= -.10886876E+04  d E =-.594077E-12  mag=    -0.0000
```

##### Charge −1

VASP printed this energy after each step of the relaxation, in eV, and then these last iterations.

```
   1 F= -.10863369E+04 E0= -.10863345E+04  d E =-.492835E-02  mag=     1.0000
   1 F= -.10875981E+04 E0= -.10875935E+04  d E =-.108760E+04  mag=     1.0000
   2 F= -.10871143E+04 E0= -.10871143E+04  d E =-.108711E+04  mag=     1.0000
   3 F= -.10879508E+04 E0= -.10879478E+04  d E =-.108795E+04  mag=     1.0000
   4 F= -.10878717E+04 E0= -.10878717E+04  d E =-.108787E+04  mag=     1.0000
   5 F= -.10880982E+04 E0= -.10880981E+04  d E =-.108810E+04  mag=     1.0000
   6 F= -.10879957E+04 E0= -.10879957E+04  d E =-.108800E+04  mag=     1.0000
   7 F= -.10881651E+04 E0= -.10881651E+04  d E =-.108817E+04  mag=     1.0000
   8 F= -.10881491E+04 E0= -.10881491E+04  d E =-.108815E+04  mag=     1.0000
   9 F= -.10881905E+04 E0= -.10881905E+04  d E =-.108819E+04  mag=     1.0000
  10 F= -.10881859E+04 E0= -.10881859E+04  d E =-.108819E+04  mag=     1.0000
  11 F= -.10882295E+04 E0= -.10882295E+04  d E =-.108823E+04  mag=     1.0000
  12 F= -.10882141E+04 E0= -.10882141E+04  d E =-.108821E+04  mag=     1.0000
  13 F= -.10882585E+04 E0= -.10882585E+04  d E =-.108826E+04  mag=     1.0000
  14 F= -.10882365E+04 E0= -.10882365E+04  d E =-.108824E+04  mag=     1.0000
  15 F= -.10882779E+04 E0= -.10882779E+04  d E =-.108828E+04  mag=     1.0000
  16 F= -.10882962E+04 E0= -.10882962E+04  d E =-.108830E+04  mag=     1.0000
  17 F= -.10882944E+04 E0= -.10882944E+04  d E =-.108829E+04  mag=     1.0000
  18 F= -.10883043E+04 E0= -.10883043E+04  d E =-.108830E+04  mag=     1.0000
  19 F= -.10882974E+04 E0= -.10882974E+04  d E =-.108830E+04  mag=     1.0000
  20 F= -.10883105E+04 E0= -.10883105E+04  d E =-.108831E+04  mag=     1.0000
  21 F= -.10882781E+04 E0= -.10882781E+04  d E =-.108828E+04  mag=     1.0000
  22 F= -.10883203E+04 E0= -.10883203E+04  d E =-.108832E+04  mag=     1.0000
  23 F= -.10883230E+04 E0= -.10883230E+04  d E =-.108832E+04  mag=     1.0000
  24 F= -.10883294E+04 E0= -.10883294E+04  d E =-.108833E+04  mag=     1.0000
  25 F= -.10883314E+04 E0= -.10883314E+04  d E =-.108833E+04  mag=     1.0000
  26 F= -.10883440E+04 E0= -.10883440E+04  d E =-.108834E+04  mag=     1.0000
  27 F= -.10883565E+04 E0= -.10883565E+04  d E =-.108836E+04  mag=     1.0000
  28 F= -.10883755E+04 E0= -.10883755E+04  d E =-.108838E+04  mag=     1.0000
  29 F= -.10883831E+04 E0= -.10883831E+04  d E =-.108838E+04  mag=     1.0000
  30 F= -.10883899E+04 E0= -.10883899E+04  d E =-.108839E+04  mag=     1.0000
  31 F= -.10883383E+04 E0= -.10883383E+04  d E =-.108834E+04  mag=     1.0000
  32 F= -.10883848E+04 E0= -.10883848E+04  d E =-.108838E+04  mag=     1.0000
  33 F= -.10884082E+04 E0= -.10884082E+04  d E =-.108841E+04  mag=     1.0000
  34 F= -.10883863E+04 E0= -.10883863E+04  d E =-.108839E+04  mag=     1.0000
  35 F= -.10884333E+04 E0= -.10884333E+04  d E =-.108843E+04  mag=     1.0000
  36 F= -.10884486E+04 E0= -.10884486E+04  d E =-.108845E+04  mag=     1.0000
  37 F= -.10884468E+04 E0= -.10884468E+04  d E =-.108845E+04  mag=     1.0000
  38 F= -.10884590E+04 E0= -.10884590E+04  d E =-.108846E+04  mag=     1.0000
  39 F= -.10884487E+04 E0= -.10884487E+04  d E =-.108845E+04  mag=     1.0000
  40 F= -.10884726E+04 E0= -.10884726E+04  d E =-.108847E+04  mag=     1.0000
  41 F= -.10884578E+04 E0= -.10884578E+04  d E =-.108846E+04  mag=     1.0000
  42 F= -.10884838E+04 E0= -.10884838E+04  d E =-.108848E+04  mag=     1.0000
  43 F= -.10884680E+04 E0= -.10884680E+04  d E =-.108847E+04  mag=     1.0000
  44 F= -.10884947E+04 E0= -.10884947E+04  d E =-.108849E+04  mag=     1.0000
  45 F= -.10884814E+04 E0= -.10884814E+04  d E =-.108848E+04  mag=     1.0000
  46 F= -.10885042E+04 E0= -.10885042E+04  d E =-.108850E+04  mag=     1.0000
  47 F= -.10884820E+04 E0= -.10884820E+04  d E =-.108848E+04  mag=     1.0000
  48 F= -.10885114E+04 E0= -.10885114E+04  d E =-.108851E+04  mag=     1.0000
  49 F= -.10885149E+04 E0= -.10885149E+04  d E =-.108851E+04  mag=     1.0000
  50 F= -.10885179E+04 E0= -.10885179E+04  d E =-.108852E+04  mag=     1.0000
  51 F= -.10885146E+04 E0= -.10885146E+04  d E =-.108851E+04  mag=     1.0000
  52 F= -.10885215E+04 E0= -.10885215E+04  d E =-.108852E+04  mag=     1.0000
  53 F= -.10885198E+04 E0= -.10885198E+04  d E =-.108852E+04  mag=     1.0000
  54 F= -.10885233E+04 E0= -.10885233E+04  d E =-.108852E+04  mag=     1.0000
  55 F= -.10885229E+04 E0= -.10885229E+04  d E =-.108852E+04  mag=     1.0000
  56 F= -.10885288E+04 E0= -.10885288E+04  d E =-.108853E+04  mag=     1.0000
  57 F= -.10885151E+04 E0= -.10885151E+04  d E =-.108852E+04  mag=     1.0000
  58 F= -.10885297E+04 E0= -.10885297E+04  d E =-.108853E+04  mag=     1.0000
  59 F= -.10884643E+04 E0= -.10884643E+04  d E =-.108846E+04  mag=     1.0000
   1 F= -.10885303E+04 E0= -.10885303E+04  d E =-.560084E-41  mag=     1.0000

       N       E                     dE             d eps       ncg     rms          rms(c)
DAV:   1    -0.108853026844E+04   -0.10885E+04   -0.29532E-04   752   0.338E-02    0.847E-03
DAV:   2    -0.108853027645E+04   -0.80095E-05   -0.84085E-05   816   0.240E-02    0.825E-03
DAV:   3    -0.108853027959E+04   -0.31440E-05   -0.30659E-05   816   0.148E-02
   1 F= -.10885303E+04 E0= -.10885303E+04  d E =-.560084E-41  mag=     1.0000

  free  energy   TOTEN  =     -1088.53027959 eV
  energy  without entropy=    -1088.53027959  energy(sigma->0) =    -1088.53027959
```

It has 1 hole more than the nominal charges would give. It started from the perfect crystal's positions, with the bonds round one or two ions bent to hold the extra charge, slightly shaken. In 61 steps F fell by 2.19 eV, E0 ended at −1088.5303 eV, and the largest force ended at 0.186 eV/Å. The cell's moment is 1.00 μB. The relaxation and the second sampling of k took 218 min of wall time on 16 CPU cores.

Its atoms are O 1 to 48, F 49 to 56, K 57 to 80, Ca 81 to 83, Se 84 to 99 and Pb 100 to 103. These are the relaxed atoms nearest to the defect, and any others that moved far or hold much spin, with the moments that VASP found in their spheres.

| Atom | From the defect (Å) | Offset x, y, z (Å) | Moved (Å) | Moment (μB) |
|---|---|---|---|---|
| O48 | 2.34 | −0.82 −2.09 −0.66 | 0.05 | 0.02 |
| F52 | 2.35 | 1.53 −0.07 −1.78 | 0.24 | 0.00 |
| F55 | 2.40 | −1.61 −0.17 1.77 | 0.40 | 0.07 |
| O19 | 2.47 | 1.06 2.10 0.74 | 0.26 | 0.00 |
| O14 | 2.49 | −1.37 1.68 −1.22 | 0.63 | 0.00 |
| O40 | 3.33 | 2.43 −0.77 2.13 | 1.20 | 0.00 |
| K69 | 3.33 | −0.69 −0.60 −3.21 | 0.41 | 0.00 |
| K63 | 3.37 | −3.36 0.04 −0.28 | 0.38 | 0.00 |
| K62 | 3.40 | 0.50 0.77 3.27 | 0.23 | 0.00 |
| K68 | 3.46 | −1.52 2.83 1.28 | 0.20 | 0.00 |
| Pb101 | 3.49 | 1.47 2.29 −2.18 | 0.33 | 0.00 |
| K76 | 3.52 | 1.65 −2.75 −1.45 | 0.23 | 0.00 |
| K75 | 3.56 | 3.56 0.23 −0.09 | 0.27 | 0.00 |
| Se99 | 3.64 | 1.87 −2.35 2.06 | 0.20 | −0.01 |
| Pb102 | 3.80 | −1.75 −2.39 2.38 | 0.12 | 0.22 |
| O47 | 3.95 | 0.52 −2.30 3.17 | 0.49 | 0.14 |
| O41 | 4.30 | −3.09 −2.97 0.38 | 0.19 | 0.14 |
| O20 | 4.75 | 3.19 2.69 2.27 | 0.41 | 0.00 |
| O42 | 5.32 | 3.00 −3.16 3.05 | 1.19 | 0.02 |
| O16 | 5.81 | −5.58 −0.78 1.41 | 0.34 | 0.00 |

VASP's levels round the last filled one were these, in eV.

```
 spin component 1
 k-point     1 :       0.2300   -0.2300    0.3330
  band No.  band energies     occupation
    343      -0.8392      1.00000
    344      -0.8251      1.00000
    345      -0.7923      1.00000
    346      -0.7044      1.00000
    347      -0.5583      1.00000
    348      -0.4487      1.00000
    349       3.7930      0.00000
    350       3.9101      0.00000
    351       3.9901      0.00000
    352       4.0963      0.00000
    353       4.1631      0.00000
    354       4.2310      0.00000
 spin component 2
 k-point     1 :       0.2300   -0.2300    0.3330
  band No.  band energies     occupation
    342      -0.8649      1.00000
    343      -0.8266      1.00000
    344      -0.8138      1.00000
    345      -0.7887      1.00000
    346      -0.6961      1.00000
    347      -0.5512      1.00000
    348       0.0333      0.00000
    349       3.8003      0.00000
    350       3.9280      0.00000
    351       4.0243      0.00000
    352       4.1264      0.00000
    353       4.1760      0.00000
```

The mean potential at the atoms differs from the perfect cell's so that +0.124 eV is added to each, and the perfect cell's highest filled level, −0.549 eV, is taken away. The shares are from VASP's projections on the atoms.

| Spin | Band | Level (eV) | Filling | Atoms spanned | Largest shares |
|---|---|---|---|---|---|
| up | 347 | 0.11 | 1.00 | 8 | O19 24%, Se90 16%, O21 14% |
| up | 348 | 0.22 | 1.00 | 10.9 | Pb102 23%, O41 9%, O47 9% |
| up | 349 | 4.47 | 0.00 | 7.2 | Pb100 35%, Se86 5%, O23 5% |
| down | 347 | 0.12 | 1.00 | 7.5 | O19 24%, Se90 17%, O21 15% |
| down | 348 | 0.71 | 0.00 | 7.4 | Pb102 29%, O41 13%, O47 12% |

VASP's potentials at the atoms were these, in eV.

```
       1 -77.7914       2 -77.9166       3 -77.7337       4 -77.8631       5 -77.9054
       6 -77.6726       7 -77.7913       8 -77.8009       9 -77.6895      10 -78.2492
      11 -77.7930      12 -78.0688      13 -78.0908      14 -77.6345      15 -78.1396
      16 -78.2003      17 -77.9234      18 -78.4069      19 -77.4140      20 -77.5624
      21 -77.6663      22 -77.8224      23 -78.1924      24 -77.9873      25 -78.0191
      26 -78.1462      27 -77.8979      28 -77.9457      29 -77.9476      30 -77.7699
      31 -77.9484      32 -78.0284      33 -77.8088      34 -78.3352      35 -78.1127
      36 -78.0464      37 -78.0302      38 -78.0154      39 -78.4317      40 -77.9732
      41 -78.4149      42 -78.2085      43 -77.9909      44 -77.8904      45 -77.9795
      46 -77.9935      47 -78.5246      48 -77.7974      49 -82.1526      50 -82.3511
      51 -82.2372      52 -81.8565      53 -82.3238      54 -82.1094      55 -82.3786
      56 -82.4666      57 -15.7104      58 -15.3118      59 -15.5431      60 -15.3553
      61 -15.2569      62 -15.3213      63 -15.5219      64 -15.4905      65 -15.0077
      66 -14.8978      67 -15.6192      68 -15.2464      69 -15.6204      70 -15.3848
      71 -15.5720      72 -15.5071      73 -15.3838      74 -15.7410      75 -15.3516
      76 -15.3276      77 -14.7800      78 -15.0984      79 -15.5576      80 -15.4475
      81 -50.7438      82 -50.5850      83 -50.8326      84 -64.1260      85 -64.2667
      86 -64.4868      87 -64.1927      88 -64.1971      89 -64.3089      90 -63.9695
      91 -64.5887      92 -64.2675      93 -64.5093      94 -64.4847      95 -64.3281
      96 -64.4012      97 -64.4097      98 -64.3573      99 -64.5251     100-102.3254
     101-102.0120     102-102.4519     103-102.1127
```

The point-charge model gives +0.127 eV for the images. Beyond 4.92 Å the 76 far atoms' potentials differ from the model's by +0.126 V, with a scatter of 0.128 V. So E_corr = 0.127 − (−1)(0.126) = +0.253 eV.

E_defect − E_perfect = −1088.5303 − (−1104.6211) = 16.091 eV.

With the second sampling of k the same atoms gave this.

```
   1 F= -.10885081E+04 E0= -.10885081E+04  d E =-.460616E-11  mag=     1.0000
```

There the difference is −1088.5081 − (−1104.6315) = 16.123 eV. The error bar is √(0.033² + 0.128² + 0.025²), which is rounded to 0.14 eV.

Against the pure elements, with E_F = 0, E_f = 16.091 + (0.253) + (−6.749) + (−1)(−1.049) = 10.64 ± 0.14 eV. It becomes 10.64 + (−6.93) = 3.71 eV when F-rich and 10.64 + (−5.68) = 4.96 eV when F-poor.

##### Charge −2

VASP printed this energy after each step of the relaxation, in eV, and then these last iterations.

```
   1 F= -.10868805E+04 E0= -.10868805E+04  d E =-.206602E-17
   1 F= -.10882118E+04 E0= -.10882118E+04  d E =-.108821E+04
   2 F= -.10877233E+04 E0= -.10877233E+04  d E =-.108772E+04
   3 F= -.10885017E+04 E0= -.10885017E+04  d E =-.108850E+04
   4 F= -.10883766E+04 E0= -.10883766E+04  d E =-.108838E+04
   5 F= -.10886144E+04 E0= -.10886144E+04  d E =-.108861E+04
   6 F= -.10885170E+04 E0= -.10885170E+04  d E =-.108852E+04
   7 F= -.10886677E+04 E0= -.10886677E+04  d E =-.108867E+04
   8 F= -.10886431E+04 E0= -.10886431E+04  d E =-.108864E+04
   9 F= -.10886938E+04 E0= -.10886938E+04  d E =-.108869E+04
  10 F= -.10886891E+04 E0= -.10886891E+04  d E =-.108869E+04
  11 F= -.10887042E+04 E0= -.10887042E+04  d E =-.108870E+04
  12 F= -.10886959E+04 E0= -.10886959E+04  d E =-.108870E+04
  13 F= -.10887217E+04 E0= -.10887217E+04  d E =-.108872E+04
  14 F= -.10887137E+04 E0= -.10887137E+04  d E =-.108871E+04
  15 F= -.10887332E+04 E0= -.10887332E+04  d E =-.108873E+04
  16 F= -.10887275E+04 E0= -.10887275E+04  d E =-.108873E+04
  17 F= -.10887531E+04 E0= -.10887531E+04  d E =-.108875E+04
  18 F= -.10887339E+04 E0= -.10887339E+04  d E =-.108873E+04
  19 F= -.10887668E+04 E0= -.10887668E+04  d E =-.108877E+04
  20 F= -.10887466E+04 E0= -.10887466E+04  d E =-.108875E+04
  21 F= -.10887755E+04 E0= -.10887755E+04  d E =-.108878E+04
  22 F= -.10887837E+04 E0= -.10887837E+04  d E =-.108878E+04
  23 F= -.10887879E+04 E0= -.10887879E+04  d E =-.108879E+04
  24 F= -.10887941E+04 E0= -.10887941E+04  d E =-.108879E+04
  25 F= -.10888013E+04 E0= -.10888013E+04  d E =-.108880E+04
  26 F= -.10888095E+04 E0= -.10888095E+04  d E =-.108881E+04
  27 F= -.10888231E+04 E0= -.10888231E+04  d E =-.108882E+04
  28 F= -.10888300E+04 E0= -.10888300E+04  d E =-.108883E+04
  29 F= -.10888451E+04 E0= -.10888451E+04  d E =-.108885E+04
  30 F= -.10887864E+04 E0= -.10887864E+04  d E =-.108879E+04
  31 F= -.10888590E+04 E0= -.10888590E+04  d E =-.108886E+04
  32 F= -.10888708E+04 E0= -.10888708E+04  d E =-.108887E+04
  33 F= -.10888713E+04 E0= -.10888713E+04  d E =-.108887E+04
  34 F= -.10888800E+04 E0= -.10888800E+04  d E =-.108888E+04
  35 F= -.10888796E+04 E0= -.10888796E+04  d E =-.108888E+04
  36 F= -.10888895E+04 E0= -.10888895E+04  d E =-.108889E+04
  37 F= -.10888818E+04 E0= -.10888818E+04  d E =-.108888E+04
  38 F= -.10888937E+04 E0= -.10888937E+04  d E =-.108889E+04
  39 F= -.10888886E+04 E0= -.10888886E+04  d E =-.108889E+04
  40 F= -.10888973E+04 E0= -.10888973E+04  d E =-.108890E+04
  41 F= -.10888841E+04 E0= -.10888841E+04  d E =-.108888E+04
  42 F= -.10889025E+04 E0= -.10889025E+04  d E =-.108890E+04
  43 F= -.10888939E+04 E0= -.10888939E+04  d E =-.108889E+04
  44 F= -.10889035E+04 E0= -.10889035E+04  d E =-.108890E+04
  45 F= -.10888973E+04 E0= -.10888973E+04  d E =-.108890E+04
  46 F= -.10889040E+04 E0= -.10889040E+04  d E =-.108890E+04
  47 F= -.10889001E+04 E0= -.10889001E+04  d E =-.108890E+04
  48 F= -.10889042E+04 E0= -.10889042E+04  d E =-.108890E+04
   1 F= -.10889022E+04 E0= -.10889022E+04  d E =-.197854E-39

       N       E                     dE             d eps       ncg     rms          rms(c)
...
DAV:   3    -0.108890350940E+04    0.13003E+00   -0.37948E-01   776   0.183E+00    0.527E-01
DAV:   4    -0.108890729906E+04   -0.37897E-02   -0.15340E-01   904   0.877E-01    0.500E-01
DAV:   5    -0.108890342165E+04    0.38774E-02   -0.39384E-02   808   0.461E-01    0.180E-01
DAV:   6    -0.108890295159E+04    0.47006E-03   -0.53901E-03   784   0.195E-01    0.143E-01
DAV:   7    -0.108890225178E+04    0.69981E-03   -0.22812E-03   648   0.163E-01    0.586E-02
DAV:   8    -0.108890218733E+04    0.64451E-04   -0.13340E-03   760   0.109E-01
   1 F= -.10889022E+04 E0= -.10889022E+04  d E =-.197854E-39

  free  energy   TOTEN  =     -1088.90218733 eV
  energy  without entropy=    -1088.90218733  energy(sigma->0) =    -1088.90218733
```

At this charge every ion could keep its nominal one. It started from the perfect crystal's positions, slightly shaken. In 50 steps F fell by 2.02 eV, E0 ended at −1088.9022 eV, and the largest force ended at 0.088 eV/Å. Its electrons are even in number, and this run had no unpaired spins. The relaxation and the second sampling of k took 75 min of wall time on 16 CPU cores.

Its atoms are O 1 to 48, F 49 to 56, K 57 to 80, Ca 81 to 83, Se 84 to 99 and Pb 100 to 103. These are the relaxed atoms nearest to the defect, and any others that moved far.

| Atom | From the defect (Å) | Offset x, y, z (Å) | Moved (Å) |
|---|---|---|---|
| F55 | 2.33 | −1.65 0.01 1.64 | 0.27 |
| F52 | 2.33 | 1.63 −0.06 −1.67 | 0.26 |
| O19 | 2.36 | 1.03 1.99 0.73 | 0.20 |
| O48 | 2.41 | −1.04 −2.03 −0.76 | 0.22 |
| O40 | 2.45 | 1.29 −1.67 1.26 | 0.73 |
| O14 | 2.46 | −1.32 1.62 −1.30 | 0.55 |
| K62 | 3.33 | 0.52 0.57 3.24 | 0.37 |
| K68 | 3.33 | −1.58 2.68 1.20 | 0.33 |
| K76 | 3.37 | 1.56 −2.72 −1.24 | 0.31 |
| K69 | 3.37 | −0.55 −0.61 −3.27 | 0.34 |
| K75 | 3.38 | 3.36 0.03 0.37 | 0.53 |
| K63 | 3.41 | −3.38 −0.07 −0.40 | 0.44 |
| Pb101 | 3.41 | 1.50 2.24 −2.10 | 0.42 |
| Pb102 | 3.43 | −1.52 −2.28 2.07 | 0.43 |
| Se99 | 4.11 | 2.09 −2.60 2.40 | 0.31 |
| O47 | 4.60 | 1.10 −2.40 3.76 | 0.35 |
| O42 | 4.72 | 3.43 −1.59 2.84 | 0.45 |
| O13 | 4.76 | −3.46 1.56 −2.88 | 0.31 |
| K77 | 4.80 | 3.35 −0.48 −3.40 | 0.38 |
| O34 | 4.93 | −1.73 −1.27 4.43 | 0.36 |
| O8 | 4.94 | 1.71 1.23 −4.47 | 0.42 |
| O38 | 5.86 | 5.63 0.80 −1.43 | 0.40 |
| K66 | 5.91 | 4.46 0.63 3.83 | 0.44 |
| K65 | 5.97 | −4.49 −0.66 −3.87 | 0.32 |

VASP's levels round the last filled one were these, in eV.

```
 k-point     1 :       0.2300   -0.2300    0.3330
  band No.  band energies     occupation
    343      -0.8582      2.00000
    344      -0.8381      2.00000
    345      -0.7987      2.00000
    346      -0.7014      2.00000
    347      -0.6146      2.00000
    348      -0.5979      2.00000
    349       3.8358      0.00000
    350       3.9995      0.00000
    351       4.0979      0.00000
    352       4.1593      0.00000
    353       4.1809      0.00000
    354       4.2420      0.00000
```

The mean potential at the atoms differs from the perfect cell's so that +0.100 eV is added to each, and the perfect cell's highest filled level, −0.549 eV, is taken away. The shares are from VASP's projections on the atoms.

| Band | Level (eV) | Filling | Atoms spanned | Largest shares |
|---|---|---|---|---|
| 348 | 0.05 | 1.00 | 25.3 | O48 10%, Se97 8%, O41 8% |
| 349 | 4.48 | 0.00 | 43.4 | Se89 4%, Pb100 4%, Pb103 4% |

VASP's potentials at the atoms were these, in eV.

```
       1 -77.8894       2 -78.0538       3 -77.7364       4 -77.9109       5 -77.8947
       6 -77.7577       7 -77.8549       8 -77.8417       9 -77.6922      10 -78.1584
      11 -77.8223      12 -78.0757      13 -78.1285      14 -77.6792      15 -78.2357
      16 -78.0586      17 -78.0271      18 -78.0504      19 -77.5451      20 -77.6981
      21 -77.7497      22 -77.9013      23 -77.9323      24 -78.0716      25 -77.7536
      26 -77.8946      27 -77.9318      28 -78.0548      29 -77.6879      30 -77.8946
      31 -78.0797      32 -78.1499      33 -77.8975      34 -77.8188      35 -78.2281
      36 -77.8568      37 -78.0601      38 -78.0676      39 -77.8123      40 -77.6750
      41 -77.7420      42 -78.1306      43 -78.0583      44 -77.8973      45 -78.0161
      46 -77.6863      47 -77.7286      48 -77.5301      49 -82.1989      50 -82.4446
      51 -82.4554      52 -82.0485      53 -82.4494      54 -82.2022      55 -82.0545
      56 -82.4619      57 -15.8358      58 -15.4977      59 -15.6401      60 -15.3668
      61 -15.2204      62 -15.6590      63 -15.4746      64 -15.5102      65 -15.0470
      66 -15.0535      67 -15.5775      68 -15.1879      69 -15.6556      70 -15.2168
      71 -15.6350      72 -15.5719      73 -15.4871      74 -15.8208      75 -15.4819
      76 -15.1770      77 -14.9508      78 -14.9495      79 -15.3724      80 -15.5123
      81 -50.7842      82 -50.6802      83 -50.9863      84 -64.2078      85 -64.3980
      86 -64.4635      87 -64.2083      88 -64.2273      89 -64.4013      90 -64.0785
      91 -64.4207      92 -64.3938      93 -64.2076      94 -64.2078      95 -64.4658
      96 -64.4289      97 -64.0635      98 -64.3869      99 -64.2224     100-102.1946
     101-102.1329     102-102.1141     103-102.1871
```

The point-charge model gives +0.508 eV for the images. Beyond 4.92 Å the 75 far atoms' potentials differ from the model's by +0.086 V, with a scatter of 0.135 V. So E_corr = 0.508 − (−2)(0.086) = +0.680 eV.

E_defect − E_perfect = −1088.9022 − (−1104.6211) = 15.719 eV.

With the second sampling of k the same atoms gave this.

```
   1 F= -.10888915E+04 E0= -.10888915E+04  d E =-.189705E-16
```

There the difference is −1088.8915 − (−1104.6315) = 15.740 eV. The error bar is √(0.021² + 0.270² + 0.005²), which is rounded to 0.27 eV.

Against the pure elements, with E_F = 0, E_f = 15.719 + (0.680) + (−6.749) + (−2)(−1.049) = 11.75 ± 0.27 eV. It becomes 11.75 + (−6.93) = 4.82 eV when F-rich and 11.75 + (−5.68) = 6.07 eV when F-poor.

##### Its transition levels

Its lowest states cross where E_F = (11.75 − (9.18))/2 = 1.28 eV, from 0 to −2.

#### The Ca interstitial, from void 1

##### Charge +2

VASP printed this energy after each step of the relaxation, in eV, and then these last iterations.

```
   1 F= -.11155140E+04 E0= -.11155140E+04  d E =-.233566E-12
   1 F= -.11157662E+04 E0= -.11157662E+04  d E =-.111577E+04
   2 F= -.11157722E+04 E0= -.11157722E+04  d E =-.111577E+04
   3 F= -.11159622E+04 E0= -.11159622E+04  d E =-.111596E+04
   4 F= -.11159281E+04 E0= -.11159281E+04  d E =-.111593E+04
   5 F= -.11161025E+04 E0= -.11161025E+04  d E =-.111610E+04
   6 F= -.11160899E+04 E0= -.11160899E+04  d E =-.111609E+04
   7 F= -.11161758E+04 E0= -.11161758E+04  d E =-.111618E+04
   8 F= -.11161325E+04 E0= -.11161325E+04  d E =-.111613E+04
   9 F= -.11162203E+04 E0= -.11162203E+04  d E =-.111622E+04
  10 F= -.11162481E+04 E0= -.11162481E+04  d E =-.111625E+04
  11 F= -.11162670E+04 E0= -.11162670E+04  d E =-.111627E+04
  12 F= -.11162872E+04 E0= -.11162872E+04  d E =-.111629E+04
  13 F= -.11162963E+04 E0= -.11162963E+04  d E =-.111630E+04
  14 F= -.11163174E+04 E0= -.11163174E+04  d E =-.111632E+04
  15 F= -.11163163E+04 E0= -.11163163E+04  d E =-.111632E+04
  16 F= -.11163356E+04 E0= -.11163356E+04  d E =-.111634E+04
  17 F= -.11163224E+04 E0= -.11163224E+04  d E =-.111632E+04
  18 F= -.11163402E+04 E0= -.11163402E+04  d E =-.111634E+04
  19 F= -.11163274E+04 E0= -.11163274E+04  d E =-.111633E+04
  20 F= -.11163491E+04 E0= -.11163491E+04  d E =-.111635E+04
  21 F= -.11163313E+04 E0= -.11163313E+04  d E =-.111633E+04
  22 F= -.11163519E+04 E0= -.11163519E+04  d E =-.111635E+04
  23 F= -.11163304E+04 E0= -.11163304E+04  d E =-.111633E+04
  24 F= -.11163568E+04 E0= -.11163568E+04  d E =-.111636E+04
  25 F= -.11163522E+04 E0= -.11163522E+04  d E =-.111635E+04
  26 F= -.11163584E+04 E0= -.11163584E+04  d E =-.111636E+04
  27 F= -.11163541E+04 E0= -.11163541E+04  d E =-.111635E+04
  28 F= -.11163604E+04 E0= -.11163604E+04  d E =-.111636E+04
  29 F= -.11163576E+04 E0= -.11163576E+04  d E =-.111636E+04
  30 F= -.11163613E+04 E0= -.11163613E+04  d E =-.111636E+04
  31 F= -.11163574E+04 E0= -.11163574E+04  d E =-.111636E+04
   1 F= -.11163574E+04 E0= -.11163574E+04  d E =-.207595E-16

       N       E                     dE             d eps       ncg     rms          rms(c)
DAV:   1    -0.111635743859E+04   -0.11164E+04   -0.81092E-04   560   0.885E-02    0.438E-02
DAV:   2    -0.111635736763E+04    0.70958E-04   -0.28377E-04   440   0.514E-02    0.213E-02
DAV:   3    -0.111635738829E+04   -0.20661E-04   -0.42930E-04   472   0.429E-02    0.203E-02
DAV:   4    -0.111635738174E+04    0.65493E-05   -0.76292E-05   392   0.295E-02
   1 F= -.11163574E+04 E0= -.11163574E+04  d E =-.207595E-16

  free  energy   TOTEN  =     -1116.35738174 eV
  energy  without entropy=    -1116.35738174  energy(sigma->0) =    -1116.35738174
```

At this charge every ion could keep its nominal one. It started from PET-MAD's structure, slightly shaken. In 33 steps F fell by 0.84 eV, E0 ended at −1116.3574 eV, and the largest force ended at 0.176 eV/Å. Its electrons are even in number, and this run had no unpaired spins. The relaxation and the second sampling of k took 63 min of wall time on 16 CPU cores.

Its atoms are O 1 to 48, F 49 to 56, K 57 to 80, Ca 81 to 85, Se 86 to 101 and Pb 102 to 105. These are the relaxed atoms nearest to the defect, and any others that moved far.

| Atom | From the defect (Å) | Offset x, y, z (Å) | Moved (Å) |
|---|---|---|---|
| Ca85 (the defect's) | 0.00 | 0.00 0.00 0.00 |  |
| F55 | 2.25 | −0.07 −1.83 1.31 | 0.81 |
| O45 | 2.28 | −2.27 0.21 0.02 | 0.79 |
| O19 | 2.28 | 2.20 −0.58 0.19 | 0.33 |
| O17 | 2.29 | 0.41 2.25 −0.20 | 0.39 |
| O14 | 2.32 | −0.04 −1.64 −1.64 | 0.14 |
| K68 | 2.86 | −0.94 0.78 2.59 | 1.77 |
| Se90 | 2.88 | −0.52 −0.44 −2.80 | 0.27 |
| Ca82 | 3.17 | 1.47 −2.80 −0.22 | 0.07 |
| Se91 | 3.29 | 1.54 2.49 −1.51 | 0.21 |
| Se92 | 3.61 | 3.53 0.44 0.63 | 0.20 |
| K63 | 3.69 | −2.30 −2.89 −0.20 | 0.13 |
| K76 | 3.71 | −2.05 2.52 −1.77 | 0.17 |
| Se100 | 3.85 | −3.72 0.18 0.97 | 0.26 |
| O44 | 4.01 | −3.18 −0.55 2.39 | 0.49 |
| O3 | 4.21 | 0.48 −0.76 −4.11 | 0.32 |
| Se101 | 4.27 | −1.82 3.45 1.75 | 0.38 |
| K62 | 4.29 | 1.99 −1.73 3.38 | 0.33 |
| K78 | 4.44 | −1.49 −2.24 3.53 | 0.38 |
| O40 | 4.69 | 2.95 −3.34 1.46 | 0.61 |
| O1 | 4.76 | −0.10 −0.28 4.75 | 0.67 |
| O43 | 4.77 | −4.64 −1.05 0.27 | 0.48 |
| O47 | 5.13 | −2.83 3.00 3.05 | 0.32 |
| Se87 | 5.15 | 0.90 1.07 4.95 | 0.48 |

These pairs are much closer than any of their kind in the perfect crystal: K–Ca at 2.86 Å, Se–Ca at 2.88 Å and Ca–Ca at 3.17 Å.

VASP's levels round the last filled one were these, in eV.

```
 k-point     1 :       0.2300   -0.2300    0.3330
  band No.  band energies     occupation
    351      -0.6293      2.00000
    352      -0.6188      2.00000
    353      -0.5920      2.00000
    354      -0.5753      2.00000
    355      -0.4926      2.00000
    356      -0.4759      2.00000
    357       3.6984      0.00000
    358       3.9998      0.00000
    359       4.0276      0.00000
    360       4.0896      0.00000
    361       4.1511      0.00000
    362       4.2094      0.00000
```

The mean potential at the atoms differs from the perfect cell's so that −0.084 eV is added to each, and the perfect cell's highest filled level, −0.549 eV, is taken away. The shares are from VASP's projections on the atoms.

| Band | Level (eV) | Filling | Atoms spanned | Largest shares |
|---|---|---|---|---|
| 356 | −0.01 | 1.00 | 26.3 | Pb104 9%, O47 8%, O41 6% |
| 357 | 4.16 | 0.00 | 18.1 | Se90 13%, Pb103 10%, O13 8% |

VASP's potentials at the atoms were these, in eV.

```
       1 -77.7074       2 -77.9262       3 -78.1573       4 -77.6524       5 -77.4305
       6 -77.4962       7 -77.4177       8 -77.6361       9 -77.3003      10 -77.8372
      11 -77.8973      12 -77.6338      13 -78.2649      14 -78.4101      15 -77.9786
      16 -77.8427      17 -77.9152      18 -77.9499      19 -78.1042      20 -77.6936
      21 -77.8446      22 -77.6418      23 -77.8241      24 -77.8725      25 -77.5659
      26 -77.7651      27 -77.9770      28 -77.5921      29 -77.4287      30 -77.4576
      31 -77.6819      32 -77.9170      33 -77.4753      34 -77.7761      35 -77.7785
      36 -77.5717      37 -78.1089      38 -77.9694      39 -78.0523      40 -78.2135
      41 -77.7548      42 -78.0189      43 -77.9113      44 -77.6726      45 -77.9664
      46 -77.6693      47 -77.9447      48 -77.8912      49 -81.8296      50 -81.7232
      51 -82.2477      52 -82.2370      53 -81.7332      54 -81.7596      55 -82.7709
      56 -82.2022      57 -15.3145      58 -14.6686      59 -14.9819      60 -14.8762
      61 -14.9223      62 -15.2575      63 -15.5972      64 -15.0779      65 -14.5705
      66 -14.6036      67 -14.9670      68 -16.2195      69 -15.4468      70 -15.1520
      71 -15.0297      72 -14.8524      73 -14.8320      74 -15.1634      75 -15.5034
      76 -15.2898      77 -14.5455      78 -14.9816      79 -15.0768      80 -15.1234
      81 -50.2697      82 -51.0803      83 -50.1780      84 -50.5131      85 -51.5702
      86 -63.9570      87 -64.2393      88 -63.9726      89 -63.8224      90 -64.6712
      91 -64.1753      92 -64.2235      93 -64.2084      94 -63.9055      95 -64.0887
      96 -63.9750      97 -64.0362      98 -64.3540      99 -64.1301     100 -64.2429
     101 -64.3846     102-101.9200     103-101.8884     104-101.8718     105-101.8989
```

The point-charge model gives +0.508 eV for the images. Beyond 4.92 Å the 73 far atoms' potentials differ from the model's by −0.077 V, with a scatter of 0.113 V. So E_corr = 0.508 − (+2)(−0.077) = +0.662 eV.

E_defect − E_perfect = −1116.3574 − (−1104.6211) = −11.736 eV.

With the second sampling of k the same atoms gave this.

```
   1 F= -.11163681E+04 E0= -.11163681E+04  d E =-.264512E-25
```

There the difference is −1116.3681 − (−1104.6315) = −11.737 eV. The error bar is √(0.000² + 0.225² + 0.010²), which is rounded to 0.23 eV.

Against the pure elements, with E_F = 0, E_f = −11.736 + (0.662) − (−6.749) + (+2)(−1.049) = −6.42 ± 0.23 eV. It becomes −6.42 − (−6.93) = 0.51 eV when F-rich and −6.42 − (−5.68) = −0.74 eV when F-poor.

##### Charge +1

VASP printed this energy after each step of the relaxation, in eV, and then these last iterations.

```
   1 F= -.11116419E+04 E0= -.11116419E+04  d E =-.286834E-13  mag=     1.0000
   1 F= -.11123516E+04 E0= -.11123516E+04  d E =-.111235E+04  mag=     1.0000
   2 F= -.11120125E+04 E0= -.11120125E+04  d E =-.111201E+04  mag=     1.0000
   3 F= -.11127259E+04 E0= -.11127259E+04  d E =-.111273E+04  mag=     1.0000
   4 F= -.11126332E+04 E0= -.11126332E+04  d E =-.111263E+04  mag=     1.0000
   5 F= -.11128400E+04 E0= -.11128400E+04  d E =-.111284E+04  mag=     1.0000
   6 F= -.11129294E+04 E0= -.11129294E+04  d E =-.111293E+04  mag=     1.0000
   7 F= -.11129414E+04 E0= -.11129414E+04  d E =-.111294E+04  mag=     1.0000
   8 F= -.11129978E+04 E0= -.11129978E+04  d E =-.111300E+04  mag=     1.0000
   9 F= -.11130381E+04 E0= -.11130381E+04  d E =-.111304E+04  mag=     1.0000
  10 F= -.11131142E+04 E0= -.11131142E+04  d E =-.111311E+04  mag=     1.0000
  11 F= -.11131311E+04 E0= -.11131311E+04  d E =-.111313E+04  mag=     1.0000
  12 F= -.11131796E+04 E0= -.11131796E+04  d E =-.111318E+04  mag=     1.0000
  13 F= -.11131697E+04 E0= -.11131697E+04  d E =-.111317E+04  mag=     1.0000
  14 F= -.11132095E+04 E0= -.11132095E+04  d E =-.111321E+04  mag=     1.0000
  15 F= -.11131895E+04 E0= -.11131895E+04  d E =-.111319E+04  mag=     1.0000
  16 F= -.11132298E+04 E0= -.11132298E+04  d E =-.111323E+04  mag=     1.0000
  17 F= -.11132141E+04 E0= -.11132141E+04  d E =-.111321E+04  mag=     1.0000
  18 F= -.11132474E+04 E0= -.11132474E+04  d E =-.111325E+04  mag=     1.0000
  19 F= -.11132243E+04 E0= -.11132243E+04  d E =-.111322E+04  mag=     1.0000
  20 F= -.11132592E+04 E0= -.11132592E+04  d E =-.111326E+04  mag=     1.0000
  21 F= -.11132711E+04 E0= -.11132711E+04  d E =-.111327E+04  mag=     1.0000
  22 F= -.11132702E+04 E0= -.11132702E+04  d E =-.111327E+04  mag=     1.0000
  23 F= -.11132801E+04 E0= -.11132801E+04  d E =-.111328E+04  mag=     1.0000
  24 F= -.11132656E+04 E0= -.11132656E+04  d E =-.111327E+04  mag=     1.0000
  25 F= -.11132885E+04 E0= -.11132885E+04  d E =-.111329E+04  mag=     1.0000
  26 F= -.11132789E+04 E0= -.11132789E+04  d E =-.111328E+04  mag=     1.0000
  27 F= -.11132977E+04 E0= -.11132977E+04  d E =-.111330E+04  mag=     1.0000
  28 F= -.11132854E+04 E0= -.11132854E+04  d E =-.111329E+04  mag=     1.0000
  29 F= -.11133024E+04 E0= -.11133024E+04  d E =-.111330E+04  mag=     1.0000
  30 F= -.11132811E+04 E0= -.11132811E+04  d E =-.111328E+04  mag=     1.0000
  31 F= -.11133074E+04 E0= -.11133074E+04  d E =-.111331E+04  mag=     1.0000
  32 F= -.11132985E+04 E0= -.11132985E+04  d E =-.111330E+04  mag=     1.0000
  33 F= -.11133106E+04 E0= -.11133106E+04  d E =-.111331E+04  mag=     1.0000
  34 F= -.11132893E+04 E0= -.11132893E+04  d E =-.111329E+04  mag=     1.0000
  35 F= -.11133146E+04 E0= -.11133146E+04  d E =-.111331E+04  mag=     1.0000
  36 F= -.11133173E+04 E0= -.11133173E+04  d E =-.111332E+04  mag=     1.0000
  37 F= -.11133198E+04 E0= -.11133198E+04  d E =-.111332E+04  mag=     1.0000
  38 F= -.11133142E+04 E0= -.11133142E+04  d E =-.111331E+04  mag=     1.0000
  39 F= -.11133261E+04 E0= -.11133261E+04  d E =-.111333E+04  mag=     1.0000
  40 F= -.11132975E+04 E0= -.11132975E+04  d E =-.111330E+04  mag=     1.0000
  41 F= -.11133290E+04 E0= -.11133290E+04  d E =-.111333E+04  mag=     1.0000
  42 F= -.11133265E+04 E0= -.11133265E+04  d E =-.111333E+04  mag=     1.0000
  43 F= -.11133304E+04 E0= -.11133304E+04  d E =-.111333E+04  mag=     1.0000
  44 F= -.11133006E+04 E0= -.11133006E+04  d E =-.111330E+04  mag=     1.0000
  45 F= -.11133285E+04 E0= -.11133285E+04  d E =-.111333E+04  mag=     1.0000
  46 F= -.11133236E+04 E0= -.11133236E+04  d E =-.111332E+04  mag=     1.0000
   1 F= -.11133244E+04 E0= -.11133244E+04  d E =-.517871E-50  mag=     1.0000

       N       E                     dE             d eps       ncg     rms          rms(c)
DAV:   1    -0.111332442735E+04   -0.11133E+04   -0.32599E-05   816   0.819E-03    0.454E-03
DAV:   2    -0.111332442842E+04   -0.10765E-05   -0.83908E-06   768   0.811E-03    0.471E-03
DAV:   3    -0.111332442877E+04   -0.34570E-06   -0.36983E-06   768   0.470E-03
   1 F= -.11133244E+04 E0= -.11133244E+04  d E =-.517871E-50  mag=     1.0000

  free  energy   TOTEN  =     -1113.32442877 eV
  energy  without entropy=    -1113.32442877  energy(sigma->0) =    -1113.32442877
```

It has 1 electron more than the nominal charges would give. It started from PET-MAD's structure, with the bonds round one or two ions bent to hold the extra charge, slightly shaken. In 48 steps F fell by 1.68 eV, E0 ended at −1113.3244 eV, and the largest force ended at 0.350 eV/Å. The cell's moment is 1.00 μB. The relaxation and the second sampling of k took 148 min of wall time on 16 CPU cores.

Its atoms are O 1 to 48, F 49 to 56, K 57 to 80, Ca 81 to 85, Se 86 to 101 and Pb 102 to 105. These are the relaxed atoms nearest to the defect, and any others that moved far or hold much spin, with the moments that VASP found in their spheres.

| Atom | From the defect (Å) | Offset x, y, z (Å) | Moved (Å) | Moment (μB) |
|---|---|---|---|---|
| Ca85 (the defect's) | 0.00 | 0.00 0.00 0.00 |  | 0.01 |
| O14 | 2.13 | 0.25 −1.58 −1.41 | 0.34 | 0.21 |
| F55 | 2.32 | −0.05 −1.72 1.55 | 0.68 | 0.00 |
| O19 | 2.32 | 2.20 −0.38 0.67 | 0.23 | 0.00 |
| O45 | 2.33 | −2.30 0.35 0.12 | 0.60 | 0.00 |
| O17 | 2.39 | 0.40 2.35 0.09 | 0.53 | 0.00 |
| K68 | 2.72 | −0.48 0.99 2.49 | 1.28 | 0.00 |
| Se90 | 2.81 | −0.56 0.05 −2.76 | 0.58 | 0.29 |
| Ca82 | 3.06 | 1.55 −2.64 0.05 | 0.10 | 0.01 |
| Se91 | 3.30 | 1.55 2.67 −1.16 | 0.18 | 0.00 |
| K63 | 3.48 | −2.18 −2.71 −0.08 | 0.14 | 0.00 |
| O13 | 3.64 | −1.97 −0.90 −2.92 | 0.14 | 0.08 |
| Se92 | 3.73 | 3.54 0.66 0.99 | 0.14 | 0.00 |
| K76 | 3.74 | −2.01 2.77 −1.51 | 0.20 | 0.00 |
| O44 | 3.95 | −2.91 −0.02 2.66 | 0.45 | 0.00 |
| O3 | 3.97 | 0.61 −0.43 −3.90 | 0.37 | 0.07 |
| O15 | 4.40 | 1.83 1.39 3.75 | 0.33 | 0.00 |
| K78 | 4.49 | −1.42 −1.93 3.80 | 0.40 | 0.00 |
| O24 | 4.71 | 2.50 3.95 −0.55 | 0.39 | 0.00 |
| Se101 | 4.71 | −1.85 3.68 2.28 | 0.31 | 0.00 |
| O43 | 4.72 | −4.55 −0.94 0.82 | 0.61 | 0.00 |
| O40 | 4.80 | 3.20 −3.17 1.65 | 0.51 | 0.00 |
| O1 | 4.90 | −0.18 0.14 4.90 | 0.53 | 0.00 |
| Se87 | 5.48 | 0.91 1.38 5.23 | 0.47 | 0.00 |

These pairs are much closer than any of their kind in the perfect crystal: K–Ca at 2.72 Å, Se–Ca at 2.81 Å and Ca–Ca at 3.06 Å.

VASP's levels round the last filled one were these, in eV.

```
 spin component 1
 k-point     1 :       0.2300   -0.2300    0.3330
  band No.  band energies     occupation
    352      -0.6090      1.00000
    353      -0.5604      1.00000
    354      -0.5532      1.00000
    355      -0.4306      1.00000
    356      -0.2703      1.00000
    357       1.6176      1.00000
    358       3.7328      0.00000
    359       3.8629      0.00000
    360       3.9921      0.00000
    361       4.1570      0.00000
    362       4.2037      0.00000
    363       4.2796      0.00000
 spin component 2
 k-point     1 :       0.2300   -0.2300    0.3330
  band No.  band energies     occupation
    351      -0.6077      1.00000
    352      -0.5735      1.00000
    353      -0.5410      1.00000
    354      -0.5099      1.00000
    355      -0.1939      1.00000
    356      -0.1036      1.00000
    357       2.8065      0.00000
    358       3.7988      0.00000
    359       3.8791      0.00000
    360       3.9965      0.00000
    361       4.1693      0.00000
    362       4.2240      0.00000
```

The mean potential at the atoms differs from the perfect cell's so that −0.099 eV is added to each, and the perfect cell's highest filled level, −0.549 eV, is taken away. The shares are from VASP's projections on the atoms.

| Spin | Band | Level (eV) | Filling | Atoms spanned | Largest shares |
|---|---|---|---|---|---|
| up | 356 | 0.18 | 1.00 | 2.5 | O14 63%, Pb103 5%, O13 5% |
| up | 357 | 2.07 | 1.00 | 4.2 | Se90 40%, O14 22%, O3 13% |
| up | 358 | 4.18 | 0.00 | 17.3 | Pb103 15%, Se90 10%, Se91 8% |
| up | 359 | 4.31 | 0.00 | 13.6 | Pb104 23%, Se101 6%, Se93 5% |
| down | 355 | 0.26 | 1.00 | 2.9 | O14 57%, O3 13%, O13 9% |
| down | 356 | 0.35 | 1.00 | 2.1 | O14 68%, O3 5%, O13 4% |
| down | 357 | 3.26 | 0.00 | 4.3 | Se90 40%, O14 22%, O13 10% |
| down | 358 | 4.25 | 0.00 | 25.2 | Pb103 13%, Pb104 8%, Se90 6% |

VASP's potentials at the atoms were these, in eV.

```
       1 -77.7327       2 -77.8853       3 -77.8020       4 -77.7046       5 -77.5832
       6 -77.5297       7 -77.5225       8 -77.7399       9 -77.4054      10 -77.9860
      11 -77.8647      12 -77.8015      13 -77.8997      14 -75.8457      15 -77.9746
      16 -77.9415      17 -77.8626      18 -78.1834      19 -77.9542      20 -77.6377
      21 -77.7457      22 -77.6682      23 -78.0391      24 -77.8751      25 -77.6747
      26 -77.8841      27 -77.8904      28 -77.6546      29 -77.4426      30 -77.5204
      31 -77.7501      32 -77.9849      33 -77.5542      34 -77.7790      35 -77.9156
      36 -77.5826      37 -77.9457      38 -77.9203      39 -78.1299      40 -78.0854
      41 -77.7900      42 -77.9918      43 -77.8478      44 -77.6608      45 -77.8923
      46 -77.6708      47 -77.8568      48 -77.8613      49 -81.8732      50 -81.8799
      51 -82.3407      52 -82.1337      53 -81.8954      54 -81.8959      55 -82.4966
      56 -82.2547      57 -15.4628      58 -14.8585      59 -15.1468      60 -14.9473
      61 -14.9591      62 -15.3868      63 -15.4941      64 -15.1898      65 -14.6028
      66 -14.7863      67 -15.1031      68 -15.8873      69 -15.1405      70 -15.1545
      71 -15.1748      72 -14.9892      73 -14.8794      74 -15.3711      75 -15.3604
      76 -15.2645      77 -14.5543      78 -14.9950      79 -15.0325      80 -15.1849
      81 -50.3575      82 -50.5239      83 -50.2607      84 -50.6114      85 -50.7295
      86 -63.9961      87 -64.2360      88 -64.1391      89 -63.9117      90 -63.4044
      91 -64.1858      92 -64.1483      93 -64.3882      94 -63.9955      95 -64.1872
      96 -63.9862      97 -64.1200      98 -64.2697      99 -64.1745     100 -64.2202
     101 -64.3606     102-102.0491     103-101.9162     104-102.0181     105-101.9585
```

The point-charge model gives +0.127 eV for the images. Beyond 4.92 Å the 71 far atoms' potentials differ from the model's by −0.051 V, with a scatter of 0.102 V. So E_corr = 0.127 − (+1)(−0.051) = +0.178 eV.

E_defect − E_perfect = −1113.3244 − (−1104.6211) = −8.703 eV.

With the second sampling of k the same atoms gave this.

```
   1 F= -.11133296E+04 E0= -.11133296E+04  d E =-.245219E-12  mag=     1.0000
```

There the difference is −1113.3296 − (−1104.6315) = −8.698 eV. The error bar is √(0.005² + 0.102² + 0.012²), which is rounded to 0.10 eV.

Against the pure elements, with E_F = 0, E_f = −8.703 + (0.178) − (−6.749) + (+1)(−1.049) = −2.83 ± 0.10 eV. It becomes −2.83 − (−6.93) = 4.11 eV when F-rich and −2.83 − (−5.68) = 2.86 eV when F-poor.

##### Charge 0

VASP printed this energy after each step of the relaxation, in eV, and then these last iterations.

```
   1 F= -.11080236E+04 E0= -.11080235E+04  d E =-.101620E-03
   1 F= -.11084440E+04 E0= -.11084440E+04  d E =-.110844E+04
   2 F= -.11087742E+04 E0= -.11087742E+04  d E =-.110877E+04
   3 F= -.11089229E+04 E0= -.11089229E+04  d E =-.110892E+04
   4 F= -.11092558E+04 E0= -.11092558E+04  d E =-.110926E+04
   5 F= -.11093140E+04 E0= -.11093140E+04  d E =-.110931E+04
   6 F= -.11098528E+04 E0= -.11098528E+04  d E =-.110985E+04
   7 F= -.11099041E+04 E0= -.11099041E+04  d E =-.110990E+04
   8 F= -.11102052E+04 E0= -.11102052E+04  d E =-.111021E+04
   9 F= -.11101531E+04 E0= -.11101531E+04  d E =-.111015E+04
  10 F= -.11106144E+04 E0= -.11106144E+04  d E =-.111061E+04
  11 F= -.11108020E+04 E0= -.11108020E+04  d E =-.111080E+04
  12 F= -.11106772E+04 E0= -.11106772E+04  d E =-.111068E+04
  13 F= -.11110076E+04 E0= -.11110076E+04  d E =-.111101E+04
  14 F= -.11112134E+04 E0= -.11112134E+04  d E =-.111121E+04
  15 F= -.11114616E+04 E0= -.11114616E+04  d E =-.111146E+04
  16 F= -.11114155E+04 E0= -.11114155E+04  d E =-.111142E+04
  17 F= -.11118198E+04 E0= -.11118198E+04  d E =-.111182E+04
  18 F= -.11119158E+04 E0= -.11119158E+04  d E =-.111192E+04
  19 F= -.11119410E+04 E0= -.11119410E+04  d E =-.111194E+04
  20 F= -.11118634E+04 E0= -.11118634E+04  d E =-.111186E+04
  21 F= -.11121137E+04 E0= -.11121137E+04  d E =-.111211E+04
  22 F= -.11119627E+04 E0= -.11119627E+04  d E =-.111196E+04
  23 F= -.11121882E+04 E0= -.11121882E+04  d E =-.111219E+04
  24 F= -.11121742E+04 E0= -.11121742E+04  d E =-.111217E+04
  25 F= -.11122017E+04 E0= -.11122017E+04  d E =-.111220E+04
  26 F= -.11122022E+04 E0= -.11122022E+04  d E =-.111220E+04
  27 F= -.11122288E+04 E0= -.11122288E+04  d E =-.111223E+04
  28 F= -.11122001E+04 E0= -.11122001E+04  d E =-.111220E+04
  29 F= -.11122612E+04 E0= -.11122612E+04  d E =-.111226E+04
  30 F= -.11122381E+04 E0= -.11122381E+04  d E =-.111224E+04
  31 F= -.11122788E+04 E0= -.11122788E+04  d E =-.111228E+04
  32 F= -.11122822E+04 E0= -.11122822E+04  d E =-.111228E+04
  33 F= -.11122868E+04 E0= -.11122868E+04  d E =-.111229E+04
  34 F= -.11122930E+04 E0= -.11122930E+04  d E =-.111229E+04
  35 F= -.11122945E+04 E0= -.11122945E+04  d E =-.111229E+04
  36 F= -.11122969E+04 E0= -.11122969E+04  d E =-.111230E+04
  37 F= -.11122982E+04 E0= -.11122982E+04  d E =-.111230E+04
  38 F= -.11123015E+04 E0= -.11123015E+04  d E =-.111230E+04
  39 F= -.11122992E+04 E0= -.11122992E+04  d E =-.111230E+04
  40 F= -.11123006E+04 E0= -.11123006E+04  d E =-.111230E+04
  41 F= -.11122990E+04 E0= -.11122990E+04  d E =-.111230E+04
  42 F= -.11123031E+04 E0= -.11123031E+04  d E =-.111230E+04
  43 F= -.11122956E+04 E0= -.11122956E+04  d E =-.111230E+04
  44 F= -.11123053E+04 E0= -.11123053E+04  d E =-.111231E+04
  45 F= -.11122892E+04 E0= -.11122892E+04  d E =-.111229E+04
   1 F= -.11122892E+04 E0= -.11122892E+04  d E =-.490421E-41
   1 F= -.11123053E+04 E0= -.11123053E+04  d E =-.396065E-40

       N       E                     dE             d eps       ncg     rms          rms(c)
...
DAV:   4    -0.111232017824E+04   -0.21123E-01   -0.76692E-01   944   0.193E+00    0.105E+00
DAV:   5    -0.111231000740E+04    0.10171E-01   -0.12316E-01   888   0.800E-01    0.482E-01
DAV:   6    -0.111230793616E+04    0.20712E-02   -0.19571E-02   872   0.353E-01    0.295E-01
DAV:   7    -0.111230544841E+04    0.24877E-02   -0.54988E-03   952   0.307E-01    0.109E-01
DAV:   8    -0.111230528897E+04    0.15944E-03   -0.58185E-03   920   0.208E-01    0.803E-02
DAV:   9    -0.111230528600E+04    0.29729E-05   -0.13675E-03   776   0.787E-02
   1 F= -.11123053E+04 E0= -.11123053E+04  d E =-.396065E-40

  free  energy   TOTEN  =     -1112.30528600 eV
  energy  without entropy=    -1112.30528600  energy(sigma->0) =    -1112.30528600
```

It has 2 electrons more than the nominal charges would give. It started from PET-MAD's structure, slightly shaken. In 48 steps F fell by 4.28 eV, E0 ended at −1112.3053 eV, and the largest force ended at 0.259 eV/Å. Its electrons are even in number, and this run had no unpaired spins. The relaxation and the second sampling of k took 79 min of wall time on 16 CPU cores.

Its atoms are O 1 to 48, F 49 to 56, K 57 to 80, Ca 81 to 85, Se 86 to 101 and Pb 102 to 105. These are the relaxed atoms nearest to the defect, and any others that moved far.

| Atom | From the defect (Å) | Offset x, y, z (Å) | Moved (Å) |
|---|---|---|---|
| Ca85 (the defect's) | 0.00 | 0.00 0.00 0.00 |  |
| O13 | 2.22 | −1.46 −1.00 −1.33 | 1.20 |
| O45 | 2.27 | −1.92 1.01 0.67 | 0.68 |
| O14 | 2.29 | 1.20 −1.43 −1.33 | 0.72 |
| F55 | 2.31 | 0.39 −1.59 1.63 | 0.95 |
| O17 | 2.43 | 0.94 2.23 0.29 | 0.93 |
| Se90 | 2.71 | 0.33 −0.52 −2.64 | 0.98 |
| K68 | 2.86 | 0.45 1.02 2.63 | 0.95 |
| O19 | 3.09 | 2.84 −0.28 1.18 | 0.32 |
| Ca82 | 3.32 | 2.25 −2.40 0.44 | 0.15 |
| K76 | 3.40 | −1.28 2.95 −1.12 | 0.26 |
| K63 | 3.41 | −1.65 −2.94 0.53 | 0.50 |
| Se91 | 3.64 | 2.24 2.78 −0.68 | 0.22 |
| Se100 | 3.65 | −3.12 0.60 1.81 | 0.30 |
| O44 | 3.83 | −2.18 0.15 3.14 | 0.50 |
| O3 | 4.03 | 1.82 −0.16 −3.60 | 0.72 |
| O43 | 4.06 | −3.74 −0.92 1.30 | 0.69 |
| Pb103 | 4.31 | 3.71 −0.14 −2.19 | 0.31 |
| K65 | 4.62 | −1.81 −3.09 −2.90 | 0.30 |
| Se101 | 4.75 | −1.11 3.76 2.69 | 0.32 |
| O24 | 5.01 | 2.90 4.08 0.23 | 0.83 |
| F56 | 5.04 | −3.87 −2.98 −1.24 | 0.32 |
| O1 | 5.20 | 0.50 0.24 5.17 | 0.34 |
| O40 | 5.34 | 3.83 −3.09 2.07 | 0.44 |

These pairs are much closer than any of their kind in the perfect crystal: Se–Ca at 2.71 Å, K–Ca at 2.86 Å and Ca–Ca at 3.32 Å.

VASP's levels round the last filled one were these, in eV.

```
 k-point     1 :       0.2300   -0.2300    0.3330
  band No.  band energies     occupation
    352      -0.5410      2.00000
    353      -0.4541      2.00000
    354      -0.3060      2.00000
    355      -0.0218      2.00000
    356       0.1617      2.00000
    357       1.1608      2.00000
    358       3.6661      0.00000
    359       3.9209      0.00000
    360       4.0049      0.00000
    361       4.1095      0.00000
    362       4.1449      0.00000
    363       4.2909      0.00000
```

The mean potential at the atoms differs from the perfect cell's so that −0.125 eV is added to each, and the perfect cell's highest filled level, −0.549 eV, is taken away. The shares are from VASP's projections on the atoms.

| Band | Level (eV) | Filling | Atoms spanned | Largest shares |
|---|---|---|---|---|
| 354 | 0.12 | 1.00 | 12 | O3 18%, O9 14%, Se89 10% |
| 355 | 0.40 | 1.00 | 6.3 | O13 34%, O3 13%, Pb103 8% |
| 356 | 0.59 | 1.00 | 4.5 | O13 43%, Pb105 14%, O3 11% |
| 357 | 1.59 | 1.00 | 4.3 | Se90 37%, O3 25%, O14 14% |
| 358 | 4.09 | 0.00 | 9 | Pb104 30%, Se100 7%, O43 6% |

E_defect − E_perfect = −1112.3053 − (−1104.6211) = −7.684 eV.

With the second sampling of k the same atoms gave this.

```
   1 F= -.11122960E+04 E0= -.11122960E+04  d E =-.152000E-55
```

There the difference is −1112.2960 − (−1104.6315) = −7.665 eV. The error bar is √(0.020² + 0.006²), which is rounded to 0.02 eV.

Against the pure elements, with E_F = 0, E_f = −7.684 − (−6.749) = −0.94 ± 0.02 eV. It becomes −0.94 − (−6.93) = 6.00 eV when F-rich and −0.94 − (−5.68) = 4.75 eV when F-poor.

##### Its transition levels

Its lowest states cross where E_F = (−0.94 − (−6.42))/2 = 2.74 eV, from +2 to 0.

#### The Ca-on-K antisite, on site K9

##### Charge +1, from the atoms of charge 0

VASP printed this energy after each step of the relaxation, in eV, and then these last iterations.

```
   1 F= -.11090940E+04 E0= -.11090940E+04  d E =-.203124E-12
   1 F= -.11088515E+04 E0= -.11088515E+04  d E =-.110885E+04
   2 F= -.11094894E+04 E0= -.11094894E+04  d E =-.110949E+04
   3 F= -.11098384E+04 E0= -.11098384E+04  d E =-.110984E+04
   4 F= -.11097644E+04 E0= -.11097644E+04  d E =-.110976E+04
   5 F= -.11099520E+04 E0= -.11099520E+04  d E =-.110995E+04
   6 F= -.11100019E+04 E0= -.11100019E+04  d E =-.111000E+04
   7 F= -.11099877E+04 E0= -.11099877E+04  d E =-.110999E+04
   8 F= -.11100539E+04 E0= -.11100539E+04  d E =-.111005E+04
   9 F= -.11100432E+04 E0= -.11100432E+04  d E =-.111004E+04
  10 F= -.11100765E+04 E0= -.11100765E+04  d E =-.111008E+04
  11 F= -.11100499E+04 E0= -.11100499E+04  d E =-.111005E+04
  12 F= -.11101034E+04 E0= -.11101034E+04  d E =-.111010E+04
  13 F= -.11100956E+04 E0= -.11100956E+04  d E =-.111010E+04
  14 F= -.11101091E+04 E0= -.11101091E+04  d E =-.111011E+04
  15 F= -.11100915E+04 E0= -.11100915E+04  d E =-.111009E+04
  16 F= -.11101131E+04 E0= -.11101131E+04  d E =-.111011E+04
  17 F= -.11100865E+04 E0= -.11100865E+04  d E =-.111009E+04
  18 F= -.11101145E+04 E0= -.11101145E+04  d E =-.111011E+04
  19 F= -.11101144E+04 E0= -.11101144E+04  d E =-.111011E+04
  20 F= -.11101162E+04 E0= -.11101162E+04  d E =-.111012E+04
  21 F= -.11101162E+04 E0= -.11101162E+04  d E =-.111012E+04
  22 F= -.11101187E+04 E0= -.11101187E+04  d E =-.111012E+04
  23 F= -.11101173E+04 E0= -.11101173E+04  d E =-.111012E+04
   1 F= -.11101200E+04 E0= -.11101200E+04  d E =-.138564E-13

       N       E                     dE             d eps       ncg     rms          rms(c)
...
DAV:   3    -0.111012105072E+04    0.44220E-01   -0.15854E-01   792   0.121E+00    0.414E-01
DAV:   4    -0.111012257405E+04   -0.15233E-02   -0.61372E-02   944   0.575E-01    0.382E-01
DAV:   5    -0.111012060892E+04    0.19651E-02   -0.17156E-02   832   0.307E-01    0.126E-01
DAV:   6    -0.111012034629E+04    0.26263E-03   -0.24483E-03   768   0.136E-01    0.831E-02
DAV:   7    -0.111012005011E+04    0.29617E-03   -0.90164E-04   576   0.140E-01    0.364E-02
DAV:   8    -0.111012004769E+04    0.24269E-05   -0.60362E-04   504   0.679E-02
   1 F= -.11101200E+04 E0= -.11101200E+04  d E =-.138564E-13

  free  energy   TOTEN  =     -1110.12004769 eV
  energy  without entropy=    -1110.12004769  energy(sigma->0) =    -1110.12004769
```

At this charge every ion could keep its nominal one. It started from an earlier relaxed structure of charge 0, whose atoms had ended in other places. In 25 steps F fell by 1.03 eV, E0 ended at −1110.1200 eV, and the largest force ended at 0.089 eV/Å. Its electrons are even in number, and this run had no unpaired spins. The relaxation and the second sampling of k took 51 min of wall time on 16 CPU cores.

Its atoms are O 1 to 48, F 49 to 56, K 57 to 79, Ca 80 to 84, Se 85 to 100 and Pb 101 to 104. These are the relaxed atoms nearest to the defect, and any others that moved far.

| Atom | From the defect (Å) | Offset x, y, z (Å) | Moved (Å) |
|---|---|---|---|
| Ca80 (the defect's) | 0.00 | 0.00 0.00 0.00 | 0.10 |
| O6 | 2.26 | −1.20 −1.75 −0.76 | 0.22 |
| O46 | 2.28 | 1.25 −1.45 1.24 | 0.22 |
| F49 | 2.29 | 1.49 −0.34 −1.71 | 0.22 |
| F56 | 2.34 | −1.49 0.32 1.78 | 0.21 |
| O32 | 2.35 | −1.11 1.81 −1.00 | 0.42 |
| O13 | 2.35 | 0.85 2.04 0.81 | 0.51 |
| Pb104 | 3.52 | −1.42 3.00 1.19 | 0.09 |
| K60 | 3.56 | 1.53 2.31 −2.24 | 0.06 |
| K72 | 3.56 | 1.47 −3.02 −1.19 | 0.10 |
| K64 | 3.57 | −1.40 −2.34 2.31 | 0.12 |
| K63 | 3.69 | 0.67 0.73 3.55 | 0.09 |
| K57 | 3.73 | −3.73 −0.20 0.06 | 0.05 |
| K68 | 3.76 | 3.76 −0.06 0.11 | 0.17 |
| O14 | 4.33 | 2.89 2.07 2.47 | 0.36 |

VASP's levels round the last filled one were these, in eV.

```
 k-point     1 :       0.2300   -0.2300    0.3330
  band No.  band energies     occupation
    348      -0.7329      2.00000
    349      -0.7198      2.00000
    350      -0.6594      2.00000
    351      -0.6064      2.00000
    352      -0.5599      2.00000
    353      -0.4290      2.00000
    354       3.9021      0.00000
    355       4.0777      0.00000
    356       4.1876      0.00000
    357       4.2347      0.00000
    358       4.2650      0.00000
    359       4.3354      0.00000
```

The mean potential at the atoms differs from the perfect cell's so that −0.060 eV is added to each, and the perfect cell's highest filled level, −0.549 eV, is taken away. The shares are from VASP's projections on the atoms.

| Band | Level (eV) | Filling | Atoms spanned | Largest shares |
|---|---|---|---|---|
| 353 | 0.06 | 1.00 | 19.3 | Pb101 12%, O23 10%, O47 8% |
| 354 | 4.39 | 0.00 | 29.2 | Pb104 10%, Se89 8%, O13 6% |

VASP's potentials at the atoms were these, in eV.

```
       1 -77.6084       2 -77.7551       3 -77.8533       4 -77.8922       5 -77.5044
       6 -77.9917       7 -77.7026       8 -77.8054       9 -77.5006      10 -77.7981
      11 -78.0385      12 -77.6692      13 -78.2436      14 -77.9710      15 -77.9006
      16 -77.8668      17 -77.6707      18 -77.9464      19 -77.6614      20 -77.5060
      21 -77.7000      22 -77.5847      23 -77.7291      24 -77.7525      25 -77.5251
      26 -77.6544      27 -77.8232      28 -77.8690      29 -77.5678      30 -77.7170
      31 -77.8095      32 -78.1010      33 -77.6640      34 -77.8973      35 -78.0772
      36 -77.7418      37 -78.0652      38 -77.9416      39 -77.8474      40 -77.8659
      41 -77.7951      42 -77.9425      43 -77.8275      44 -77.6307      45 -77.7800
      46 -77.9704      47 -77.7549      48 -77.9054      49 -82.5681      50 -81.9009
      51 -82.0990      52 -82.3039      53 -81.8995      54 -81.8678      55 -82.1765
      56 -82.7277      57 -15.3973      58 -14.8729      59 -15.2758      60 -15.1138
      61 -15.1219      62 -15.4031      63 -15.4008      64 -15.3452      65 -14.6784
      66 -14.9781      67 -15.1666      68 -15.4969      69 -14.9924      70 -15.3624
      71 -15.0122      72 -15.2213      73 -15.3519      74 -15.3534      75 -15.2640
      76 -14.7061      77 -14.7078      78 -15.0683      79 -15.2576      80 -51.1680
      81 -50.2823      82 -50.5032      83 -50.5900      84 -50.7142      85 -64.2989
      86 -64.0769      87 -64.0368      88 -64.0558      89 -64.3704      90 -64.0665
      91 -64.0007      92 -64.2166      93 -64.2184      94 -63.9927      95 -64.1207
      96 -64.2158      97 -64.3239      98 -64.2787      99 -64.1189     100 -64.2148
     101-101.8174     102-101.9414     103-101.8701     104-102.0770
```

The point-charge model gives +0.127 eV for the images. Beyond 4.92 Å the 75 far atoms' potentials differ from the model's by −0.070 V, with a scatter of 0.048 V. So E_corr = 0.127 − (+1)(−0.070) = +0.197 eV.

E_defect − E_perfect = −1110.1200 − (−1104.6211) = −5.499 eV.

With the second sampling of k the same atoms gave this.

```
   1 F= -.11101260E+04 E0= -.11101260E+04  d E =-.120594E-34
```

There the difference is −1110.1260 − (−1104.6315) = −5.495 eV. The error bar is √(0.004² + 0.048² + 0.004²), which is rounded to 0.05 eV.

Against the pure elements, with E_F = 0, E_f = −5.499 + (0.197) + (−5.710) − (−6.749) + (+1)(−1.049) = −5.31 ± 0.05 eV. It becomes −5.31 + (−2.90) − (−6.93) = −1.28 eV when F-rich and −5.31 + (−2.45) − (−5.68) = −2.08 eV when F-poor.

Another start ended at nearly the same energy, in 38 min of wall time on 16 CPU cores.

```
1 F= -.11101139E+04 E0= -.11101139E+04  d E =-.148110E-55
```

##### Charge 0, from the atoms of charge +1

VASP printed this energy after each step of the relaxation, in eV, and then these last iterations.

```
   1 F= -.11061598E+04 E0= -.11061598E+04  d E =-.461597E-07  mag=     1.0000
   1 F= -.11056260E+04 E0= -.11056260E+04  d E =-.110563E+04  mag=     1.0000
   2 F= -.11062846E+04 E0= -.11062846E+04  d E =-.110628E+04  mag=     1.0000
   3 F= -.11064147E+04 E0= -.11064147E+04  d E =-.110641E+04  mag=     1.0000
   4 F= -.11065060E+04 E0= -.11065060E+04  d E =-.110651E+04  mag=     1.0000
   5 F= -.11065413E+04 E0= -.11065413E+04  d E =-.110654E+04  mag=     1.0000
   6 F= -.11065484E+04 E0= -.11065484E+04  d E =-.110655E+04  mag=     1.0000
   7 F= -.11066164E+04 E0= -.11066164E+04  d E =-.110662E+04  mag=     1.0000
   8 F= -.11066148E+04 E0= -.11066148E+04  d E =-.110661E+04  mag=     1.0000
   9 F= -.11066991E+04 E0= -.11066991E+04  d E =-.110670E+04  mag=     1.0000
  10 F= -.11067135E+04 E0= -.11067135E+04  d E =-.110671E+04  mag=     1.0000
  11 F= -.11067812E+04 E0= -.11067812E+04  d E =-.110678E+04  mag=     1.0000
  12 F= -.11067559E+04 E0= -.11067559E+04  d E =-.110676E+04  mag=     1.0000
  13 F= -.11068475E+04 E0= -.11068475E+04  d E =-.110685E+04  mag=     1.0000
  14 F= -.11068860E+04 E0= -.11068860E+04  d E =-.110689E+04  mag=     1.0000
  15 F= -.11068793E+04 E0= -.11068793E+04  d E =-.110688E+04  mag=     1.0000
  16 F= -.11069027E+04 E0= -.11069027E+04  d E =-.110690E+04  mag=     1.0000
  17 F= -.11068971E+04 E0= -.11068971E+04  d E =-.110690E+04  mag=     1.0000
  18 F= -.11069162E+04 E0= -.11069162E+04  d E =-.110692E+04  mag=     1.0000
  19 F= -.11069065E+04 E0= -.11069065E+04  d E =-.110691E+04  mag=     1.0000
  20 F= -.11069207E+04 E0= -.11069207E+04  d E =-.110692E+04  mag=     1.0000
  21 F= -.11068991E+04 E0= -.11068991E+04  d E =-.110690E+04  mag=     1.0000
  22 F= -.11069272E+04 E0= -.11069272E+04  d E =-.110693E+04  mag=     1.0000
  23 F= -.11069237E+04 E0= -.11069237E+04  d E =-.110692E+04  mag=     1.0000
  24 F= -.11069298E+04 E0= -.11069298E+04  d E =-.110693E+04  mag=     1.0000
  25 F= -.11069195E+04 E0= -.11069195E+04  d E =-.110692E+04  mag=     1.0000
  26 F= -.11069266E+04 E0= -.11069266E+04  d E =-.110693E+04  mag=     1.0000
  27 F= -.11068910E+04 E0= -.11068910E+04  d E =-.110689E+04  mag=     1.0000
  28 F= -.11069278E+04 E0= -.11069278E+04  d E =-.110693E+04  mag=     1.0000
  29 F= -.11069212E+04 E0= -.11069212E+04  d E =-.110692E+04  mag=     1.0000
   1 F= -.11069217E+04 E0= -.11069217E+04  d E =-.900173E-20  mag=     1.0000

       N       E                     dE             d eps       ncg     rms          rms(c)
DAV:   1    -0.110692172855E+04   -0.11069E+04   -0.21065E-05   824   0.649E-03    0.265E-03
DAV:   2    -0.110692172931E+04   -0.76077E-06   -0.51420E-06   784   0.624E-03    0.270E-03
DAV:   3    -0.110692172950E+04   -0.18333E-06   -0.23508E-06   784   0.356E-03
   1 F= -.11069217E+04 E0= -.11069217E+04  d E =-.900173E-20  mag=     1.0000

  free  energy   TOTEN  =     -1106.92172950 eV
  energy  without entropy=    -1106.92172950  energy(sigma->0) =    -1106.92172950
```

It has 1 electron more than the nominal charges would give. It started from an earlier relaxed structure of charge +1, whose atoms had ended in other places. In 31 steps F fell by 0.76 eV, E0 ended at −1106.9217 eV, and the largest force ended at 0.518 eV/Å. The cell's moment is 1.00 μB. The relaxation and the second sampling of k took 130 min of wall time on 16 CPU cores.

Its atoms are O 1 to 48, F 49 to 56, K 57 to 79, Ca 80 to 84, Se 85 to 100 and Pb 101 to 104. These are the relaxed atoms nearest to the defect, and any others that moved far or hold much spin, with the moments that VASP found in their spheres.

| Atom | From the defect (Å) | Offset x, y, z (Å) | Moved (Å) | Moment (μB) |
|---|---|---|---|---|
| Ca80 (the defect's) | 0.00 | 0.00 0.00 0.00 | 0.18 | 0.00 |
| O13 | 2.23 | 1.53 1.44 0.75 | 1.36 | 0.03 |
| O6 | 2.28 | −1.23 −1.76 −0.76 | 0.17 | 0.00 |
| O32 | 2.28 | −1.08 1.67 −1.12 | 0.63 | 0.02 |
| F49 | 2.32 | 1.44 −0.39 −1.78 | 0.20 | 0.00 |
| O46 | 2.33 | 1.12 −1.64 1.23 | 0.21 | 0.00 |
| F56 | 2.34 | −1.48 0.36 1.77 | 0.24 | 0.00 |
| K64 | 3.55 | −1.44 −2.33 2.26 | 0.15 | 0.00 |
| K60 | 3.55 | 1.54 2.33 −2.19 | 0.10 | 0.00 |
| K72 | 3.57 | 1.43 −3.04 −1.19 | 0.16 | 0.00 |
| K63 | 3.66 | 0.68 0.80 3.51 | 0.13 | 0.00 |
| K57 | 3.67 | −3.67 −0.08 −0.06 | 0.16 | 0.00 |
| Pb104 | 3.69 | −1.41 3.18 1.23 | 0.13 | 0.27 |
| K68 | 3.73 | 3.73 −0.08 0.06 | 0.13 | 0.00 |
| O31 | 4.18 | −3.02 0.96 −2.73 | 0.33 | 0.00 |
| O48 | 4.34 | 3.19 −0.97 2.78 | 0.41 | 0.01 |
| O14 | 4.74 | 3.05 2.53 2.59 | 0.82 | 0.01 |
| O27 | 4.94 | −4.04 2.82 −0.26 | 0.30 | 0.03 |
| O38 | 5.30 | −4.62 1.60 2.04 | 0.32 | 0.01 |
| O19 | 7.46 | 5.26 2.67 4.57 | 0.39 | 0.00 |
| O20 | 8.07 | −2.20 −5.03 5.92 | 0.37 | 0.00 |

VASP's levels round the last filled one were these, in eV.

```
 spin component 1
 k-point     1 :       0.2300   -0.2300    0.3330
  band No.  band energies     occupation
    349      -0.7298      1.00000
    350      -0.7042      1.00000
    351      -0.6349      1.00000
    352      -0.5310      1.00000
    353      -0.4632      1.00000
    354       2.4772      1.00000
    355       3.9327      0.00000
    356       4.0745      0.00000
    357       4.1836      0.00000
    358       4.2337      0.00000
    359       4.2865      0.00000
    360       4.3357      0.00000
 spin component 2
 k-point     1 :       0.2300   -0.2300    0.3330
  band No.  band energies     occupation
    348      -0.7341      1.00000
    349      -0.7170      1.00000
    350      -0.6864      1.00000
    351      -0.6215      1.00000
    352      -0.5168      1.00000
    353      -0.4560      1.00000
    354       3.5447      0.00000
    355       3.9469      0.00000
    356       4.1811      0.00000
    357       4.2452      0.00000
    358       4.2616      0.00000
    359       4.3141      0.00000
```

The mean potential at the atoms differs from the perfect cell's so that −0.065 eV is added to each, and the perfect cell's highest filled level, −0.549 eV, is taken away. The shares are from VASP's projections on the atoms.

| Spin | Band | Level (eV) | Filling | Atoms spanned | Largest shares |
|---|---|---|---|---|---|
| up | 354 | 2.96 | 1.00 | 3.5 | Pb104 52%, O27 5%, O13 4% |
| up | 355 | 4.42 | 0.00 | 21.5 | Pb103 11%, Se100 9%, Se92 8% |
| down | 353 | 0.03 | 1.00 | 30.5 | Pb101 7%, O17 6%, O23 5% |
| down | 354 | 4.03 | 0.00 | 6.4 | Pb104 37%, Se89 5%, Se97 5% |

E_defect − E_perfect = −1106.9217 − (−1104.6211) = −2.301 eV.

With the second sampling of k the same atoms gave this.

```
   1 F= -.11069297E+04 E0= -.11069297E+04  d E =-.810642E-16  mag=     1.0000
```

There the difference is −1106.9297 − (−1104.6315) = −2.298 eV. The error bar is √(0.002² + 0.014²), which is rounded to 0.02 eV.

Against the pure elements, with E_F = 0, E_f = −2.301 + (−5.710) − (−6.749) = −1.26 ± 0.02 eV. It becomes −1.26 + (−2.90) − (−6.93) = 2.77 eV when F-rich and −1.26 + (−2.45) − (−5.68) = 1.97 eV when F-poor.

Another start ended at nearly the same energy, in 124 min of wall time on 16 CPU cores.

```
1 F= -.11069184E+04 E0= -.11069184E+04  d E =-.140040E-60  mag=     1.0000
```

##### Charge −1

VASP printed this energy after each step of the relaxation, in eV, and then these last iterations.

```
   1 F= -.11007211E+04 E0= -.11007211E+04  d E =-.709855E-04
   1 F= -.11018334E+04 E0= -.11018334E+04  d E =-.110183E+04
   2 F= -.11017919E+04 E0= -.11017919E+04  d E =-.110179E+04
   3 F= -.11024303E+04 E0= -.11024303E+04  d E =-.110243E+04
   4 F= -.11022939E+04 E0= -.11022939E+04  d E =-.110229E+04
   5 F= -.11025974E+04 E0= -.11025974E+04  d E =-.110260E+04
   6 F= -.11028910E+04 E0= -.11028910E+04  d E =-.110289E+04
   7 F= -.11028285E+04 E0= -.11028285E+04  d E =-.110283E+04
   8 F= -.11030811E+04 E0= -.11030811E+04  d E =-.110308E+04
   9 F= -.11028379E+04 E0= -.11028379E+04  d E =-.110284E+04
  10 F= -.11032202E+04 E0= -.11032202E+04  d E =-.110322E+04
  11 F= -.11030301E+04 E0= -.11030301E+04  d E =-.110303E+04
  12 F= -.11033456E+04 E0= -.11033456E+04  d E =-.110335E+04
  13 F= -.11033852E+04 E0= -.11033852E+04  d E =-.110339E+04
  14 F= -.11033731E+04 E0= -.11033731E+04  d E =-.110337E+04
  15 F= -.11032082E+04 E0= -.11032082E+04  d E =-.110321E+04
  16 F= -.11036723E+04 E0= -.11036723E+04  d E =-.110367E+04
  17 F= -.11034771E+04 E0= -.11034771E+04  d E =-.110348E+04
  18 F= -.11038787E+04 E0= -.11038787E+04  d E =-.110388E+04
  19 F= -.11039516E+04 E0= -.11039516E+04  d E =-.110395E+04
  20 F= -.11040160E+04 E0= -.11040160E+04  d E =-.110402E+04
  21 F= -.11040965E+04 E0= -.11040965E+04  d E =-.110410E+04
  22 F= -.11041271E+04 E0= -.11041271E+04  d E =-.110413E+04
  23 F= -.11041494E+04 E0= -.11041494E+04  d E =-.110415E+04
  24 F= -.11040419E+04 E0= -.11040419E+04  d E =-.110404E+04
  25 F= -.11043692E+04 E0= -.11043692E+04  d E =-.110437E+04
  26 F= -.11043135E+04 E0= -.11043135E+04  d E =-.110431E+04
  27 F= -.11044904E+04 E0= -.11044904E+04  d E =-.110449E+04
  28 F= -.11045762E+04 E0= -.11045762E+04  d E =-.110458E+04
  29 F= -.11045712E+04 E0= -.11045712E+04  d E =-.110457E+04
  30 F= -.11046715E+04 E0= -.11046715E+04  d E =-.110467E+04
  31 F= -.11046506E+04 E0= -.11046506E+04  d E =-.110465E+04
  32 F= -.11047193E+04 E0= -.11047193E+04  d E =-.110472E+04
  33 F= -.11047722E+04 E0= -.11047722E+04  d E =-.110477E+04
  34 F= -.11048189E+04 E0= -.11048189E+04  d E =-.110482E+04
  35 F= -.11048203E+04 E0= -.11048203E+04  d E =-.110482E+04
  36 F= -.11048419E+04 E0= -.11048419E+04  d E =-.110484E+04
  37 F= -.11048589E+04 E0= -.11048589E+04  d E =-.110486E+04
  38 F= -.11048974E+04 E0= -.11048974E+04  d E =-.110490E+04
  39 F= -.11048945E+04 E0= -.11048945E+04  d E =-.110489E+04
  40 F= -.11049272E+04 E0= -.11049272E+04  d E =-.110493E+04
  41 F= -.11049296E+04 E0= -.11049296E+04  d E =-.110493E+04
  42 F= -.11049549E+04 E0= -.11049549E+04  d E =-.110495E+04
  43 F= -.11049431E+04 E0= -.11049431E+04  d E =-.110494E+04
  44 F= -.11049790E+04 E0= -.11049790E+04  d E =-.110498E+04
  45 F= -.11049439E+04 E0= -.11049439E+04  d E =-.110494E+04
  46 F= -.11050140E+04 E0= -.11050140E+04  d E =-.110501E+04
  47 F= -.11050233E+04 E0= -.11050233E+04  d E =-.110502E+04
  48 F= -.11050189E+04 E0= -.11050189E+04  d E =-.110502E+04
  49 F= -.11050389E+04 E0= -.11050389E+04  d E =-.110504E+04
  50 F= -.11050180E+04 E0= -.11050180E+04  d E =-.110502E+04
  51 F= -.11050482E+04 E0= -.11050482E+04  d E =-.110505E+04
  52 F= -.11050577E+04 E0= -.11050577E+04  d E =-.110506E+04
  53 F= -.11050563E+04 E0= -.11050563E+04  d E =-.110506E+04
  54 F= -.11050640E+04 E0= -.11050640E+04  d E =-.110506E+04
  55 F= -.11050639E+04 E0= -.11050639E+04  d E =-.110506E+04
  56 F= -.11050737E+04 E0= -.11050737E+04  d E =-.110507E+04
  57 F= -.11050679E+04 E0= -.11050679E+04  d E =-.110507E+04
  58 F= -.11050803E+04 E0= -.11050803E+04  d E =-.110508E+04
  59 F= -.11050744E+04 E0= -.11050744E+04  d E =-.110507E+04
   1 F= -.11050744E+04 E0= -.11050744E+04  d E =-.157136E-37

       N       E                     dE             d eps       ncg     rms          rms(c)
DAV:   1    -0.110507438694E+04   -0.11051E+04   -0.35629E-04   488   0.677E-02    0.264E-02
DAV:   2    -0.110507436365E+04    0.23290E-04   -0.11089E-04   416   0.345E-02    0.162E-02
DAV:   3    -0.110507436317E+04    0.47521E-06   -0.16602E-04   408   0.339E-02    0.103E-02
DAV:   4    -0.110507436428E+04   -0.11033E-05   -0.52813E-05   392   0.246E-02
   1 F= -.11050744E+04 E0= -.11050744E+04  d E =-.157136E-37

  free  energy   TOTEN  =     -1105.07436428 eV
  energy  without entropy=    -1105.07436428  energy(sigma->0) =    -1105.07436428
```

It has 2 electrons more than the nominal charges would give. It started from the perfect crystal's positions, slightly shaken. In 61 steps F fell by 4.35 eV, E0 ended at −1105.0744 eV, and the largest force ended at 0.192 eV/Å. The relaxation hadn't ended, with about 0.07 eV still to gain, so the energy is an upper bound. Its electrons are even in number, and this run had no unpaired spins. The relaxation and the second sampling of k took 118 min of wall time on 16 CPU cores.

Its atoms are O 1 to 48, F 49 to 56, K 57 to 79, Ca 80 to 84, Se 85 to 100 and Pb 101 to 104. These are the relaxed atoms nearest to the defect, and any others that moved far.

| Atom | From the defect (Å) | Offset x, y, z (Å) | Moved (Å) |
|---|---|---|---|
| Ca80 (the defect's) | 0.00 | 0.00 0.00 0.00 | 0.39 |
| O13 | 2.17 | 0.10 2.17 −0.03 | 1.42 |
| O6 | 2.32 | −0.81 −2.15 −0.34 | 0.45 |
| F49 | 2.34 | 1.70 −0.34 −1.58 | 0.20 |
| O46 | 2.38 | 1.43 −1.23 1.46 | 0.33 |
| O32 | 2.40 | −1.73 0.43 −1.61 | 2.22 |
| F56 | 2.41 | −1.35 0.32 1.97 | 0.28 |
| Se96 | 3.53 | −1.86 2.04 −2.19 | 0.39 |
| K57 | 3.55 | −3.52 −0.19 0.42 | 0.18 |
| Pb104 | 3.60 | −1.13 3.14 1.33 | 0.10 |
| K64 | 3.62 | −1.22 −2.35 2.47 | 0.22 |
| K60 | 3.63 | 1.87 2.46 −1.90 | 0.14 |
| K72 | 3.65 | 1.77 −3.03 −1.00 | 0.24 |
| K70 | 3.69 | −0.22 −0.75 −3.60 | 0.32 |
| Se89 | 4.69 | 2.81 3.38 1.62 | 0.31 |
| O31 | 4.87 | −3.26 1.79 −3.15 | 1.46 |
| O12 | 6.97 | −5.09 −2.38 −4.12 | 0.40 |
| O26 | 7.25 | −5.49 0.49 −4.72 | 0.92 |
| O40 | 7.79 | 5.93 −0.45 5.03 | 0.36 |
| O42 | 8.92 | 0.43 4.84 −7.48 | 0.39 |
| O25 | 8.94 | 0.17 −4.42 7.77 | 0.87 |
| K65 | 9.39 | 6.49 −1.21 −6.67 | 0.36 |

VASP's levels round the last filled one were these, in eV.

```
 k-point     1 :       0.2300   -0.2300    0.3330
  band No.  band energies     occupation
    349      -0.5921      2.00000
    350      -0.5771      2.00000
    351      -0.2903      2.00000
    352      -0.0608      2.00000
    353       0.0962      2.00000
    354       1.5819      2.00000
    355       3.8975      0.00000
    356       4.0920      0.00000
    357       4.1765      0.00000
    358       4.2339      0.00000
    359       4.2675      0.00000
    360       4.3344      0.00000
```

The mean potential at the atoms differs from the perfect cell's so that −0.089 eV is added to each, and the perfect cell's highest filled level, −0.549 eV, is taken away. The shares are from VASP's projections on the atoms.

| Band | Level (eV) | Filling | Atoms spanned | Largest shares |
|---|---|---|---|---|
| 351 | 0.17 | 1.00 | 2.7 | O13 60%, O32 6%, Ca80 5% |
| 352 | 0.40 | 1.00 | 2.8 | O13 57%, O31 10%, Se96 10% |
| 353 | 0.56 | 1.00 | 4.1 | O13 42%, Pb104 23%, O45 6% |
| 354 | 2.04 | 1.00 | 3.4 | Se89 46%, O14 21%, O3 16% |
| 355 | 4.36 | 0.00 | 23.5 | Se100 10%, Pb103 8%, Pb101 8% |

VASP's potentials at the atoms were these, in eV.

```
       1 -77.7756       2 -77.9368       3 -77.3385       4 -77.8223       5 -77.6552
       6 -77.9037       7 -77.8737       8 -77.9644       9 -77.6645      10 -77.9327
      11 -78.0275      12 -77.7112      13 -75.7488      14 -77.1432      15 -78.0583
      16 -77.9583      17 -77.7669      18 -78.1358      19 -77.6883      20 -77.5197
      21 -77.5793      22 -77.6099      23 -77.8521      24 -77.7322      25 -77.5330
      26 -77.6945      27 -77.7168      28 -77.8262      29 -77.6827      30 -77.6827
      31 -77.2661      32 -77.4453      33 -77.2845      34 -77.9955      35 -77.9983
      36 -77.8525      37 -77.8251      38 -77.9382      39 -77.9243      40 -78.0124
      41 -77.7838      42 -78.1272      43 -77.8279      44 -77.6428      45 -77.7878
      46 -77.8139      47 -77.9126      48 -77.8433      49 -82.4313      50 -82.1272
      51 -82.3314      52 -82.2340      53 -82.1538      54 -82.0205      55 -82.2992
      56 -82.5480      57 -15.4070      58 -14.9553      59 -15.5653      60 -14.7920
      61 -15.0828      62 -15.5419      63 -15.2890      64 -15.3848      65 -14.8275
      66 -15.2471      67 -15.2553      68 -15.3694      69 -14.8483      70 -15.2571
      71 -15.0330      72 -15.3780      73 -15.6181      74 -15.4588      75 -15.3396
      76 -14.8670      77 -14.8855      78 -15.3259      79 -15.4317      80 -50.4525
      81 -50.6464      82 -50.4655      83 -50.6593      84 -50.8730      85 -64.2548
      86 -64.2972      87 -64.1774      88 -64.2245      89 -62.1212      90 -64.0746
      91 -64.0382      92 -64.3730      93 -64.1592      94 -64.0981      95 -64.2060
      96 -63.7216      97 -64.2369      98 -64.2087      99 -64.1624     100 -64.3994
     101-102.0400     102-101.8168     103-102.1173     104-101.3801
```

Se89, 4.7 Å away, lies 2.2 V from the far atoms' median. So the alignment leaves out O3.

The point-charge model gives +0.127 eV for the images. Beyond 4.92 Å the 73 remaining far atoms' potentials differ from the model's by −0.061 V, with a scatter of 0.104 V. So E_corr = 0.127 − (−1)(−0.061) = +0.066 eV.

E_defect − E_perfect = −1105.0744 − (−1104.6211) = −0.453 eV.

With the second sampling of k the same atoms gave this.

```
   1 F= -.11050677E+04 E0= -.11050677E+04  d E =-.231187E-13
```

There the difference is −1105.0677 − (−1104.6315) = −0.436 eV. The error bar is √(0.017² + 0.104² + 0.069²), which is rounded to 0.13 eV.

Against the pure elements, with E_F = 0, E_f = −0.453 + (0.066) + (−5.710) − (−6.749) + (−1)(−1.049) = 1.70 ± 0.13 eV. It becomes 1.70 + (−2.90) − (−6.93) = 5.73 eV when F-rich and 1.70 + (−2.45) − (−5.68) = 4.93 eV when F-poor.

##### Its transition levels

Its lowest states cross where E_F = (1.70 − (−5.31))/2 = 3.51 eV, from +1 to −1.

#### The Ca-on-Pb antisite, on site Pb1

##### Charge +2, started with one Se oxidised by two

VASP printed this energy after each step of the relaxation, in eV, and then these last iterations.

```
   1 F= -.10580596E+04 E0= -.10580564E+04  d E =-.638088E-02
   1 F= -.10568496E+04 E0= -.10568462E+04  d E =-.105685E+04
   2 F= -.10584909E+04 E0= -.10584872E+04  d E =-.105849E+04
   3 F= -.10585762E+04 E0= -.10585739E+04  d E =-.105858E+04
   4 F= -.10586013E+04 E0= -.10586012E+04  d E =-.105860E+04
   5 F= -.10588046E+04 E0= -.10588046E+04  d E =-.105880E+04
   6 F= -.10591251E+04 E0= -.10591251E+04  d E =-.105913E+04
   7 F= -.10590589E+04 E0= -.10590589E+04  d E =-.105906E+04
   8 F= -.10593618E+04 E0= -.10593618E+04  d E =-.105936E+04
   9 F= -.10590931E+04 E0= -.10590931E+04  d E =-.105909E+04
  10 F= -.10594402E+04 E0= -.10594402E+04  d E =-.105944E+04
  11 F= -.10593823E+04 E0= -.10593823E+04  d E =-.105938E+04
  12 F= -.10595030E+04 E0= -.10595030E+04  d E =-.105950E+04
  13 F= -.10594920E+04 E0= -.10594920E+04  d E =-.105949E+04
  14 F= -.10594975E+04 E0= -.10594975E+04  d E =-.105950E+04
  15 F= -.10594319E+04 E0= -.10594319E+04  d E =-.105943E+04
  16 F= -.10594966E+04 E0= -.10594966E+04  d E =-.105950E+04
  17 F= -.10595109E+04 E0= -.10595109E+04  d E =-.105951E+04
  18 F= -.10595288E+04 E0= -.10595288E+04  d E =-.105953E+04
  19 F= -.10595461E+04 E0= -.10595461E+04  d E =-.105955E+04
  20 F= -.10595406E+04 E0= -.10595406E+04  d E =-.105954E+04
  21 F= -.10595591E+04 E0= -.10595591E+04  d E =-.105956E+04
  22 F= -.10595439E+04 E0= -.10595439E+04  d E =-.105954E+04
  23 F= -.10595762E+04 E0= -.10595762E+04  d E =-.105958E+04
  24 F= -.10595538E+04 E0= -.10595538E+04  d E =-.105955E+04
  25 F= -.10595908E+04 E0= -.10595908E+04  d E =-.105959E+04
  26 F= -.10595785E+04 E0= -.10595785E+04  d E =-.105958E+04
  27 F= -.10595936E+04 E0= -.10595936E+04  d E =-.105959E+04
  28 F= -.10595865E+04 E0= -.10595865E+04  d E =-.105959E+04
  29 F= -.10595945E+04 E0= -.10595945E+04  d E =-.105959E+04
  30 F= -.10595890E+04 E0= -.10595890E+04  d E =-.105959E+04
  31 F= -.10595953E+04 E0= -.10595953E+04  d E =-.105960E+04
   1 F= -.10595932E+04 E0= -.10595932E+04  d E =-.161444E-29

       N       E                     dE             d eps       ncg     rms          rms(c)
...
DAV:   3    -0.105959446040E+04    0.83941E-01   -0.20794E-01   784   0.146E+00    0.459E-01
DAV:   4    -0.105959577787E+04   -0.13175E-02   -0.10000E-01   856   0.724E-01    0.373E-01
DAV:   5    -0.105959397942E+04    0.17984E-02   -0.20838E-02   880   0.354E-01    0.138E-01
DAV:   6    -0.105959365549E+04    0.32393E-03   -0.23682E-03   736   0.139E-01    0.951E-02
DAV:   7    -0.105959325395E+04    0.40155E-03   -0.94961E-04   600   0.139E-01    0.377E-02
DAV:   8    -0.105959323401E+04    0.19935E-04   -0.92707E-04   608   0.867E-02
   1 F= -.10595932E+04 E0= -.10595932E+04  d E =-.161444E-29

  free  energy   TOTEN  =     -1059.59323401 eV
  energy  without entropy=    -1059.59323401  energy(sigma->0) =    -1059.59323401
```

It has 2 holes more than the nominal charges would give. It started from the atoms of charge 0, with that cation's neighbours drawn in. In 33 steps F fell by 1.53 eV, E0 ended at −1059.5932 eV, and the largest force ended at 0.089 eV/Å. Its electrons are even in number, and this run had no unpaired spins. The relaxation and the second sampling of k took 106 min of wall time on 16 CPU cores.

Its atoms are O 1 to 48, F 49 to 56, K 57 to 80, Ca 81 to 85, Se 86 to 101 and Pb 102 to 104. These are the relaxed atoms nearest to the defect, and any others that moved far.

| Atom | From the defect (Å) | Offset x, y, z (Å) | Moved (Å) |
|---|---|---|---|
| Ca83 (the defect's) | 0.00 | 0.00 0.00 0.00 | 0.17 |
| O10 | 2.31 | −0.20 0.76 2.17 | 0.18 |
| O15 | 2.34 | −0.29 −2.18 0.81 | 0.06 |
| F51 | 2.36 | 0.34 2.19 −0.82 | 0.45 |
| O17 | 2.39 | −1.07 −0.61 −2.05 | 0.45 |
| O23 | 2.40 | 2.33 0.07 0.61 | 0.45 |
| O42 | 2.42 | −2.29 0.72 0.30 | 0.37 |
| K66 | 3.42 | −1.22 2.98 1.14 | 0.30 |
| Se87 | 3.44 | −1.37 −2.32 2.14 | 0.15 |
| O24 | 3.47 | 1.17 0.21 −3.26 | 0.30 |
| Se91 | 3.58 | −0.16 −0.84 −3.48 | 0.26 |
| Se101 | 3.63 | −3.61 −0.14 −0.31 | 0.12 |
| Se93 | 3.63 | 3.60 0.05 −0.53 | 0.22 |
| Se88 | 3.70 | 0.83 0.77 3.53 | 0.14 |
| K75 | 3.81 | −1.99 2.32 −2.28 | 0.40 |
| O40 | 4.56 | −4.21 0.88 −1.53 | 0.61 |
| O38 | 5.07 | 0.09 3.06 −4.04 | 0.49 |
| O43 | 5.38 | 2.26 4.48 −1.95 | 0.36 |
| K64 | 5.48 | 3.48 −0.90 −4.13 | 0.38 |
| K80 | 5.67 | 0.01 5.59 −0.98 | 0.37 |
| F56 | 6.06 | 3.20 2.68 −4.40 | 0.56 |
| O14 | 6.18 | −1.99 −4.58 −3.64 | 0.45 |
| O44 | 6.19 | −4.93 −3.65 −0.78 | 0.41 |
| K78 | 6.40 | 5.67 2.90 0.73 | 0.34 |

These pairs are much closer than any of their kind in the perfect crystal: Ca–Ca at 3.87 Å.

VASP's levels round the last filled one were these, in eV.

```
 k-point     1 :       0.2300   -0.2300    0.3330
  band No.  band energies     occupation
    344      -0.8405      2.00000
    345      -0.8144      2.00000
    346      -0.7583      2.00000
    347      -0.7382      2.00000
    348      -0.6748      2.00000
    349      -0.6419      2.00000
    350       0.7812      0.00000
    351       3.6225      0.00000
    352       3.7343      0.00000
    353       3.8605      0.00000
    354       3.9368      0.00000
    355       4.0508      0.00000
```

The mean potential at the atoms differs from the perfect cell's so that +0.139 eV is added to each, and the perfect cell's highest filled level, −0.549 eV, is taken away. The shares are from VASP's projections on the atoms.

| Band | Level (eV) | Filling | Atoms spanned | Largest shares |
|---|---|---|---|---|
| 349 | 0.05 | 1.00 | 10.4 | O1 18%, Se87 15%, O15 13% |
| 350 | 1.47 | 0.00 | 6.1 | Pb104 34%, O27 11%, O45 11% |
| 351 | 4.31 | 0.00 | 9.3 | Pb102 28%, Se90 9%, O3 7% |

VASP's potentials at the atoms were these, in eV.

```
       1 -77.5108       2 -77.6905       3 -78.4583       4 -77.8386       5 -77.5189
       6 -77.7240       7 -77.8443       8 -78.0411       9 -77.6908      10 -77.6253
      11 -78.0729      12 -77.6534      13 -78.9336      14 -78.4459      15 -77.6116
      16 -77.9648      17 -77.8627      18 -77.9564      19 -77.7377      20 -77.5747
      21 -77.6814      22 -77.7628      23 -77.8400      24 -77.9777      25 -77.6898
      26 -77.8190      27 -79.1543      28 -78.2466      29 -77.6167      30 -78.1245
      31 -78.2360      32 -78.9258      33 -78.1464      34 -77.9741      35 -78.8846
      36 -77.7760      37 -78.4716      38 -78.5005      39 -78.0039      40 -77.8920
      41 -77.6805      42 -77.8040      43 -78.5103      44 -78.3817      45 -79.1887
      46 -77.6657      47 -77.8209      48 -77.7990      49 -81.9911      50 -82.0087
      51 -82.5742      52 -82.3519      53 -82.0392      54 -81.9000      55 -82.3000
      56 -83.5654      57 -15.6602      58 -15.1010      59 -15.3044      60 -15.3062
      61 -15.1103      62 -15.3628      63 -15.4836      64 -15.4339      65 -15.0456
      66 -14.7085      67 -15.1744      68 -15.2298      69 -15.4970      70 -15.0999
      71 -15.3760      72 -15.2562      73 -15.2613      74 -15.6094      75 -15.3941
      76 -15.4914      77 -15.1138      78 -14.9697      79 -15.1101      80 -15.4178
      81 -50.4725      82 -50.6064      83 -50.8727      84 -50.4330      85 -51.0255
      86 -64.1846      87 -63.9664      88 -64.0189      89 -64.2158      90 -64.8938
      91 -64.2671      92 -64.0365      93 -64.2604      94 -64.6167      95 -64.1366
      96 -64.1348      97 -64.7092      98 -64.8988      99 -64.0865     100 -64.9103
     101 -64.2179     102-102.2980     103-102.0035     104-103.2602
```

The point-charge model gives +0.508 eV for the images. Beyond 4.92 Å the 73 far atoms' potentials differ from the model's by +0.315 V, with a scatter of 0.390 V. So E_corr = 0.508 − (+2)(0.315) = −0.121 eV.

E_defect − E_perfect = −1059.5932 − (−1104.6211) = 45.028 eV.

With the second sampling of k the same atoms gave this.

```
   1 F= -.10595673E+04 E0= -.10595673E+04  d E =-.174773E-18
```

There the difference is −1059.5673 − (−1104.6315) = 45.064 eV. The error bar is √(0.036² + 0.781² + 0.005²), which is rounded to 0.78 eV.

Against the pure elements, with E_F = 0, E_f = 45.028 + (−0.121) − (−6.749) + (−55.900) + (+2)(−1.049) = −6.34 ± 0.78 eV. It becomes −6.34 − (−6.93) + (−1.86) = −1.27 eV when F-rich and −6.34 − (−5.68) + (−1.06) = −1.72 eV when F-poor.

##### Charge 0

VASP printed this energy after each step of the relaxation, in eV, and then these last iterations.

```
   1 F= -.10598122E+04 E0= -.10598122E+04  d E =-.475975E-18
   1 F= -.10596733E+04 E0= -.10596733E+04  d E =-.105967E+04
   2 F= -.10598721E+04 E0= -.10598721E+04  d E =-.105987E+04
   3 F= -.10598218E+04 E0= -.10598218E+04  d E =-.105982E+04
   4 F= -.10598997E+04 E0= -.10598997E+04  d E =-.105990E+04
   5 F= -.10598844E+04 E0= -.10598844E+04  d E =-.105988E+04
   6 F= -.10599090E+04 E0= -.10599090E+04  d E =-.105991E+04
   7 F= -.10598928E+04 E0= -.10598928E+04  d E =-.105989E+04
   8 F= -.10599193E+04 E0= -.10599193E+04  d E =-.105992E+04
   9 F= -.10598975E+04 E0= -.10598975E+04  d E =-.105990E+04
  10 F= -.10599293E+04 E0= -.10599293E+04  d E =-.105993E+04
  11 F= -.10599258E+04 E0= -.10599258E+04  d E =-.105993E+04
  12 F= -.10599349E+04 E0= -.10599349E+04  d E =-.105993E+04
  13 F= -.10599310E+04 E0= -.10599310E+04  d E =-.105993E+04
  14 F= -.10599412E+04 E0= -.10599412E+04  d E =-.105994E+04
  15 F= -.10599344E+04 E0= -.10599344E+04  d E =-.105993E+04
  16 F= -.10599447E+04 E0= -.10599447E+04  d E =-.105994E+04
  17 F= -.10599357E+04 E0= -.10599357E+04  d E =-.105994E+04
  18 F= -.10599494E+04 E0= -.10599494E+04  d E =-.105995E+04
  19 F= -.10599448E+04 E0= -.10599448E+04  d E =-.105994E+04
  20 F= -.10599522E+04 E0= -.10599522E+04  d E =-.105995E+04
  21 F= -.10599458E+04 E0= -.10599458E+04  d E =-.105995E+04
  22 F= -.10599550E+04 E0= -.10599550E+04  d E =-.105995E+04
  23 F= -.10599533E+04 E0= -.10599533E+04  d E =-.105995E+04
  24 F= -.10599570E+04 E0= -.10599570E+04  d E =-.105996E+04
  25 F= -.10599537E+04 E0= -.10599537E+04  d E =-.105995E+04
  26 F= -.10599594E+04 E0= -.10599594E+04  d E =-.105996E+04
  27 F= -.10599577E+04 E0= -.10599577E+04  d E =-.105996E+04
  28 F= -.10599630E+04 E0= -.10599630E+04  d E =-.105996E+04
  29 F= -.10599624E+04 E0= -.10599624E+04  d E =-.105996E+04
  30 F= -.10599679E+04 E0= -.10599679E+04  d E =-.105997E+04
  31 F= -.10599654E+04 E0= -.10599654E+04  d E =-.105997E+04
  32 F= -.10599736E+04 E0= -.10599736E+04  d E =-.105997E+04
  33 F= -.10599730E+04 E0= -.10599730E+04  d E =-.105997E+04
  34 F= -.10599806E+04 E0= -.10599806E+04  d E =-.105998E+04
  35 F= -.10599750E+04 E0= -.10599750E+04  d E =-.105998E+04
  36 F= -.10599878E+04 E0= -.10599878E+04  d E =-.105999E+04
  37 F= -.10599792E+04 E0= -.10599792E+04  d E =-.105998E+04
  38 F= -.10599927E+04 E0= -.10599927E+04  d E =-.105999E+04
  39 F= -.10599703E+04 E0= -.10599703E+04  d E =-.105997E+04
  40 F= -.10599989E+04 E0= -.10599989E+04  d E =-.106000E+04
  41 F= -.10599983E+04 E0= -.10599983E+04  d E =-.106000E+04
  42 F= -.10600017E+04 E0= -.10600017E+04  d E =-.106000E+04
  43 F= -.10599991E+04 E0= -.10599991E+04  d E =-.106000E+04
  44 F= -.10600051E+04 E0= -.10600051E+04  d E =-.106001E+04
  45 F= -.10599988E+04 E0= -.10599988E+04  d E =-.106000E+04
  46 F= -.10600084E+04 E0= -.10600084E+04  d E =-.106001E+04
  47 F= -.10600052E+04 E0= -.10600052E+04  d E =-.106001E+04
  48 F= -.10600114E+04 E0= -.10600114E+04  d E =-.106001E+04
  49 F= -.10600076E+04 E0= -.10600076E+04  d E =-.106001E+04
  50 F= -.10600133E+04 E0= -.10600133E+04  d E =-.106001E+04
  51 F= -.10600096E+04 E0= -.10600096E+04  d E =-.106001E+04
  52 F= -.10600141E+04 E0= -.10600141E+04  d E =-.106001E+04
  53 F= -.10600102E+04 E0= -.10600102E+04  d E =-.106001E+04
   1 F= -.10600102E+04 E0= -.10600102E+04  d E =-.395780E-41

       N       E                     dE             d eps       ncg     rms          rms(c)
DAV:   1    -0.106001025890E+04   -0.10600E+04   -0.72947E-04   552   0.810E-02    0.427E-02
DAV:   2    -0.106001020153E+04    0.57367E-04   -0.22851E-04   416   0.474E-02    0.222E-02
DAV:   3    -0.106001023166E+04   -0.30128E-04   -0.61732E-04   568   0.462E-02    0.308E-02
DAV:   4    -0.106001020287E+04    0.28782E-04   -0.10177E-04   384   0.308E-02
   1 F= -.10600102E+04 E0= -.10600102E+04  d E =-.395780E-41

  free  energy   TOTEN  =     -1060.01020287 eV
  energy  without entropy=    -1060.01020287  energy(sigma->0) =    -1060.01020287
```

At this charge every ion could keep its nominal one. It started from PET-MAD's structure, slightly shaken. In 55 steps F fell by 0.20 eV, E0 ended at −1060.0102 eV, and the largest force ended at 0.124 eV/Å. Its electrons are even in number, and this run had no unpaired spins. The relaxation and the second sampling of k took 73 min of wall time on 16 CPU cores.

Its atoms are O 1 to 48, F 49 to 56, K 57 to 80, Ca 81 to 85, Se 86 to 101 and Pb 102 to 104. These are the relaxed atoms nearest to the defect, and any others that moved far.

| Atom | From the defect (Å) | Offset x, y, z (Å) | Moved (Å) |
|---|---|---|---|
| Ca83 (the defect's) | 0.00 | 0.00 0.00 0.00 | 0.12 |
| O10 | 2.34 | −0.18 0.75 2.21 | 0.12 |
| O15 | 2.35 | −0.32 −2.17 0.85 | 0.11 |
| F51 | 2.39 | 0.33 2.26 −0.71 | 0.35 |
| O23 | 2.41 | 2.31 0.02 0.69 | 0.47 |
| O42 | 2.43 | −2.29 0.72 0.40 | 0.39 |
| O17 | 2.44 | −1.29 −0.71 −1.95 | 0.31 |
| O24 | 2.96 | 1.06 0.16 −2.76 | 0.42 |
| Se91 | 3.40 | −0.23 −0.85 −3.28 | 0.30 |
| K66 | 3.45 | −1.23 2.98 1.24 | 0.30 |
| Se87 | 3.48 | −1.37 −2.33 2.20 | 0.16 |
| Se93 | 3.61 | 3.58 0.03 −0.44 | 0.23 |
| Se101 | 3.63 | −3.62 −0.16 −0.20 | 0.12 |
| Se92 | 3.67 | 1.61 −3.01 −1.34 | 0.15 |
| K75 | 3.80 | −2.01 2.33 −2.23 | 0.34 |
| O16 | 4.01 | 3.52 1.63 −1.03 | 0.36 |
| O40 | 4.53 | −4.22 0.87 −1.41 | 0.58 |
| O19 | 4.59 | 0.50 −4.27 −1.58 | 0.38 |
| O22 | 4.61 | −1.03 0.01 −4.49 | 0.31 |
| O18 | 4.99 | 4.95 0.10 0.59 | 0.32 |
| O38 | 5.01 | 0.09 3.16 −3.88 | 0.35 |
| O14 | 6.18 | −1.88 −4.64 −3.63 | 0.40 |
| K78 | 6.39 | 5.67 2.82 0.85 | 0.31 |
| K77 | 6.55 | −2.27 1.80 −5.88 | 0.36 |

These pairs are much closer than any of their kind in the perfect crystal: Ca–Ca at 3.83 Å.

VASP's levels round the last filled one were these, in eV.

```
 k-point     1 :       0.2300   -0.2300    0.3330
  band No.  band energies     occupation
    345      -0.8878      2.00000
    346      -0.8523      2.00000
    347      -0.8012      2.00000
    348      -0.7486      2.00000
    349      -0.7359      2.00000
    350      -0.6573      2.00000
    351       3.8001      0.00000
    352       3.9714      0.00000
    353       4.0701      0.00000
    354       4.1446      0.00000
    355       4.1768      0.00000
    356       4.2309      0.00000
```

The mean potential at the atoms differs from the perfect cell's so that +0.085 eV is added to each, and the perfect cell's highest filled level, −0.549 eV, is taken away. The shares are from VASP's projections on the atoms.

| Band | Level (eV) | Filling | Atoms spanned | Largest shares |
|---|---|---|---|---|
| 350 | −0.02 | 1.00 | 26.3 | Pb104 10%, O27 8%, O45 5% |
| 351 | 4.43 | 0.00 | 26.9 | Pb104 8%, Se90 8%, Se98 7% |

E_defect − E_perfect = −1060.0102 − (−1104.6211) = 44.611 eV.

With the second sampling of k the same atoms gave this.

```
   1 F= -.10600010E+04 E0= -.10600010E+04  d E =-.332699E-36
```

There the difference is −1060.0010 − (−1104.6315) = 44.630 eV. The error bar is √(0.020² + 0.010²), which is rounded to 0.02 eV.

Against the pure elements, with E_F = 0, E_f = 44.611 − (−6.749) + (−55.900) = −4.54 ± 0.02 eV. It becomes −4.54 − (−6.93) + (−1.86) = 0.54 eV when F-rich and −4.54 − (−5.68) + (−1.06) = 0.08 eV when F-poor.

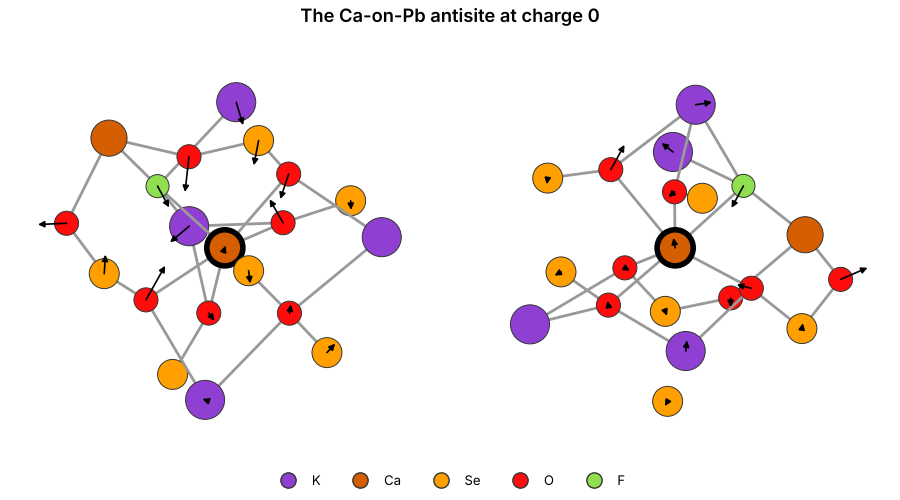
The relaxed atoms within 4.1 Å of the Ca-on-Pb antisite at charge 0, in two views. The defect's own atom has a thick black ring. An arrow starts at an atom's new place and shows the move that brought it there, 2 times enlarged, where that is over 0.1 Å.

##### Its transition levels

Its lowest states cross where E_F = (−4.54 − (−6.34))/2 = 0.90 eV, from +2 to 0.

#### The Ca-on-Se antisite, on site Se4

##### Charge 0

VASP printed this energy after each step of the relaxation, in eV, and then these last iterations.

```
   1 F= -.10964048E+04 E0= -.10964048E+04  d E =-.261620E-14  mag=    -0.0000
   1 F= -.10967300E+04 E0= -.10967300E+04  d E =-.109673E+04  mag=     0.0000
   2 F= -.10967705E+04 E0= -.10967705E+04  d E =-.109677E+04  mag=    -0.0000
   3 F= -.10967376E+04 E0= -.10967376E+04  d E =-.109674E+04  mag=    -0.0000
   4 F= -.10972278E+04 E0= -.10972278E+04  d E =-.109723E+04  mag=    -0.0000
   5 F= -.10969754E+04 E0= -.10969754E+04  d E =-.109698E+04  mag=     0.0000
   6 F= -.10973898E+04 E0= -.10973898E+04  d E =-.109739E+04  mag=    -0.0000
   7 F= -.10971601E+04 E0= -.10971601E+04  d E =-.109716E+04  mag=    -0.0000
   8 F= -.10974578E+04 E0= -.10974578E+04  d E =-.109746E+04  mag=     0.0000
   9 F= -.10974174E+04 E0= -.10974174E+04  d E =-.109742E+04  mag=     0.0000
  10 F= -.10975031E+04 E0= -.10975031E+04  d E =-.109750E+04  mag=     0.0000
  11 F= -.10975527E+04 E0= -.10975527E+04  d E =-.109755E+04  mag=     0.0000
  12 F= -.10975601E+04 E0= -.10975601E+04  d E =-.109756E+04  mag=    -0.0000
  13 F= -.10976003E+04 E0= -.10976003E+04  d E =-.109760E+04  mag=    -0.0000
  14 F= -.10976581E+04 E0= -.10976581E+04  d E =-.109766E+04  mag=     0.0000
  15 F= -.10977388E+04 E0= -.10977388E+04  d E =-.109774E+04  mag=     0.0000
  16 F= -.10977816E+04 E0= -.10977816E+04  d E =-.109778E+04  mag=    -0.0000
  17 F= -.10978127E+04 E0= -.10978127E+04  d E =-.109781E+04  mag=    -0.0000
  18 F= -.10976798E+04 E0= -.10976798E+04  d E =-.109768E+04  mag=    -0.0000
  19 F= -.10976034E+04 E0= -.10976034E+04  d E =-.109760E+04  mag=     0.0000
  20 F= -.10978642E+04 E0= -.10978642E+04  d E =-.109786E+04  mag=     0.0000
  21 F= -.10978799E+04 E0= -.10978799E+04  d E =-.109788E+04  mag=    -0.0000
  22 F= -.10978942E+04 E0= -.10978942E+04  d E =-.109789E+04  mag=    -0.0000
  23 F= -.10978897E+04 E0= -.10978897E+04  d E =-.109789E+04  mag=    -0.0000
  24 F= -.10979034E+04 E0= -.10979034E+04  d E =-.109790E+04  mag=     0.0000
  25 F= -.10978907E+04 E0= -.10978907E+04  d E =-.109789E+04  mag=     0.0000
  26 F= -.10979150E+04 E0= -.10979150E+04  d E =-.109792E+04  mag=    -0.0000
  27 F= -.10979029E+04 E0= -.10979029E+04  d E =-.109790E+04  mag=    -0.0000
  28 F= -.10979174E+04 E0= -.10979174E+04  d E =-.109792E+04  mag=     0.0000
  29 F= -.10978965E+04 E0= -.10978965E+04  d E =-.109790E+04  mag=    -0.0000
  30 F= -.10979337E+04 E0= -.10979337E+04  d E =-.109793E+04  mag=     0.0000
  31 F= -.10979223E+04 E0= -.10979223E+04  d E =-.109792E+04  mag=    -0.0000
  32 F= -.10979374E+04 E0= -.10979374E+04  d E =-.109794E+04  mag=    -0.0000
  33 F= -.10979137E+04 E0= -.10979137E+04  d E =-.109791E+04  mag=     0.0000
  34 F= -.10979411E+04 E0= -.10979411E+04  d E =-.109794E+04  mag=    -0.0000
  35 F= -.10979397E+04 E0= -.10979397E+04  d E =-.109794E+04  mag=     0.0000
  36 F= -.10979449E+04 E0= -.10979449E+04  d E =-.109794E+04  mag=    -0.0000
  37 F= -.10979361E+04 E0= -.10979361E+04  d E =-.109794E+04  mag=     0.0000
  38 F= -.10979482E+04 E0= -.10979482E+04  d E =-.109795E+04  mag=    -0.0000
  39 F= -.10979196E+04 E0= -.10979196E+04  d E =-.109792E+04  mag=    -0.0000
  40 F= -.10979542E+04 E0= -.10979542E+04  d E =-.109795E+04  mag=     0.0000
  41 F= -.10979573E+04 E0= -.10979573E+04  d E =-.109796E+04  mag=    -0.0000
  42 F= -.10979573E+04 E0= -.10979573E+04  d E =-.109796E+04  mag=    -0.0000
  43 F= -.10979433E+04 E0= -.10979433E+04  d E =-.109794E+04  mag=     0.0000
  44 F= -.10979675E+04 E0= -.10979675E+04  d E =-.109797E+04  mag=     0.0000
  45 F= -.10979430E+04 E0= -.10979430E+04  d E =-.109794E+04  mag=    -0.0000
  46 F= -.10979740E+04 E0= -.10979740E+04  d E =-.109797E+04  mag=    -0.0000
  47 F= -.10979780E+04 E0= -.10979780E+04  d E =-.109798E+04  mag=     0.0000
  48 F= -.10979701E+04 E0= -.10979701E+04  d E =-.109797E+04  mag=    -0.0000
  49 F= -.10979798E+04 E0= -.10979798E+04  d E =-.109798E+04  mag=     0.0000
  50 F= -.10978714E+04 E0= -.10978714E+04  d E =-.109787E+04  mag=     0.0000
  51 F= -.10979769E+04 E0= -.10979769E+04  d E =-.109798E+04  mag=     0.0000
  52 F= -.10979629E+04 E0= -.10979629E+04  d E =-.109796E+04  mag=    -0.0000
  53 F= -.10979787E+04 E0= -.10979787E+04  d E =-.109798E+04  mag=    -0.0000
   1 F= -.10979794E+04 E0= -.10979794E+04  d E =-.314009E-13  mag=    -0.0000

       N       E                     dE             d eps       ncg     rms          rms(c)
DAV:   1    -0.109797939544E+04   -0.10980E+04   -0.21398E-05   784   0.110E-02    0.212E-03
DAV:   2    -0.109797939545E+04   -0.76398E-08   -0.48906E-06   784   0.658E-03    0.226E-03
DAV:   3    -0.109797939570E+04   -0.25194E-06   -0.23872E-06   784   0.384E-03
   1 F= -.10979794E+04 E0= -.10979794E+04  d E =-.314009E-13  mag=    -0.0000

  free  energy   TOTEN  =     -1097.97939570 eV
  energy  without entropy=    -1097.97939570  energy(sigma->0) =    -1097.97939570
```

It has 2 holes more than the nominal charges would give. It started from PET-MAD's structure, with the bonds round one or two ions bent to hold the extra charge, slightly shaken. In 55 steps F fell by 1.57 eV, E0 ended at −1097.9794 eV, and the largest force ended at 0.164 eV/Å. The cell's moment is 0.00 μB. The relaxation and the second sampling of k took 163 min of wall time on 16 CPU cores.

Its atoms are O 1 to 48, F 49 to 56, K 57 to 80, Ca 81 to 85, Se 86 to 100 and Pb 101 to 104. These are the relaxed atoms nearest to the defect, and any others that moved far or hold much spin, with the moments that VASP found in their spheres.

| Atom | From the defect (Å) | Offset x, y, z (Å) | Moved (Å) | Moment (μB) |
|---|---|---|---|---|
| Ca83 (the defect's) | 0.00 | 0.00 0.00 0.00 | 0.67 | 0.00 |
| O7 | 2.11 | −0.13 −2.06 −0.44 | 0.21 | 0.00 |
| O8 | 2.17 | 1.80 0.03 1.21 | 0.69 | 0.00 |
| O3 | 2.42 | −1.36 0.08 2.00 | 0.19 | 0.00 |
| O4 | 2.57 | 1.05 2.31 −0.36 | 0.94 | 0.00 |
| O5 | 2.65 | −2.00 1.43 −1.01 | 0.87 | 0.00 |
| K61 | 3.30 | −1.15 2.84 1.22 | 0.28 | 0.00 |
| Se88 | 3.32 | −1.24 1.80 −2.49 | 0.27 | 0.00 |
| K60 | 3.47 | −3.40 −0.67 −0.08 | 0.28 | 0.00 |
| Pb102 | 3.52 | 1.35 0.41 3.23 | 0.21 | 0.00 |
| Se86 | 3.55 | 2.37 2.53 0.73 | 0.28 | 0.00 |
| O9 | 3.65 | 2.54 −0.65 −2.54 | 1.41 | 0.00 |
| K69 | 3.82 | −1.16 −2.92 2.17 | 0.10 | 0.00 |
| K58 | 3.84 | −0.02 −1.33 −3.60 | 0.20 | 0.00 |
| K77 | 3.87 | 2.31 −2.51 1.81 | 0.44 | 0.00 |
| O13 | 4.74 | −3.82 −0.62 2.74 | 0.40 | 0.00 |
| Ca81 | 4.94 | 0.78 4.74 −1.17 | 0.34 | 0.00 |
| O6 | 4.97 | 2.63 4.20 0.38 | 1.43 | 0.00 |
| O37 | 4.98 | 3.76 −0.72 3.18 | 0.72 | 0.00 |
| Se94 | 5.23 | 3.57 −1.50 −3.51 | 0.50 | 0.00 |
| O25 | 5.72 | 2.76 −2.76 −4.18 | 0.45 | 0.00 |
| O26 | 5.85 | 4.84 −2.03 −2.59 | 0.34 | 0.00 |
| K65 | 6.19 | −5.04 −3.05 1.91 | 0.52 | 0.00 |
| K57 | 6.26 | 0.96 5.75 2.27 | 0.32 | 0.00 |

These pairs are much closer than any of their kind in the perfect crystal: Ca–Ca at 4.01 Å.

VASP's levels round the last filled one were these, in eV. The second spin's were the same.

```
 spin component 1
 k-point     1 :       0.2300   -0.2300    0.3330
  band No.  band energies     occupation
    349      -0.3488      1.00000
    350      -0.3281      1.00000
    351      -0.1151      1.00000
    352       0.3858      1.00000
    353       0.4247      1.00000
    354       0.5198      1.00000
    355       3.4911      0.00000
    356       3.7536      0.00000
    357       3.8931      0.00000
    358       4.0226      0.00000
    359       4.0818      0.00000
    360       4.1391      0.00000
```

The mean potential at the atoms differs from the perfect cell's so that +0.017 eV is added to each, and the perfect cell's highest filled level, −0.549 eV, is taken away. The shares are from VASP's projections on the atoms.

| Band | Level (eV) | Filling | Atoms spanned | Largest shares |
|---|---|---|---|---|
| 349 | 0.22 | 1.00 | 3 | O8 57%, Pb102 7%, Ca83 5% |
| 350 | 0.24 | 1.00 | 2.7 | O8 60%, Pb102 6%, O37 4% |
| 351 | 0.45 | 1.00 | 4 | O8 46%, Pb102 15%, O21 7% |
| 352 | 0.95 | 1.00 | 1.5 | O7 80%, Ca83 9%, Ca84 6% |
| 353 | 0.99 | 1.00 | 1.4 | O7 83%, Ca83 4%, K59 3% |
| 354 | 1.09 | 1.00 | 1.6 | O7 78%, O8 8%, Ca84 4% |
| 355 | 4.06 | 0.00 | 9.8 | Se94 17%, Pb103 14%, O9 13% |
| 356 | 4.32 | 0.00 | 40.7 | Pb103 6%, Se97 5%, Se100 5% |

E_defect − E_perfect = −1097.9794 − (−1104.6211) = 6.642 eV.

With the second sampling of k the same atoms gave this.

```
   1 F= -.10979710E+04 E0= -.10979710E+04  d E =-.304564E-57  mag=    -0.0000
```

There the difference is −1097.9711 − (−1104.6315) = 6.660 eV. The error bar is √(0.019² + 0.006²), which is rounded to 0.02 eV.

Against the pure elements, with E_F = 0, E_f = 6.642 − (−6.749) + (−14.159) = −0.77 ± 0.02 eV. It becomes −0.77 − (−6.93) + (−0.34) = 5.83 eV when F-rich and −0.77 − (−5.68) + (−0.25) = 4.67 eV when F-poor.

##### Charge 0, another start, started with one Se oxidised by two

VASP printed this energy after each step of the relaxation, in eV, and then these last iterations.

```
   1 F= -.10926708E+04 E0= -.10926599E+04  d E =-.216798E-01
   1 F= -.10941097E+04 E0= -.10940997E+04  d E =-.109411E+04
   2 F= -.10940948E+04 E0= -.10940860E+04  d E =-.109409E+04
   3 F= -.10957124E+04 E0= -.10957124E+04  d E =-.109571E+04
   4 F= -.10936540E+04 E0= -.10936455E+04  d E =-.109365E+04
   5 F= -.10945150E+04 E0= -.10945087E+04  d E =-.109452E+04
   6 F= -.10943989E+04 E0= -.10943928E+04  d E =-.109440E+04
   7 F= -.10946587E+04 E0= -.10946587E+04  d E =-.109466E+04
   8 F= -.10942585E+04 E0= -.10942560E+04  d E =-.109426E+04
   9 F= -.10945585E+04 E0= -.10945556E+04  d E =-.109456E+04
  10 F= -.10945885E+04 E0= -.10945865E+04  d E =-.109459E+04
  11 F= -.10946340E+04 E0= -.10946331E+04  d E =-.109463E+04
  12 F= -.10946683E+04 E0= -.10946683E+04  d E =-.109467E+04
   1 F= -.10946682E+04 E0= -.10946682E+04  d E =-.774586E-04
   1 F= -.10943289E+04 E0= -.10943218E+04  d E =-.143794E-01
   1 F= -.10943296E+04 E0= -.10943224E+04  d E =-.145015E-01
   1 F= -.10935312E+04 E0= -.10935248E+04  d E =-.109353E+04
   2 F= -.10946888E+04 E0= -.10946888E+04  d E =-.109469E+04
   3 F= -.10939366E+04 E0= -.10939365E+04  d E =-.109394E+04
   4 F= -.10946327E+04 E0= -.10946321E+04  d E =-.109463E+04
   5 F= -.10947943E+04 E0= -.10947942E+04  d E =-.109479E+04
   1 F= -.10948454E+04 E0= -.10948454E+04  d E =-.174609E-11
   1 F= -.10949685E+04 E0= -.10949685E+04  d E =-.100583E-07
   1 F= -.10950111E+04 E0= -.10950111E+04  d E =-.486148E-08
   1 F= -.10952103E+04 E0= -.10952103E+04  d E =-.664032E-14
   1 F= -.10952870E+04 E0= -.10952870E+04  d E =-.178587E-14
   1 F= -.10955366E+04 E0= -.10955366E+04  d E =-.608270E-33
   1 F= -.10955846E+04 E0= -.10955846E+04  d E =-.126437E-12
   1 F= -.10953980E+04 E0= -.10953980E+04  d E =-.487738E-36
   1 F= -.10959759E+04 E0= -.10959759E+04  d E =-.978774E-20
   1 F= -.10956372E+04 E0= -.10956372E+04  d E =-.107829E-33
   1 F= -.10961934E+04 E0= -.10961934E+04  d E =-.465825E-14
   1 F= -.10958321E+04 E0= -.10958321E+04  d E =-.291403E-12
   1 F= -.10962597E+04 E0= -.10962597E+04  d E =-.372144E-17
   1 F= -.10961553E+04 E0= -.10961553E+04  d E =-.290748E-33
   1 F= -.10963024E+04 E0= -.10963024E+04  d E =-.403101E-19
   1 F= -.10962921E+04 E0= -.10962921E+04  d E =-.997122E-13
   1 F= -.10963266E+04 E0= -.10963266E+04  d E =-.500080E-44
   1 F= -.10963058E+04 E0= -.10963058E+04  d E =-.134571E-25
   1 F= -.10963510E+04 E0= -.10963510E+04  d E =-.426786E-40
   1 F= -.10963590E+04 E0= -.10963590E+04  d E =-.205759E-13
   1 F= -.10963648E+04 E0= -.10963648E+04  d E =-.109892E-11
   1 F= -.10963695E+04 E0= -.10963695E+04  d E =-.293078E-13
   1 F= -.10963757E+04 E0= -.10963757E+04  d E =-.162163E-13
   1 F= -.10963812E+04 E0= -.10963812E+04  d E =-.524505E-29
   1 F= -.10963859E+04 E0= -.10963859E+04  d E =-.809018E-15
   1 F= -.10963894E+04 E0= -.10963894E+04  d E =-.158860E-13
   1 F= -.10963934E+04 E0= -.10963934E+04  d E =-.138179E-16
   1 F= -.10963980E+04 E0= -.10963980E+04  d E =-.186242E-23
   1 F= -.10964001E+04 E0= -.10964001E+04  d E =-.734169E-14
   1 F= -.10964046E+04 E0= -.10964046E+04  d E =-.120733E-20
   1 F= -.10964064E+04 E0= -.10964064E+04  d E =-.197928E-14
   1 F= -.10964103E+04 E0= -.10964103E+04  d E =-.124397E-22
   1 F= -.10964110E+04 E0= -.10964110E+04  d E =-.396279E-20
   1 F= -.10964161E+04 E0= -.10964161E+04  d E =-.369730E-19
   1 F= -.10964155E+04 E0= -.10964155E+04  d E =-.207809E-16
   1 F= -.10964200E+04 E0= -.10964200E+04  d E =-.118091E-19
   1 F= -.10964175E+04 E0= -.10964175E+04  d E =-.762965E-22
   1 F= -.10964235E+04 E0= -.10964235E+04  d E =-.717271E-20
   1 F= -.10964216E+04 E0= -.10964216E+04  d E =-.298449E-15
   1 F= -.10964280E+04 E0= -.10964280E+04  d E =-.110843E-18
   1 F= -.10964263E+04 E0= -.10964263E+04  d E =-.155289E-23
   1 F= -.10964331E+04 E0= -.10964331E+04  d E =-.627145E-18
   1 F= -.10964331E+04 E0= -.10964331E+04  d E =-.377973E-15
   1 F= -.10964422E+04 E0= -.10964422E+04  d E =-.225943E-23
   1 F= -.10964330E+04 E0= -.10964330E+04  d E =-.296705E-25
   1 F= -.10964492E+04 E0= -.10964492E+04  d E =-.170958E-16
   1 F= -.10964285E+04 E0= -.10964285E+04  d E =-.365268E-20
   1 F= -.10964601E+04 E0= -.10964601E+04  d E =-.256750E-17
   1 F= -.10964689E+04 E0= -.10964689E+04  d E =-.757693E-19
   1 F= -.10964668E+04 E0= -.10964668E+04  d E =-.154806E-23
   1 F= -.10964734E+04 E0= -.10964734E+04  d E =-.223691E-23
   1 F= -.10964707E+04 E0= -.10964707E+04  d E =-.445641E-12
   1 F= -.10964794E+04 E0= -.10964794E+04  d E =-.938334E-22
   1 F= -.10964759E+04 E0= -.10964759E+04  d E =-.148264E-19

       N       E                     dE             d eps       ncg     rms          rms(c)
...
DAV:   7    -0.109647993819E+04    0.86094E-02   -0.13687E-02  1080   0.537E-01    0.251E-01
DAV:   8    -0.109647658463E+04    0.33536E-02   -0.29368E-02   944   0.609E-01    0.189E-01
DAV:   9    -0.109647616262E+04    0.42201E-03   -0.10555E-02   808   0.229E-01    0.115E-01
DAV:  10    -0.109647617188E+04   -0.92550E-05   -0.52509E-03   848   0.146E-01    0.111E-01
DAV:  11    -0.109647583142E+04    0.34046E-03   -0.16750E-03   752   0.152E-01    0.367E-02
DAV:  12    -0.109647588326E+04   -0.51842E-04   -0.97179E-04   640   0.822E-02
   1 F= -.10964759E+04 E0= -.10964759E+04  d E =-.148264E-19

  free  energy   TOTEN  =     -1096.47588326 eV
  energy  without entropy=    -1096.47588326  energy(sigma->0) =    -1096.47588326
```

It has 2 holes more than the nominal charges would give. It started from the atoms of charge −1, with that cation's neighbours drawn in. In 75 steps F fell by 3.81 eV, E0 ended at −1096.4759 eV, and the largest force ended at 0.428 eV/Å. Its electrons are even in number, and this run had no unpaired spins. The last 60 of those steps, a run of their own, and the second sampling of k took 159 min of wall time on 16 CPU cores.

Its atoms are O 1 to 48, F 49 to 56, K 57 to 80, Ca 81 to 85, Se 86 to 100 and Pb 101 to 104. These are the relaxed atoms nearest to the defect, and any others that moved far.

| Atom | From the defect (Å) | Offset x, y, z (Å) | Moved (Å) |
|---|---|---|---|
| Ca83 (the defect's) | 0.00 | 0.00 0.00 0.00 | 0.58 |
| O7 | 2.11 | −0.19 −2.10 −0.14 | 0.17 |
| O8 | 2.15 | 1.73 0.13 1.28 | 0.73 |
| O23 | 2.46 | −0.27 0.79 −2.32 | 2.57 |
| O3 | 2.53 | −1.48 0.10 2.05 | 0.27 |
| O4 | 2.65 | 0.94 2.48 −0.11 | 0.85 |
| O5 | 2.89 | −2.20 1.73 −0.74 | 0.65 |
| Se88 | 3.28 | −1.46 1.92 −2.22 | 0.16 |
| O9 | 3.40 | 2.43 −0.64 −2.29 | 1.29 |
| K61 | 3.47 | −1.14 2.87 1.58 | 0.47 |
| K60 | 3.49 | −3.43 −0.65 0.06 | 0.28 |
| Pb102 | 3.59 | 1.27 0.43 3.33 | 0.20 |
| Se86 | 3.63 | 2.31 2.64 0.92 | 0.30 |
| K77 | 3.83 | 2.21 −2.46 1.94 | 0.50 |
| O11 | 4.13 | 1.66 2.83 2.52 | 0.39 |
| O10 | 4.63 | −2.59 1.75 −3.42 | 0.45 |
| O37 | 4.86 | 3.54 −0.62 3.27 | 0.55 |
| O13 | 4.89 | −3.92 −0.57 2.87 | 0.36 |
| Ca81 | 4.93 | 0.75 4.78 −0.98 | 0.36 |
| Se94 | 5.01 | 3.58 −1.33 −3.24 | 0.42 |
| O6 | 5.06 | 2.60 4.31 0.54 | 1.44 |
| O26 | 5.52 | 4.42 −2.38 −2.30 | 0.76 |
| O25 | 5.73 | 2.84 −2.16 −4.48 | 0.59 |
| O22 | 5.97 | −1.28 4.35 3.88 | 0.38 |

These pairs are much closer than any of their kind in the perfect crystal: Ca–Ca at 3.94 Å.

VASP's levels round the last filled one were these, in eV.

```
 k-point     1 :       0.2300   -0.2300    0.3330
  band No.  band energies     occupation
    349      -0.1538      2.00000
    350      -0.0167      2.00000
    351       0.4617      2.00000
    352       0.4813      2.00000
    353       0.5319      2.00000
    354       1.0348      2.00000
    355       3.4139      0.00000
    356       3.5640      0.00000
    357       3.7668      0.00000
    358       3.9485      0.00000
    359       4.0208      0.00000
    360       4.0690      0.00000
```

The mean potential at the atoms differs from the perfect cell's so that +0.041 eV is added to each, and the perfect cell's highest filled level, −0.549 eV, is taken away. The shares are from VASP's projections on the atoms.

| Band | Level (eV) | Filling | Atoms spanned | Largest shares |
|---|---|---|---|---|
| 349 | 0.44 | 1.00 | 2 | O8 69%, O37 9%, Ca83 6% |
| 350 | 0.57 | 1.00 | 3.8 | O8 47%, Pb102 16%, O21 6% |
| 351 | 1.05 | 1.00 | 1.6 | O7 79%, Ca83 9%, Ca84 5% |
| 352 | 1.07 | 1.00 | 1.5 | O7 82%, K59 5%, K69 3% |
| 353 | 1.12 | 1.00 | 1.7 | O7 75%, O8 10%, Ca84 5% |
| 354 | 1.62 | 1.00 | 3.3 | Se92 46%, O16 24%, O18 17% |
| 355 | 4.00 | 0.00 | 22.7 | Pb101 11%, Se92 9%, O18 6% |
| 356 | 4.15 | 0.00 | 20 | Pb103 14%, Se94 8%, Se92 7% |

E_defect − E_perfect = −1096.4759 − (−1104.6211) = 8.145 eV.

With the second sampling of k the same atoms gave this.

```
   1 F= -.10964210E+04 E0= -.10964210E+04  d E =-.540139E-20
```

There the difference is −1096.4210 − (−1104.6315) = 8.210 eV. The error bar is √(0.065² + 0.015²), which is rounded to 0.07 eV.

Against the pure elements, with E_F = 0, E_f = 8.145 − (−6.749) + (−14.159) = 0.74 ± 0.07 eV. It becomes 0.74 − (−6.93) + (−0.34) = 7.33 eV when F-rich and 0.74 − (−5.68) + (−0.25) = 6.17 eV when F-poor. The first start shown for this charge has a formation energy lower by 1.504 eV, and that one counts.

##### Charge −1

VASP printed this energy after each step of the relaxation, in eV, and then these last iterations.

```
   1 F= -.10894669E+04 E0= -.10894669E+04  d E =-.316305E-29  mag=     1.0000
   1 F= -.10941515E+04 E0= -.10941515E+04  d E =-.109415E+04  mag=     1.0000
   2 F= -.10947083E+04 E0= -.10947083E+04  d E =-.109471E+04  mag=     1.0000
   3 F= -.10947082E+04 E0= -.10947082E+04  d E =-.109471E+04  mag=     1.0000
   4 F= -.10951084E+04 E0= -.10951084E+04  d E =-.109511E+04  mag=     1.0000
   5 F= -.10943752E+04 E0= -.10943752E+04  d E =-.109438E+04  mag=     1.0000
   6 F= -.10953825E+04 E0= -.10953825E+04  d E =-.109538E+04  mag=     1.0000
   7 F= -.10953754E+04 E0= -.10953754E+04  d E =-.109538E+04  mag=     1.0000
   8 F= -.10954871E+04 E0= -.10954871E+04  d E =-.109549E+04  mag=     1.0000
   9 F= -.10953893E+04 E0= -.10953893E+04  d E =-.109539E+04  mag=     1.0000
  10 F= -.10955507E+04 E0= -.10955507E+04  d E =-.109555E+04  mag=     1.0000
  11 F= -.10956092E+04 E0= -.10956092E+04  d E =-.109561E+04  mag=     1.0000
  12 F= -.10956450E+04 E0= -.10956450E+04  d E =-.109564E+04  mag=     1.0000
  13 F= -.10956636E+04 E0= -.10956636E+04  d E =-.109566E+04  mag=     1.0000
  14 F= -.10956848E+04 E0= -.10956848E+04  d E =-.109568E+04  mag=     1.0000
  15 F= -.10957000E+04 E0= -.10957000E+04  d E =-.109570E+04  mag=     1.0000
  16 F= -.10957329E+04 E0= -.10957329E+04  d E =-.109573E+04  mag=     1.0000
  17 F= -.10957379E+04 E0= -.10957379E+04  d E =-.109574E+04  mag=     1.0000
  18 F= -.10957600E+04 E0= -.10957600E+04  d E =-.109576E+04  mag=     1.0000
  19 F= -.10957685E+04 E0= -.10957685E+04  d E =-.109577E+04  mag=     1.0000
  20 F= -.10957897E+04 E0= -.10957897E+04  d E =-.109579E+04  mag=     1.0000
  21 F= -.10957809E+04 E0= -.10957809E+04  d E =-.109578E+04  mag=     1.0000
  22 F= -.10957976E+04 E0= -.10957976E+04  d E =-.109580E+04  mag=     1.0000
  23 F= -.10957410E+04 E0= -.10957410E+04  d E =-.109574E+04  mag=     1.0000
  24 F= -.10958167E+04 E0= -.10958167E+04  d E =-.109582E+04  mag=     1.0000
  25 F= -.10958333E+04 E0= -.10958333E+04  d E =-.109583E+04  mag=     1.0000
  26 F= -.10958352E+04 E0= -.10958352E+04  d E =-.109584E+04  mag=     1.0000
  27 F= -.10958502E+04 E0= -.10958502E+04  d E =-.109585E+04  mag=     1.0000
  28 F= -.10958488E+04 E0= -.10958488E+04  d E =-.109585E+04  mag=     1.0000
  29 F= -.10958716E+04 E0= -.10958716E+04  d E =-.109587E+04  mag=     1.0000
  30 F= -.10958690E+04 E0= -.10958690E+04  d E =-.109587E+04  mag=     1.0000
  31 F= -.10958891E+04 E0= -.10958891E+04  d E =-.109589E+04  mag=     1.0000
  32 F= -.10958560E+04 E0= -.10958560E+04  d E =-.109586E+04  mag=     1.0000
  33 F= -.10959132E+04 E0= -.10959132E+04  d E =-.109591E+04  mag=     1.0000
  34 F= -.10959315E+04 E0= -.10959315E+04  d E =-.109593E+04  mag=     1.0000
  35 F= -.10959075E+04 E0= -.10959075E+04  d E =-.109591E+04  mag=     1.0000
  36 F= -.10959452E+04 E0= -.10959452E+04  d E =-.109595E+04  mag=     1.0000
  37 F= -.10959463E+04 E0= -.10959463E+04  d E =-.109595E+04  mag=     1.0000
  38 F= -.10959610E+04 E0= -.10959610E+04  d E =-.109596E+04  mag=     1.0000
  39 F= -.10959305E+04 E0= -.10959305E+04  d E =-.109593E+04  mag=     1.0000
  40 F= -.10959720E+04 E0= -.10959720E+04  d E =-.109597E+04  mag=     1.0000
  41 F= -.10959702E+04 E0= -.10959702E+04  d E =-.109597E+04  mag=     1.0000
  42 F= -.10959774E+04 E0= -.10959774E+04  d E =-.109598E+04  mag=     1.0000
  43 F= -.10959515E+04 E0= -.10959515E+04  d E =-.109595E+04  mag=     1.0000
  44 F= -.10959855E+04 E0= -.10959855E+04  d E =-.109599E+04  mag=     1.0000
  45 F= -.10959824E+04 E0= -.10959824E+04  d E =-.109598E+04  mag=     1.0000
  46 F= -.10959879E+04 E0= -.10959879E+04  d E =-.109599E+04  mag=     1.0000
  47 F= -.10959720E+04 E0= -.10959720E+04  d E =-.109597E+04  mag=     1.0000
  48 F= -.10959899E+04 E0= -.10959899E+04  d E =-.109599E+04  mag=     1.0000
  49 F= -.10959420E+04 E0= -.10959420E+04  d E =-.109594E+04  mag=     1.0000
  50 F= -.10959909E+04 E0= -.10959909E+04  d E =-.109599E+04  mag=     1.0000
  51 F= -.10959811E+04 E0= -.10959811E+04  d E =-.109598E+04  mag=     1.0000
   1 F= -.10959815E+04 E0= -.10959815E+04  d E =-.243509E-12  mag=     1.0000

       N       E                     dE             d eps       ncg     rms          rms(c)
DAV:   1    -0.109598149838E+04   -0.10960E+04   -0.56562E-05   784   0.177E-02    0.102E-02
DAV:   2    -0.109598149971E+04   -0.13310E-05   -0.10197E-05   784   0.964E-03    0.103E-02
DAV:   3    -0.109598150010E+04   -0.38751E-06   -0.35541E-06   752   0.501E-03
   1 F= -.10959815E+04 E0= -.10959815E+04  d E =-.243509E-12  mag=     1.0000

  free  energy   TOTEN  =     -1095.98150010 eV
  energy  without entropy=    -1095.98150010  energy(sigma->0) =    -1095.98150010
```

It has 1 hole more than the nominal charges would give. It started from the perfect crystal's positions, with the bonds round one or two ions bent to hold the extra charge, slightly shaken. In 53 steps F fell by 6.51 eV, E0 ended at −1095.9815 eV, and the largest force ended at 0.309 eV/Å. The cell's moment is 1.00 μB. The relaxation and the second sampling of k took 192 min of wall time on 16 CPU cores.

Its atoms are O 1 to 48, F 49 to 56, K 57 to 80, Ca 81 to 85, Se 86 to 100 and Pb 101 to 104. These are the relaxed atoms nearest to the defect, and any others that moved far or hold much spin, with the moments that VASP found in their spheres.

| Atom | From the defect (Å) | Offset x, y, z (Å) | Moved (Å) | Moment (μB) |
|---|---|---|---|---|
| Ca83 (the defect's) | 0.00 | 0.00 0.00 0.00 | 0.58 | −0.01 |
| O8 | 2.17 | 1.60 0.12 1.46 | 0.79 | 0.00 |
| O7 | 2.18 | −0.32 −2.15 −0.13 | 0.14 | 0.25 |
| O9 | 2.27 | 1.50 −0.66 −1.58 | 0.22 | 0.57 |
| O4 | 2.58 | 0.84 2.43 −0.13 | 0.84 | 0.00 |
| O5 | 2.61 | −2.05 1.39 −0.83 | 0.94 | 0.00 |
| O3 | 2.64 | −1.59 0.05 2.11 | 0.22 | 0.00 |
| Se88 | 3.25 | −1.36 1.80 −2.34 | 0.27 | 0.00 |
| K61 | 3.44 | −1.31 2.83 1.45 | 0.36 | 0.00 |
| Se86 | 3.54 | 2.19 2.62 0.93 | 0.34 | 0.00 |
| K60 | 3.57 | −3.51 −0.68 0.06 | 0.24 | 0.00 |
| Pb102 | 3.66 | 1.14 0.40 3.46 | 0.16 | 0.00 |
| K67 | 3.74 | 2.09 1.73 −2.57 | 0.14 | 0.01 |
| K77 | 3.76 | 2.09 −2.48 1.91 | 0.56 | 0.00 |
| O11 | 4.08 | 1.50 2.85 2.50 | 0.44 | 0.00 |
| O10 | 4.68 | −2.69 1.72 −3.43 | 0.43 | 0.00 |
| O37 | 4.88 | 3.42 −0.74 3.41 | 0.68 | 0.00 |
| O6 | 4.98 | 2.49 4.27 0.54 | 1.47 | 0.00 |
| O13 | 5.02 | −4.02 −0.65 2.94 | 0.38 | 0.00 |
| O14 | 5.09 | −2.00 −0.74 4.63 | 0.30 | 0.00 |
| O25 | 5.31 | 2.54 −2.14 −4.15 | 0.31 | 0.00 |
| O22 | 5.92 | −1.38 4.31 3.81 | 0.36 | 0.00 |
| K57 | 6.30 | 0.80 5.75 2.45 | 0.37 | 0.00 |
| K65 | 6.37 | −5.21 −3.03 2.05 | 0.51 | 0.00 |

These pairs are much closer than any of their kind in the perfect crystal: Ca–Ca at 4.09 Å.

VASP's levels round the last filled one were these, in eV.

```
 spin component 1
 k-point     1 :       0.2300   -0.2300    0.3330
  band No.  band energies     occupation
    350      -0.1944      1.00000
    351      -0.1896      1.00000
    352      -0.1677      1.00000
    353      -0.0156      1.00000
    354       0.0098      1.00000
    355       0.1585      1.00000
    356       3.7429      0.00000
    357       3.8923      0.00000
    358       3.9655      0.00000
    359       4.0464      0.00000
    360       4.1309      0.00000
    361       4.1753      0.00000
 spin component 2
 k-point     1 :       0.2300   -0.2300    0.3330
  band No.  band energies     occupation
    349      -0.1137      1.00000
    350      -0.0506      1.00000
    351       0.1446      1.00000
    352       0.1774      1.00000
    353       0.2815      1.00000
    354       0.3643      1.00000
    355       1.8302      0.00000
    356       3.7436      0.00000
    357       3.8926      0.00000
    358       3.9662      0.00000
    359       4.0473      0.00000
    360       4.1318      0.00000
```

The mean potential at the atoms differs from the perfect cell's so that −0.007 eV is added to each, and the perfect cell's highest filled level, −0.549 eV, is taken away. The shares are from VASP's projections on the atoms.

| Spin | Band | Level (eV) | Filling | Atoms spanned | Largest shares |
|---|---|---|---|---|---|
| up | 350 | 0.35 | 1.00 | 3.2 | O8 55%, O37 7%, O7 6% |
| up | 351 | 0.35 | 1.00 | 3.8 | O7 45%, O8 20%, O9 11% |
| up | 352 | 0.37 | 1.00 | 3.7 | O7 46%, O8 21%, O9 10% |
| up | 353 | 0.53 | 1.00 | 2.8 | O7 57%, O8 16%, O9 4% |
| up | 354 | 0.55 | 1.00 | 5 | O8 32%, O7 26%, Pb102 13% |
| up | 355 | 0.70 | 1.00 | 3.5 | O7 47%, O8 23%, O9 8% |
| up | 356 | 4.28 | 0.00 | 41.9 | Pb101 6%, Pb102 5%, Se92 4% |
| down | 349 | 0.43 | 1.00 | 6 | O8 34%, O9 16%, Pb102 8% |
| down | 350 | 0.49 | 1.00 | 2.5 | O9 62%, O8 12%, Ca83 3% |
| down | 351 | 0.69 | 1.00 | 4.1 | O7 42%, O8 19%, O9 18% |
| down | 352 | 0.72 | 1.00 | 3.2 | O7 51%, O9 18%, O8 10% |
| down | 353 | 0.82 | 1.00 | 2.4 | O7 62%, O9 18%, K59 6% |
| down | 354 | 0.91 | 1.00 | 3.1 | O7 50%, O9 25%, O8 9% |
| down | 355 | 2.37 | 0.00 | 2.4 | O9 59%, O7 26%, K67 5% |
| down | 356 | 4.29 | 0.00 | 41.9 | Pb101 6%, Pb102 5%, Se92 4% |

VASP's potentials at the atoms were these, in eV.

```
       1 -77.7616       2 -77.9222       3 -78.0863       4 -77.7665       5 -77.7827
       6 -77.4826       7 -75.2294       8 -75.7110       9 -75.9994      10 -78.0148
      11 -77.7902      12 -77.8085      13 -78.2256      14 -78.1539      15 -78.1568
      16 -78.1550      17 -77.9286      18 -78.2104      19 -77.7368      20 -77.5432
      21 -77.6262      22 -77.8032      23 -78.0203      24 -78.0205      25 -77.5932
      26 -77.6379      27 -77.8570      28 -78.0181      29 -77.8120      30 -77.9184
      31 -77.7589      32 -78.0611      33 -77.7908      34 -78.1269      35 -78.2515
      36 -77.8814      37 -77.8448      38 -77.9589      39 -77.8840      40 -78.1220
      41 -77.9144      42 -78.2605      43 -77.9224      44 -77.7266      45 -77.9005
      46 -77.8919      47 -78.0269      48 -78.0245      49 -82.1667      50 -82.2328
      51 -82.3655      52 -82.2581      53 -82.0430      54 -81.9488      55 -82.3690
      56 -82.5653      57 -15.4707      58 -14.9003      59 -15.1051      60 -15.2884
      61 -15.1517      62 -15.5450      63 -15.6322      64 -15.6137      65 -15.2251
      66 -14.8458      67 -15.2326      68 -15.2550      69 -15.5068      70 -15.1868
      71 -15.3951      72 -14.9716      73 -15.4746      74 -15.6914      75 -15.4510
      76 -15.5116      77 -14.8349      78 -15.0800      79 -15.3597      80 -15.2207
      81 -50.7801      82 -50.7770      83 -49.5213      84 -50.0310      85 -50.7650
      86 -64.0788      87 -64.2892      88 -64.2037      89 -64.5912      90 -64.2988
      91 -64.0711      92 -64.5050      93 -64.4177      94 -64.0856      95 -64.3464
      96 -64.2659      97 -64.2867      98 -64.3506      99 -64.2491     100 -64.4930
     101-102.1927     102-101.5381     103-102.1032     104-102.2259
```

The point-charge model gives +0.127 eV for the images. Beyond 4.92 Å the 75 far atoms' potentials differ from the model's by +0.045 V, with a scatter of 0.134 V. So E_corr = 0.127 − (−1)(0.045) = +0.172 eV.

E_defect − E_perfect = −1095.9815 − (−1104.6211) = 8.640 eV.

With the second sampling of k the same atoms gave this.

```
   1 F= -.10959774E+04 E0= -.10959774E+04  d E =-.209024E-11  mag=     1.0000
```

There the difference is −1095.9774 − (−1104.6315) = 8.654 eV. The error bar is √(0.014² + 0.134² + 0.015²), which is rounded to 0.14 eV.

Against the pure elements, with E_F = 0, E_f = 8.640 + (0.172) − (−6.749) + (−14.159) + (−1)(−1.049) = 2.45 ± 0.14 eV. It becomes 2.45 − (−6.93) + (−0.34) = 9.04 eV when F-rich and 2.45 − (−5.68) + (−0.25) = 7.89 eV when F-poor.

##### Charge −2

VASP printed this energy after each step of the relaxation, in eV, and then these last iterations.

```
   1 F= -.10861948E+04 E0= -.10861948E+04  d E =-.153944E-19
   1 F= -.10929833E+04 E0= -.10929833E+04  d E =-.109298E+04
   2 F= -.10934496E+04 E0= -.10934496E+04  d E =-.109345E+04
   3 F= -.10937672E+04 E0= -.10937672E+04  d E =-.109377E+04
   4 F= -.10940102E+04 E0= -.10940102E+04  d E =-.109401E+04
   5 F= -.10940788E+04 E0= -.10940788E+04  d E =-.109408E+04
   6 F= -.10942579E+04 E0= -.10942579E+04  d E =-.109426E+04
   7 F= -.10941871E+04 E0= -.10941871E+04  d E =-.109419E+04
   8 F= -.10944801E+04 E0= -.10944801E+04  d E =-.109448E+04
   9 F= -.10943481E+04 E0= -.10943481E+04  d E =-.109435E+04
  10 F= -.10946022E+04 E0= -.10946022E+04  d E =-.109460E+04
  11 F= -.10947204E+04 E0= -.10947204E+04  d E =-.109472E+04
  12 F= -.10947076E+04 E0= -.10947076E+04  d E =-.109471E+04
  13 F= -.10947805E+04 E0= -.10947805E+04  d E =-.109478E+04
  14 F= -.10947629E+04 E0= -.10947629E+04  d E =-.109476E+04
  15 F= -.10948331E+04 E0= -.10948331E+04  d E =-.109483E+04
  16 F= -.10948303E+04 E0= -.10948303E+04  d E =-.109483E+04
  17 F= -.10948893E+04 E0= -.10948893E+04  d E =-.109489E+04
  18 F= -.10948173E+04 E0= -.10948173E+04  d E =-.109482E+04
  19 F= -.10949277E+04 E0= -.10949277E+04  d E =-.109493E+04
  20 F= -.10949710E+04 E0= -.10949710E+04  d E =-.109497E+04
  21 F= -.10949963E+04 E0= -.10949963E+04  d E =-.109500E+04
  22 F= -.10950197E+04 E0= -.10950197E+04  d E =-.109502E+04
  23 F= -.10949735E+04 E0= -.10949735E+04  d E =-.109497E+04
  24 F= -.10950456E+04 E0= -.10950456E+04  d E =-.109505E+04
  25 F= -.10950578E+04 E0= -.10950578E+04  d E =-.109506E+04
  26 F= -.10950587E+04 E0= -.10950587E+04  d E =-.109506E+04
  27 F= -.10950600E+04 E0= -.10950600E+04  d E =-.109506E+04
  28 F= -.10950627E+04 E0= -.10950627E+04  d E =-.109506E+04
  29 F= -.10950627E+04 E0= -.10950627E+04  d E =-.109506E+04
  30 F= -.10950683E+04 E0= -.10950683E+04  d E =-.109507E+04
  31 F= -.10950346E+04 E0= -.10950346E+04  d E =-.109503E+04
  32 F= -.10951284E+04 E0= -.10951284E+04  d E =-.109513E+04
  33 F= -.10951042E+04 E0= -.10951042E+04  d E =-.109510E+04
  34 F= -.10951540E+04 E0= -.10951540E+04  d E =-.109515E+04
  35 F= -.10951304E+04 E0= -.10951304E+04  d E =-.109513E+04
  36 F= -.10951571E+04 E0= -.10951571E+04  d E =-.109516E+04
  37 F= -.10951572E+04 E0= -.10951572E+04  d E =-.109516E+04
  38 F= -.10951618E+04 E0= -.10951618E+04  d E =-.109516E+04
  39 F= -.10951595E+04 E0= -.10951595E+04  d E =-.109516E+04
  40 F= -.10951642E+04 E0= -.10951642E+04  d E =-.109516E+04
  41 F= -.10951596E+04 E0= -.10951596E+04  d E =-.109516E+04
  42 F= -.10951667E+04 E0= -.10951667E+04  d E =-.109517E+04
  43 F= -.10951608E+04 E0= -.10951608E+04  d E =-.109516E+04
  44 F= -.10951684E+04 E0= -.10951684E+04  d E =-.109517E+04
  45 F= -.10951568E+04 E0= -.10951568E+04  d E =-.109516E+04
  46 F= -.10951700E+04 E0= -.10951700E+04  d E =-.109517E+04
  47 F= -.10951627E+04 E0= -.10951627E+04  d E =-.109516E+04
   1 F= -.10951627E+04 E0= -.10951627E+04  d E =-.281392E-14

       N       E                     dE             d eps       ncg     rms          rms(c)
DAV:   1    -0.109516275587E+04   -0.10952E+04   -0.14030E-03   648   0.120E-01    0.571E-02
DAV:   2    -0.109516265405E+04    0.10181E-03   -0.58014E-04   512   0.651E-02    0.259E-02
DAV:   3    -0.109516265599E+04   -0.19370E-05   -0.43503E-04   512   0.465E-02    0.179E-02
DAV:   4    -0.109516265158E+04    0.44057E-05   -0.80725E-05   392   0.278E-02
   1 F= -.10951627E+04 E0= -.10951627E+04  d E =-.281392E-14

  free  energy   TOTEN  =     -1095.16265158 eV
  energy  without entropy=    -1095.16265158  energy(sigma->0) =    -1095.16265158
```

At this charge every ion could keep its nominal one. It started from the perfect crystal's positions, slightly shaken. In 49 steps F fell by 8.97 eV, E0 ended at −1095.1626 eV, and the largest force ended at 0.200 eV/Å. Its electrons are even in number, and this run had no unpaired spins. The relaxation and the second sampling of k took 85 min of wall time on 16 CPU cores.

Its atoms are O 1 to 48, F 49 to 56, K 57 to 80, Ca 81 to 85, Se 86 to 100 and Pb 101 to 104. These are the relaxed atoms nearest to the defect, and any others that moved far.

| Atom | From the defect (Å) | Offset x, y, z (Å) | Moved (Å) |
|---|---|---|---|
| Ca83 (the defect's) | 0.00 | 0.00 0.00 0.00 | 0.37 |
| O7 | 2.12 | −0.70 −2.00 0.09 | 0.13 |
| O8 | 2.14 | 1.37 0.08 1.64 | 0.60 |
| O9 | 2.41 | 1.76 −0.54 −1.56 | 0.72 |
| O4 | 2.62 | 0.69 2.53 0.05 | 0.85 |
| O5 | 2.64 | −2.13 1.44 −0.60 | 1.09 |
| O3 | 3.04 | −1.79 0.22 2.45 | 0.15 |
| Se88 | 3.25 | −1.52 1.97 −2.10 | 0.33 |
| K58 | 3.58 | −0.47 −1.26 −3.31 | 0.16 |
| Se86 | 3.59 | 2.01 2.75 1.15 | 0.33 |
| K61 | 3.62 | −1.45 2.86 1.68 | 0.27 |
| K60 | 3.65 | −3.59 −0.59 0.33 | 0.26 |
| K67 | 3.70 | 1.92 2.08 −2.39 | 0.18 |
| K59 | 3.72 | 1.56 −3.27 −0.86 | 0.21 |
| K77 | 3.91 | 1.99 −2.42 2.34 | 0.35 |
| O11 | 4.18 | 1.27 2.92 2.71 | 0.36 |
| Se94 | 4.19 | 3.01 −0.85 −2.79 | 0.58 |
| O2 | 4.21 | −3.09 −1.85 −2.19 | 0.31 |
| O12 | 4.37 | −1.38 3.65 −1.96 | 0.34 |
| O10 | 4.63 | −2.87 1.82 −3.15 | 0.46 |
| O25 | 4.74 | 2.16 −1.97 −3.73 | 0.31 |
| O26 | 4.87 | 4.09 −1.84 −1.91 | 0.45 |
| O37 | 4.88 | 3.20 −0.51 3.65 | 0.60 |
| O6 | 5.02 | 2.29 4.40 0.80 | 1.46 |

These pairs are much closer than any of their kind in the perfect crystal: Ca–Ca at 4.05 Å.

VASP's levels round the last filled one were these, in eV.

```
 k-point     1 :       0.2300   -0.2300    0.3330
  band No.  band energies     occupation
    350       0.0657      2.00000
    351       0.1834      2.00000
    352       0.3449      2.00000
    353       0.3825      2.00000
    354       0.4550      2.00000
    355       0.5409      2.00000
    356       3.7470      0.00000
    357       3.8897      0.00000
    358       3.9512      0.00000
    359       4.0443      0.00000
    360       4.1208      0.00000
    361       4.1849      0.00000
```

The mean potential at the atoms differs from the perfect cell's so that −0.030 eV is added to each, and the perfect cell's highest filled level, −0.549 eV, is taken away. The shares are from VASP's projections on the atoms.

| Band | Level (eV) | Filling | Atoms spanned | Largest shares |
|---|---|---|---|---|
| 350 | 0.58 | 1.00 | 1.7 | O39 76%, K70 5%, O25 4% |
| 351 | 0.70 | 1.00 | 3.5 | O39 46%, Pb103 27%, K74 3% |
| 352 | 0.86 | 1.00 | 2.1 | O7 68%, O39 9%, Ca83 7% |
| 353 | 0.90 | 1.00 | 2.5 | O7 60%, O39 17%, Ca83 3% |
| 354 | 0.97 | 1.00 | 1.7 | O7 76%, O8 7%, Ca84 4% |
| 355 | 1.06 | 1.00 | 4.2 | O39 35%, O7 32%, O9 9% |
| 356 | 4.27 | 0.00 | 41.4 | Se97 5%, Pb102 5%, Se90 4% |

VASP's potentials at the atoms were these, in eV.

```
       1 -77.7851       2 -77.9782       3 -78.0044       4 -77.9457       5 -77.9239
       6 -77.7227       7 -74.6141       8 -75.8173       9 -77.1508      10 -78.1169
      11 -77.9973      12 -77.9790      13 -78.2808      14 -78.1023      15 -78.1855
      16 -78.1053      17 -77.9952      18 -78.0715      19 -77.6854      20 -77.5545
      21 -77.6080      22 -77.8783      23 -78.0133      24 -78.1277      25 -77.3063
      26 -77.4147      27 -77.8915      28 -78.0942      29 -77.7226      30 -78.0227
      31 -77.8329      32 -78.0311      33 -77.8235      34 -77.8763      35 -78.3280
      36 -77.7823      37 -77.9389      38 -77.9883      39 -75.5095      40 -78.0709
      41 -77.8528      42 -78.2196      43 -77.7782      44 -77.5656      45 -77.6744
      46 -77.8556      47 -77.9265      48 -77.9748      49 -82.1652      50 -82.3312
      51 -82.3797      52 -82.3349      53 -82.1804      54 -81.9637      55 -81.9319
      56 -82.6127      57 -15.6426      58 -15.2179      59 -15.3586      60 -15.3036
      61 -15.1581      62 -15.5684      63 -15.6731      64 -15.6819      65 -15.2896
      66 -14.8790      67 -15.3449      68 -15.0633      69 -15.4454      70 -15.0488
      71 -15.4729      72 -14.9906      73 -15.4534      74 -15.4851      75 -15.5274
      76 -15.6107      77 -14.9327      78 -15.0539      79 -15.3527      80 -15.1240
      81 -50.9088      82 -50.6902      83 -49.8821      84 -49.8234      85 -50.7544
      86 -64.2734      87 -64.3193      88 -64.3559      89 -64.5487      90 -64.4045
      91 -64.0780      92 -64.4538      93 -64.4936      94 -63.7254      95 -64.2246
      96 -64.2878      97 -64.3654      98 -64.3376      99 -64.0807     100 -64.4479
     101-102.2335     102-101.6171     103-101.1980     104-102.2440
```

O39, 6.8 Å away, lies 2.6 V from the far atoms' median. So the alignment leaves out O39 and Pb103.

The point-charge model gives +0.508 eV for the images. Beyond 4.92 Å the 69 remaining far atoms' potentials differ from the model's by +0.005 V, with a scatter of 0.192 V. So E_corr = 0.508 − (−2)(0.005) = +0.518 eV.

E_defect − E_perfect = −1095.1626 − (−1104.6211) = 9.458 eV.

With the second sampling of k the same atoms gave this.

```
   1 F= -.10951607E+04 E0= -.10951607E+04  d E =-.506447E-40
```

There the difference is −1095.1607 − (−1104.6315) = 9.471 eV. The error bar is √(0.012² + 0.385² + 0.013²), which is rounded to 0.39 eV.

Against the pure elements, with E_F = 0, E_f = 9.458 + (0.518) − (−6.749) + (−14.159) + (−2)(−1.049) = 4.66 ± 0.39 eV. It becomes 4.66 − (−6.93) + (−0.34) = 11.26 eV when F-rich and 4.66 − (−5.68) + (−0.25) = 10.10 eV when F-poor.

##### Its transition levels

Its lowest states cross where E_F = (4.66 − (−0.77))/2 = 2.72 eV, from 0 to −2.

#### The Pb vacancy, on site Pb2

##### Charge 0, started with one Se oxidised by two

VASP printed this energy after each step of the relaxation, in eV, and then these last iterations.

```
   1 F= -.10427157E+04 E0= -.10427152E+04  d E =-.948574E-03
   1 F= -.10437298E+04 E0= -.10437298E+04  d E =-.104373E+04
   2 F= -.10438145E+04 E0= -.10438145E+04  d E =-.104381E+04
   3 F= -.10440383E+04 E0= -.10440383E+04  d E =-.104404E+04
   4 F= -.10437847E+04 E0= -.10437847E+04  d E =-.104378E+04
   5 F= -.10443528E+04 E0= -.10443528E+04  d E =-.104435E+04
   6 F= -.10441994E+04 E0= -.10441994E+04  d E =-.104420E+04
   7 F= -.10444237E+04 E0= -.10444237E+04  d E =-.104442E+04
   8 F= -.10443982E+04 E0= -.10443982E+04  d E =-.104440E+04
   9 F= -.10444690E+04 E0= -.10444690E+04  d E =-.104447E+04
  10 F= -.10444261E+04 E0= -.10444261E+04  d E =-.104443E+04
  11 F= -.10444948E+04 E0= -.10444948E+04  d E =-.104449E+04
  12 F= -.10444896E+04 E0= -.10444896E+04  d E =-.104449E+04
  13 F= -.10445096E+04 E0= -.10445096E+04  d E =-.104451E+04
  14 F= -.10444985E+04 E0= -.10444985E+04  d E =-.104450E+04
  15 F= -.10445146E+04 E0= -.10445146E+04  d E =-.104451E+04
  16 F= -.10445019E+04 E0= -.10445019E+04  d E =-.104450E+04
  17 F= -.10445217E+04 E0= -.10445217E+04  d E =-.104452E+04
  18 F= -.10445154E+04 E0= -.10445154E+04  d E =-.104452E+04
  19 F= -.10445240E+04 E0= -.10445240E+04  d E =-.104452E+04
  20 F= -.10445203E+04 E0= -.10445203E+04  d E =-.104452E+04
  21 F= -.10445252E+04 E0= -.10445252E+04  d E =-.104453E+04
  22 F= -.10445217E+04 E0= -.10445217E+04  d E =-.104452E+04
  23 F= -.10445260E+04 E0= -.10445260E+04  d E =-.104453E+04
   1 F= -.10445239E+04 E0= -.10445239E+04  d E =-.797642E-57

       N       E                     dE             d eps       ncg     rms          rms(c)
...
DAV:   3    -0.104452683125E+04    0.10027E+00   -0.29524E-01   800   0.170E+00    0.552E-01
DAV:   4    -0.104452792637E+04   -0.10951E-02   -0.12295E-01   864   0.855E-01    0.441E-01
DAV:   5    -0.104452533740E+04    0.25890E-02   -0.27003E-02   872   0.408E-01    0.175E-01
DAV:   6    -0.104452467736E+04    0.66004E-03   -0.30858E-03   816   0.173E-01    0.111E-01
DAV:   7    -0.104452391225E+04    0.76511E-03   -0.17881E-03   744   0.208E-01    0.418E-02
DAV:   8    -0.104452386824E+04    0.44008E-04   -0.13402E-03   712   0.105E-01
   1 F= -.10445239E+04 E0= -.10445239E+04  d E =-.797642E-57

  free  energy   TOTEN  =     -1044.52386824 eV
  energy  without entropy=    -1044.52386824  energy(sigma->0) =    -1044.52386824
```

It has 2 holes more than the nominal charges would give. It started from the atoms of charge −1, with that cation's neighbours drawn in. In 25 steps F fell by 1.81 eV, E0 ended at −1044.5239 eV, and the largest force ended at 0.154 eV/Å. Its electrons are even in number, and this run had no unpaired spins. The relaxation and the second sampling of k took 97 min of wall time on 16 CPU cores.

Its atoms are O 1 to 48, F 49 to 56, K 57 to 80, Ca 81 to 84, Se 85 to 100 and Pb 101 to 103. These are the relaxed atoms nearest to the defect, and any others that moved far.

| Atom | From the defect (Å) | Offset x, y, z (Å) | Moved (Å) |
|---|---|---|---|
| O8 | 2.28 | 0.42 0.09 −2.24 | 0.96 |
| O11 | 2.67 | 0.04 2.51 −0.92 | 0.53 |
| O21 | 2.83 | 1.65 0.57 2.23 | 0.16 |
| F52 | 2.89 | −0.33 −2.78 0.70 | 0.23 |
| O37 | 2.89 | 2.65 −1.04 −0.52 | 0.58 |
| Se85 | 2.93 | 0.81 1.80 −2.16 | 0.74 |
| O3 | 3.08 | −2.75 −0.20 −1.36 | 0.31 |
| K77 | 3.18 | 1.01 −2.68 −1.38 | 0.59 |
| O19 | 3.31 | −0.69 −0.41 3.22 | 0.15 |
| O14 | 3.46 | −3.07 −1.10 1.17 | 0.21 |
| Se91 | 3.60 | 0.53 0.75 3.48 | 0.04 |
| K75 | 3.64 | 1.97 −2.23 2.09 | 0.36 |
| Se90 | 3.67 | −1.63 2.98 1.37 | 0.21 |
| O6 | 3.67 | 2.43 1.91 −1.99 | 1.49 |
| O7 | 4.02 | −1.13 −2.11 −3.22 | 0.52 |
| K69 | 4.10 | −2.50 −3.13 −0.89 | 0.35 |
| K61 | 4.14 | −2.53 2.48 −2.15 | 0.38 |
| O4 | 4.32 | 0.23 2.39 −3.59 | 0.43 |
| O22 | 4.64 | −2.56 3.86 0.25 | 0.32 |
| O38 | 4.74 | 4.45 −0.91 1.37 | 0.49 |
| O13 | 5.22 | −5.11 −0.97 −0.45 | 0.42 |
| K57 | 5.48 | −0.42 5.40 −0.83 | 0.56 |
| K65 | 6.29 | 3.31 5.16 −1.43 | 0.57 |
| O31 | 6.70 | 1.12 5.69 −3.36 | 0.54 |

VASP's levels round the last filled one were these, in eV.

```
 k-point     1 :       0.2300   -0.2300    0.3330
  band No.  band energies     occupation
    340      -0.8579      2.00000
    341      -0.8346      2.00000
    342      -0.7767      2.00000
    343      -0.7178      2.00000
    344      -0.6349      2.00000
    345      -0.4630      2.00000
    346       1.7323      0.00000
    347       2.9654      0.00000
    348       3.7499      0.00000
    349       3.8776      0.00000
    350       4.0528      0.00000
    351       4.1025      0.00000
```

The mean potential at the atoms differs from the perfect cell's so that +0.243 eV is added to each, and the perfect cell's highest filled level, −0.549 eV, is taken away. The shares are from VASP's projections on the atoms.

| Band | Level (eV) | Filling | Atoms spanned | Largest shares |
|---|---|---|---|---|
| 344 | 0.16 | 1.00 | 20.3 | O45 11%, Pb103 9%, O27 7% |
| 345 | 0.33 | 1.00 | 7.2 | O21 22%, Se91 18%, O19 16% |
| 346 | 2.52 | 0.00 | 5 | Se88 37%, O8 15%, O7 11% |
| 347 | 3.76 | 0.00 | 7.7 | O8 19%, Se85 19%, O4 14% |

E_defect − E_perfect = −1044.5239 − (−1104.6211) = 60.097 eV.

With the second sampling of k the same atoms gave this.

```
   1 F= -.10445219E+04 E0= -.10445219E+04  d E =-.407587E-18
```

There the difference is −1044.5219 − (−1104.6315) = 60.110 eV. The error bar is √(0.012² + 0.005²), which is rounded to 0.02 eV.

Against the pure elements, with E_F = 0, E_f = 60.097 + (−55.900) = 4.20 ± 0.02 eV. It becomes 4.20 + (−1.86) = 2.34 eV when F-rich and 4.20 + (−1.06) = 3.14 eV when F-poor.

##### Charge 0, another start

VASP printed this energy after each step of the relaxation, in eV, and then these last iterations.

```
   1 F= -.10423460E+04 E0= -.10423401E+04  d E =-.117961E-01  mag=     0.7321
   1 F= -.10421762E+04 E0= -.10421689E+04  d E =-.104218E+04  mag=     0.9586
   2 F= -.10428381E+04 E0= -.10428312E+04  d E =-.104284E+04  mag=     0.8157
   3 F= -.10425077E+04 E0= -.10425013E+04  d E =-.104251E+04  mag=     0.7629
   4 F= -.10430318E+04 E0= -.10430255E+04  d E =-.104303E+04  mag=     0.7311
   5 F= -.10427055E+04 E0= -.10426996E+04  d E =-.104271E+04  mag=     0.8195
   6 F= -.10430904E+04 E0= -.10430842E+04  d E =-.104309E+04  mag=     0.8226
   7 F= -.10430503E+04 E0= -.10430452E+04  d E =-.104305E+04  mag=     0.5781
   8 F= -.10431649E+04 E0= -.10431593E+04  d E =-.104316E+04  mag=     0.5072
   9 F= -.10431103E+04 E0= -.10431072E+04  d E =-.104311E+04  mag=     0.0273
  10 F= -.10432366E+04 E0= -.10432323E+04  d E =-.104324E+04  mag=     0.2194
  11 F= -.10433319E+04 E0= -.10433298E+04  d E =-.104333E+04  mag=    -0.0000
  12 F= -.10433435E+04 E0= -.10433435E+04  d E =-.104334E+04  mag=    -0.0000
  13 F= -.10434283E+04 E0= -.10434283E+04  d E =-.104343E+04  mag=     0.0000
  14 F= -.10434352E+04 E0= -.10434352E+04  d E =-.104344E+04  mag=    -0.0000
  15 F= -.10434891E+04 E0= -.10434891E+04  d E =-.104349E+04  mag=    -0.0000
  16 F= -.10434703E+04 E0= -.10434703E+04  d E =-.104347E+04  mag=     0.0000
  17 F= -.10435285E+04 E0= -.10435285E+04  d E =-.104353E+04  mag=     0.0000
  18 F= -.10434990E+04 E0= -.10434990E+04  d E =-.104350E+04  mag=     0.0000
  19 F= -.10435485E+04 E0= -.10435485E+04  d E =-.104355E+04  mag=     0.0000
  20 F= -.10435662E+04 E0= -.10435662E+04  d E =-.104357E+04  mag=     0.0000
  21 F= -.10435659E+04 E0= -.10435659E+04  d E =-.104357E+04  mag=     0.0000
  22 F= -.10435807E+04 E0= -.10435807E+04  d E =-.104358E+04  mag=    -0.0000
  23 F= -.10435757E+04 E0= -.10435757E+04  d E =-.104358E+04  mag=    -0.0000
  24 F= -.10435955E+04 E0= -.10435955E+04  d E =-.104360E+04  mag=    -0.0000
  25 F= -.10435915E+04 E0= -.10435915E+04  d E =-.104359E+04  mag=    -0.0000
  26 F= -.10436073E+04 E0= -.10436073E+04  d E =-.104361E+04  mag=    -0.0000
  27 F= -.10435965E+04 E0= -.10435965E+04  d E =-.104360E+04  mag=    -0.0000
  28 F= -.10436172E+04 E0= -.10436172E+04  d E =-.104362E+04  mag=    -0.0000
  29 F= -.10436000E+04 E0= -.10436000E+04  d E =-.104360E+04  mag=     0.0000
  30 F= -.10436230E+04 E0= -.10436230E+04  d E =-.104362E+04  mag=     0.0000
  31 F= -.10436048E+04 E0= -.10436048E+04  d E =-.104360E+04  mag=     0.0000
  32 F= -.10436266E+04 E0= -.10436266E+04  d E =-.104363E+04  mag=     0.0000
  33 F= -.10436064E+04 E0= -.10436064E+04  d E =-.104361E+04  mag=     0.0000
  34 F= -.10436300E+04 E0= -.10436300E+04  d E =-.104363E+04  mag=     0.0000
  35 F= -.10436234E+04 E0= -.10436234E+04  d E =-.104362E+04  mag=     0.0000
   1 F= -.10436237E+04 E0= -.10436237E+04  d E =-.851742E-33  mag=     0.0000
   1 F= -.10436237E+04 E0= -.10436237E+04  d E =-.169847E-22  mag=     0.0000
   1 F= -.10434896E+04 E0= -.10434896E+04  d E =-.104349E+04  mag=    -0.0000
   2 F= -.10436311E+04 E0= -.10436311E+04  d E =-.104363E+04  mag=    -0.0000
   3 F= -.10436257E+04 E0= -.10436257E+04  d E =-.104363E+04  mag=     0.0000
   4 F= -.10436356E+04 E0= -.10436356E+04  d E =-.104364E+04  mag=    -0.0000
   5 F= -.10436169E+04 E0= -.10436169E+04  d E =-.104362E+04  mag=    -0.0000
   6 F= -.10436376E+04 E0= -.10436376E+04  d E =-.104364E+04  mag=     0.0000
   7 F= -.10436086E+04 E0= -.10436086E+04  d E =-.104361E+04  mag=     0.0000
   8 F= -.10436397E+04 E0= -.10436397E+04  d E =-.104364E+04  mag=    -0.0000
   9 F= -.10436332E+04 E0= -.10436332E+04  d E =-.104363E+04  mag=    -0.0000
  10 F= -.10436390E+04 E0= -.10436390E+04  d E =-.104364E+04  mag=    -0.0000
  11 F= -.10436358E+04 E0= -.10436358E+04  d E =-.104364E+04  mag=    -0.0000
  12 F= -.10436417E+04 E0= -.10436417E+04  d E =-.104364E+04  mag=    -0.0000
  13 F= -.10436347E+04 E0= -.10436347E+04  d E =-.104363E+04  mag=    -0.0000
   1 F= -.10436351E+04 E0= -.10436351E+04  d E =-.798977E-27  mag=    -0.0000

       N       E                     dE             d eps       ncg     rms          rms(c)
DAV:   1    -0.104363509381E+04   -0.10436E+04   -0.10142E-05   768   0.503E-03    0.223E-03
DAV:   2    -0.104363509416E+04   -0.34626E-06   -0.26044E-06   768   0.381E-03    0.221E-03
DAV:   3    -0.104363509425E+04   -0.89152E-07   -0.10368E-06   768   0.263E-03
   1 F= -.10436351E+04 E0= -.10436351E+04  d E =-.798977E-27  mag=    -0.0000

  free  energy   TOTEN  =     -1043.63509425 eV
  energy  without entropy=    -1043.63509425  energy(sigma->0) =    -1043.63509425
```

It has 2 holes more than the nominal charges would give. It started from PET-MAD's structure, with the bonds round one or two ions bent to hold the extra charge, slightly shaken. In 52 steps F fell by 1.29 eV, E0 ended at −1043.6351 eV, and the largest force ended at 0.213 eV/Å. The cell's moment is 0.00 μB. The last 15 of those steps, a run of their own, and the second sampling of k took 44 min of wall time on 16 CPU cores.

Its atoms are O 1 to 48, F 49 to 56, K 57 to 80, Ca 81 to 84, Se 85 to 100 and Pb 101 to 103. These are the relaxed atoms nearest to the defect, and any others that moved far or hold much spin, with the moments that VASP found in their spheres.

| Atom | From the defect (Å) | Offset x, y, z (Å) | Moved (Å) | Moment (μB) |
|---|---|---|---|---|
| O8 | 2.39 | 0.26 −0.37 −2.35 | 0.51 | 0.21 |
| O21 | 2.79 | 1.66 0.57 2.17 | 0.15 | 0.00 |
| O11 | 2.88 | 0.14 2.70 −0.98 | 0.63 | 0.13 |
| F52 | 2.90 | −0.28 −2.79 0.74 | 0.17 | 0.00 |
| O37 | 3.00 | 2.79 −0.89 −0.66 | 0.61 | −0.03 |
| O3 | 3.13 | −2.83 −0.22 −1.30 | 0.34 | −0.01 |
| Se85 | 3.14 | 1.12 2.02 −2.13 | 0.39 | 0.17 |
| K77 | 3.22 | 1.09 −2.72 −1.33 | 0.48 | 0.00 |
| O19 | 3.29 | −0.67 −0.39 3.20 | 0.15 | 0.00 |
| O14 | 3.52 | −3.11 −1.10 1.23 | 0.23 | 0.00 |
| Se91 | 3.55 | 0.54 0.80 3.42 | 0.10 | 0.00 |
| Se90 | 3.65 | −1.60 3.00 1.32 | 0.19 | 0.00 |
| K75 | 3.67 | 1.99 −2.24 2.11 | 0.33 | 0.00 |
| Ca82 | 3.70 | −1.56 −2.32 2.42 | 0.12 | 0.00 |
| O6 | 4.08 | 2.68 2.53 −1.75 | 0.92 | 0.19 |
| O4 | 4.54 | 0.65 2.69 −3.60 | 0.33 | 0.10 |
| O38 | 4.71 | 4.39 −0.89 1.44 | 0.53 | 0.00 |
| O13 | 5.27 | −5.17 −0.96 −0.38 | 0.44 | −0.09 |
| O27 | 5.28 | 5.20 0.01 −0.90 | 0.49 | −0.18 |
| K57 | 5.51 | −0.40 5.42 −0.89 | 0.52 | 0.01 |
| K65 | 6.30 | 3.31 5.16 −1.41 | 0.53 | 0.01 |
| O45 | 6.47 | −6.15 0.51 1.95 | 0.38 | −0.15 |
| O31 | 6.78 | 1.06 5.79 −3.37 | 0.43 | 0.00 |
| Pb103 | 7.28 | −7.28 −0.08 −0.09 | 0.10 | −0.23 |
| O44 | 7.33 | −5.75 0.36 4.52 | 0.49 | −0.03 |

VASP's levels round the last filled one were these, in eV.

```
 spin component 1
 k-point     1 :       0.2300   -0.2300    0.3330
  band No.  band energies     occupation
    340      -0.9513      1.00000
    341      -0.9201      1.00000
    342      -0.8554      1.00000
    343      -0.8110      1.00000
    344      -0.7771      1.00000
    345      -0.5004      1.00000
    346       0.0838      0.00000
    347       3.7306      0.00000
    348       3.9174      0.00000
    349       3.9919      0.00000
    350       4.0155      0.00000
    351       4.0389      0.00000
 spin component 2
 k-point     1 :       0.2300   -0.2300    0.3330
  band No.  band energies     occupation
    340      -0.9581      1.00000
    341      -0.8570      1.00000
    342      -0.8126      1.00000
    343      -0.7864      1.00000
    344      -0.5212      1.00000
    345      -0.4949      1.00000
    346       0.1205      0.00000
    347       3.7200      0.00000
    348       3.8805      0.00000
    349       3.9739      0.00000
    350       3.9933      0.00000
    351       4.0291      0.00000
```

The mean potential at the atoms differs from the perfect cell's so that +0.240 eV is added to each, and the perfect cell's highest filled level, −0.549 eV, is taken away. The shares are from VASP's projections on the atoms.

| Spin | Band | Level (eV) | Filling | Atoms spanned | Largest shares |
|---|---|---|---|---|---|
| up | 345 | 0.29 | 1.00 | 7.5 | O21 21%, Se91 17%, O20 17% |
| up | 346 | 0.87 | 0.00 | 6.7 | Pb103 29%, O27 16%, O45 13% |
| down | 344 | 0.27 | 1.00 | 12.1 | Pb103 21%, O27 10%, O45 9% |
| down | 345 | 0.29 | 1.00 | 12.3 | O21 15%, Se91 13%, O20 12% |
| down | 346 | 0.91 | 0.00 | 5.9 | Se85 25%, O8 21%, O6 19% |

E_defect − E_perfect = −1043.6351 − (−1104.6211) = 60.986 eV.

With the second sampling of k the same atoms gave this.

```
   1 F= -.10436404E+04 E0= -.10436404E+04  d E =-.494846E-16  mag=    -0.0000
```

There the difference is −1043.6404 − (−1104.6315) = 60.991 eV. The error bar is √(0.005² + 0.013²), which is rounded to 0.02 eV.

Against the pure elements, with E_F = 0, E_f = 60.986 + (−55.900) = 5.09 ± 0.02 eV. It becomes 5.09 + (−1.86) = 3.23 eV when F-rich and 5.09 + (−1.06) = 4.03 eV when F-poor. The first start shown for this charge has a formation energy lower by 0.889 eV, and that one counts.

##### Charge −1

VASP printed this energy after each step of the relaxation, in eV, and then these last iterations.

```
   1 F= -.10424356E+04 E0= -.10424314E+04  d E =-.834736E-02  mag=     1.0000
   1 F= -.10429753E+04 E0= -.10429716E+04  d E =-.104298E+04  mag=     1.0000
   2 F= -.10427642E+04 E0= -.10427619E+04  d E =-.104276E+04  mag=     0.9998
   3 F= -.10433560E+04 E0= -.10433508E+04  d E =-.104336E+04  mag=     1.0000
   4 F= -.10427053E+04 E0= -.10427019E+04  d E =-.104271E+04  mag=     1.0000
   5 F= -.10435023E+04 E0= -.10434980E+04  d E =-.104350E+04  mag=     1.0000
   6 F= -.10433512E+04 E0= -.10433483E+04  d E =-.104335E+04  mag=     1.0000
   7 F= -.10435707E+04 E0= -.10435669E+04  d E =-.104357E+04  mag=     1.0000
   8 F= -.10435520E+04 E0= -.10435488E+04  d E =-.104355E+04  mag=     1.0000
   9 F= -.10428100E+04 E0= -.10428079E+04  d E =-.104281E+04  mag=     0.9998
  10 F= -.10434755E+04 E0= -.10434718E+04  d E =-.104348E+04  mag=     1.0000
  11 F= -.10435808E+04 E0= -.10435776E+04  d E =-.104358E+04  mag=     1.0000
  12 F= -.10435471E+04 E0= -.10435436E+04  d E =-.104355E+04  mag=     1.0000
  13 F= -.10436202E+04 E0= -.10436168E+04  d E =-.104362E+04  mag=     1.0000
  14 F= -.10436540E+04 E0= -.10436509E+04  d E =-.104365E+04  mag=     1.0000
  15 F= -.10436111E+04 E0= -.10436081E+04  d E =-.104361E+04  mag=     1.0000
  16 F= -.10436842E+04 E0= -.10436813E+04  d E =-.104368E+04  mag=     1.0000
  17 F= -.10436954E+04 E0= -.10436936E+04  d E =-.104370E+04  mag=     1.0000
  18 F= -.10437569E+04 E0= -.10437562E+04  d E =-.104376E+04  mag=     0.9997
  19 F= -.10437612E+04 E0= -.10437612E+04  d E =-.104376E+04  mag=     1.0000
  20 F= -.10438257E+04 E0= -.10438257E+04  d E =-.104383E+04  mag=     1.0000
  21 F= -.10438298E+04 E0= -.10438298E+04  d E =-.104383E+04  mag=     1.0000
  22 F= -.10438856E+04 E0= -.10438856E+04  d E =-.104389E+04  mag=     1.0000
  23 F= -.10438709E+04 E0= -.10438709E+04  d E =-.104387E+04  mag=     1.0000
  24 F= -.10439256E+04 E0= -.10439256E+04  d E =-.104393E+04  mag=     1.0000
  25 F= -.10439140E+04 E0= -.10439140E+04  d E =-.104391E+04  mag=     1.0000
  26 F= -.10439578E+04 E0= -.10439578E+04  d E =-.104396E+04  mag=     1.0000
  27 F= -.10439295E+04 E0= -.10439295E+04  d E =-.104393E+04  mag=     1.0000
  28 F= -.10439763E+04 E0= -.10439763E+04  d E =-.104398E+04  mag=     1.0000
  29 F= -.10439947E+04 E0= -.10439947E+04  d E =-.104399E+04  mag=     1.0000
  30 F= -.10439980E+04 E0= -.10439980E+04  d E =-.104400E+04  mag=     1.0000
  31 F= -.10440110E+04 E0= -.10440110E+04  d E =-.104401E+04  mag=     1.0000
  32 F= -.10440095E+04 E0= -.10440095E+04  d E =-.104401E+04  mag=     1.0000
  33 F= -.10440232E+04 E0= -.10440232E+04  d E =-.104402E+04  mag=     1.0000
  34 F= -.10440149E+04 E0= -.10440149E+04  d E =-.104401E+04  mag=     1.0000
  35 F= -.10440296E+04 E0= -.10440296E+04  d E =-.104403E+04  mag=     1.0000
  36 F= -.10440022E+04 E0= -.10440022E+04  d E =-.104400E+04  mag=     1.0000
  37 F= -.10440388E+04 E0= -.10440388E+04  d E =-.104404E+04  mag=     1.0000
  38 F= -.10440395E+04 E0= -.10440395E+04  d E =-.104404E+04  mag=     1.0000
  39 F= -.10440425E+04 E0= -.10440425E+04  d E =-.104404E+04  mag=     1.0000
  40 F= -.10440379E+04 E0= -.10440379E+04  d E =-.104404E+04  mag=     1.0000
  41 F= -.10440419E+04 E0= -.10440419E+04  d E =-.104404E+04  mag=     1.0000
  42 F= -.10440364E+04 E0= -.10440364E+04  d E =-.104404E+04  mag=     1.0000
  43 F= -.10440458E+04 E0= -.10440458E+04  d E =-.104405E+04  mag=     1.0000
  44 F= -.10440369E+04 E0= -.10440369E+04  d E =-.104404E+04  mag=     1.0000
  45 F= -.10440510E+04 E0= -.10440510E+04  d E =-.104405E+04  mag=     1.0000
  46 F= -.10440368E+04 E0= -.10440368E+04  d E =-.104404E+04  mag=     1.0000
  47 F= -.10440539E+04 E0= -.10440539E+04  d E =-.104405E+04  mag=     1.0000
  48 F= -.10440281E+04 E0= -.10440281E+04  d E =-.104403E+04  mag=     1.0000
  49 F= -.10440542E+04 E0= -.10440542E+04  d E =-.104405E+04  mag=     1.0000
   1 F= -.10440545E+04 E0= -.10440545E+04  d E =-.571626E-13  mag=     1.0000
   1 F= -.10440545E+04 E0= -.10440545E+04  d E =-.113784E-14  mag=     1.0000
   1 F= -.10440281E+04 E0= -.10440281E+04  d E =-.104403E+04  mag=     1.0000
   2 F= -.10440598E+04 E0= -.10440598E+04  d E =-.104406E+04  mag=     1.0000
   3 F= -.10440590E+04 E0= -.10440590E+04  d E =-.104406E+04  mag=     1.0000
   4 F= -.10440626E+04 E0= -.10440626E+04  d E =-.104406E+04  mag=     1.0000
   5 F= -.10440514E+04 E0= -.10440514E+04  d E =-.104405E+04  mag=     1.0000
   6 F= -.10440632E+04 E0= -.10440632E+04  d E =-.104406E+04  mag=     1.0000
   7 F= -.10440418E+04 E0= -.10440418E+04  d E =-.104404E+04  mag=     1.0000
   8 F= -.10440647E+04 E0= -.10440647E+04  d E =-.104406E+04  mag=     1.0000
   9 F= -.10440619E+04 E0= -.10440619E+04  d E =-.104406E+04  mag=     1.0000
  10 F= -.10440636E+04 E0= -.10440636E+04  d E =-.104406E+04  mag=     1.0000
  11 F= -.10440561E+04 E0= -.10440561E+04  d E =-.104406E+04  mag=     1.0000
  12 F= -.10440640E+04 E0= -.10440640E+04  d E =-.104406E+04  mag=     1.0000
   1 F= -.10440645E+04 E0= -.10440645E+04  d E =-.263631E-12  mag=     1.0000

       N       E                     dE             d eps       ncg     rms          rms(c)
DAV:   1    -0.104406454008E+04   -0.10441E+04   -0.31057E-05   784   0.806E-03    0.465E-03
DAV:   2    -0.104406454061E+04   -0.52759E-06   -0.78357E-06   768   0.619E-03    0.484E-03
DAV:   3    -0.104406454075E+04   -0.14214E-06   -0.29743E-06   768   0.415E-03
   1 F= -.10440645E+04 E0= -.10440645E+04  d E =-.263631E-12  mag=     1.0000

  free  energy   TOTEN  =     -1044.06454075 eV
  energy  without entropy=    -1044.06454075  energy(sigma->0) =    -1044.06454075
```

It has 1 hole more than the nominal charges would give. It started from the perfect crystal's positions, with the bonds round one or two ions bent to hold the extra charge, slightly shaken. In 65 steps F fell by 1.63 eV, E0 ended at −1044.0645 eV, and the largest force ended at 0.140 eV/Å. The cell's moment is 1.00 μB. The last 14 of those steps, a run of their own, and the second sampling of k took 67 min of wall time on 16 CPU cores.

Its atoms are O 1 to 48, F 49 to 56, K 57 to 80, Ca 81 to 84, Se 85 to 100 and Pb 101 to 103. These are the relaxed atoms nearest to the defect, and any others that moved far or hold much spin, with the moments that VASP found in their spheres.

| Atom | From the defect (Å) | Offset x, y, z (Å) | Moved (Å) | Moment (μB) |
|---|---|---|---|---|
| O8 | 2.39 | 0.26 −0.35 −2.35 | 0.53 | 0.21 |
| O11 | 2.81 | 0.13 2.65 −0.94 | 0.59 | 0.13 |
| O21 | 2.83 | 1.65 0.59 2.22 | 0.15 | 0.00 |
| O37 | 2.84 | 2.61 −1.00 −0.55 | 0.53 | 0.00 |
| F52 | 2.92 | −0.31 −2.81 0.73 | 0.20 | 0.00 |
| O3 | 3.13 | −2.82 −0.25 −1.33 | 0.35 | 0.00 |
| Se85 | 3.14 | 1.08 2.02 −2.15 | 0.41 | 0.17 |
| K77 | 3.25 | 1.02 −2.76 −1.39 | 0.54 | 0.00 |
| O19 | 3.31 | −0.67 −0.40 3.22 | 0.15 | 0.00 |
| O14 | 3.49 | −3.08 −1.11 1.21 | 0.22 | 0.00 |
| Se91 | 3.59 | 0.52 0.79 3.46 | 0.08 | 0.00 |
| K75 | 3.61 | 1.98 −2.22 2.05 | 0.41 | 0.00 |
| Se90 | 3.65 | −1.59 2.99 1.36 | 0.17 | 0.00 |
| Ca82 | 3.71 | −1.58 −2.32 2.43 | 0.11 | 0.00 |
| O6 | 4.21 | 2.60 2.69 −1.91 | 0.72 | 0.21 |
| O38 | 4.71 | 4.43 −0.90 1.34 | 0.49 | 0.00 |
| O13 | 5.26 | −5.16 −0.97 −0.37 | 0.44 | 0.00 |
| K57 | 5.49 | −0.41 5.41 −0.87 | 0.53 | 0.00 |
| K65 | 6.36 | 3.34 5.22 −1.40 | 0.48 | 0.01 |
| O31 | 6.77 | 1.05 5.78 −3.37 | 0.43 | 0.00 |

VASP's levels round the last filled one were these, in eV.

```
 spin component 1
 k-point     1 :       0.2300   -0.2300    0.3330
  band No.  band energies     occupation
    341      -0.9513      1.00000
    342      -0.9182      1.00000
    343      -0.8589      1.00000
    344      -0.8193      1.00000
    345      -0.7418      1.00000
    346      -0.5827      1.00000
    347       3.7071      0.00000
    348       3.9776      0.00000
    349       4.0298      0.00000
    350       4.0440      0.00000
    351       4.1043      0.00000
    352       4.1185      0.00000
 spin component 2
 k-point     1 :       0.2300   -0.2300    0.3330
  band No.  band energies     occupation
    340      -0.9462      1.00000
    341      -0.9161      1.00000
    342      -0.8573      1.00000
    343      -0.8191      1.00000
    344      -0.7409      1.00000
    345      -0.5826      1.00000
    346       0.0117      0.00000
    347       3.7087      0.00000
    348       3.9807      0.00000
    349       4.0320      0.00000
    350       4.0458      0.00000
    351       4.1134      0.00000
```

The mean potential at the atoms differs from the perfect cell's so that +0.214 eV is added to each, and the perfect cell's highest filled level, −0.549 eV, is taken away. The shares are from VASP's projections on the atoms.

| Spin | Band | Level (eV) | Filling | Atoms spanned | Largest shares |
|---|---|---|---|---|---|
| up | 346 | 0.18 | 1.00 | 8.5 | O21 20%, Se91 16%, O19 15% |
| up | 347 | 4.47 | 0.00 | 22.7 | Se100 9%, Pb102 9%, Se92 8% |
| down | 345 | 0.18 | 1.00 | 8.5 | O21 20%, Se91 16%, O19 15% |
| down | 346 | 0.78 | 0.00 | 5.9 | Se85 24%, O8 20%, O6 20% |

VASP's potentials at the atoms were these, in eV.

```
       1 -78.0373       2 -78.1970       3 -77.6968       4 -78.7666       5 -77.8953
       6 -78.7772       7 -78.2665       8 -78.3804       9 -77.9921      10 -78.1433
      11 -78.6307      12 -78.0976      13 -78.0134      14 -77.9474      15 -78.2832
      16 -78.2003      17 -77.8867      18 -78.3211      19 -77.6407      20 -77.4828
      21 -77.4228      22 -77.7229      23 -78.0423      24 -77.9387      25 -78.0231
      26 -78.2065      27 -77.8619      28 -78.1104      29 -77.9076      30 -77.8818
      31 -78.2319      32 -78.2540      33 -78.0338      34 -78.2256      35 -78.1948
      36 -78.0772      37 -77.6728      38 -77.9316      39 -78.2744      40 -78.1115
      41 -77.9530      42 -78.3219      43 -77.9666      44 -77.8205      45 -77.8999
      46 -77.9004      47 -78.0598      48 -78.0088      49 -82.4706      50 -82.4291
      51 -82.4995      52 -81.8883      53 -82.2850      54 -82.3551      55 -82.4843
      56 -82.5285      57 -15.5145      58 -15.2485      59 -15.6826      60 -15.3973
      61 -15.3930      62 -15.7155      63 -15.6259      64 -15.5863      65 -15.3829
      66 -15.0967      67 -15.5021      68 -15.4911      69 -15.6131      70 -15.3186
      71 -15.8050      72 -15.6999      73 -15.2895      74 -15.8059      75 -15.3809
      76 -15.2922      77 -14.8478      78 -15.1988      79 -15.6154      80 -15.4173
      81 -51.0299      82 -50.6533      83 -51.0422      84 -50.8183      85 -65.2553
      86 -64.5396      87 -64.4398      88 -64.5251      89 -64.3180      90 -64.2103
      91 -63.9872      92 -64.5681      93 -64.3836      94 -64.5223      95 -64.4859
      96 -64.5739      97 -64.2514      98 -64.3764      99 -64.3154     100 -64.5235
     101-102.2176     102-102.2578     103-102.0926
```

The point-charge model gives +0.127 eV for the images. Beyond 4.92 Å the 75 far atoms' potentials differ from the model's by +0.197 V, with a scatter of 0.137 V. So E_corr = 0.127 − (−1)(0.197) = +0.324 eV.

E_defect − E_perfect = −1044.0645 − (−1104.6211) = 60.557 eV.

With the second sampling of k the same atoms gave this.

```
   1 F= -.10440632E+04 E0= -.10440632E+04  d E =-.645424E-41  mag=     1.0000
```

There the difference is −1044.0632 − (−1104.6315) = 60.568 eV. The error bar is √(0.012² + 0.137² + 0.006²), which is rounded to 0.14 eV.

Against the pure elements, with E_F = 0, E_f = 60.557 + (0.324) + (−55.900) + (−1)(−1.049) = 6.03 ± 0.14 eV. It becomes 6.03 + (−1.86) = 4.17 eV when F-rich and 6.03 + (−1.06) = 4.97 eV when F-poor.

##### Charge −2

VASP printed this energy after each step of the relaxation, in eV, and then these last iterations.

```
   1 F= -.10428040E+04 E0= -.10428040E+04  d E =-.794008E-28
   1 F= -.10432891E+04 E0= -.10432891E+04  d E =-.104329E+04
   2 F= -.10435248E+04 E0= -.10435248E+04  d E =-.104352E+04
   3 F= -.10430613E+04 E0= -.10430613E+04  d E =-.104306E+04
   4 F= -.10441531E+04 E0= -.10441531E+04  d E =-.104415E+04
   5 F= -.10437687E+04 E0= -.10437687E+04  d E =-.104377E+04
   6 F= -.10442427E+04 E0= -.10442427E+04  d E =-.104424E+04
   7 F= -.10442342E+04 E0= -.10442342E+04  d E =-.104423E+04
   8 F= -.10442832E+04 E0= -.10442832E+04  d E =-.104428E+04
   9 F= -.10442481E+04 E0= -.10442481E+04  d E =-.104425E+04
  10 F= -.10443117E+04 E0= -.10443117E+04  d E =-.104431E+04
  11 F= -.10443314E+04 E0= -.10443314E+04  d E =-.104433E+04
  12 F= -.10443311E+04 E0= -.10443311E+04  d E =-.104433E+04
  13 F= -.10443470E+04 E0= -.10443470E+04  d E =-.104435E+04
  14 F= -.10443420E+04 E0= -.10443420E+04  d E =-.104434E+04
  15 F= -.10443695E+04 E0= -.10443695E+04  d E =-.104437E+04
  16 F= -.10443557E+04 E0= -.10443557E+04  d E =-.104436E+04
  17 F= -.10443892E+04 E0= -.10443892E+04  d E =-.104439E+04
  18 F= -.10443619E+04 E0= -.10443619E+04  d E =-.104436E+04
  19 F= -.10444005E+04 E0= -.10444005E+04  d E =-.104440E+04
  20 F= -.10444121E+04 E0= -.10444121E+04  d E =-.104441E+04
  21 F= -.10444169E+04 E0= -.10444169E+04  d E =-.104442E+04
  22 F= -.10444233E+04 E0= -.10444233E+04  d E =-.104442E+04
  23 F= -.10444208E+04 E0= -.10444208E+04  d E =-.104442E+04
  24 F= -.10444388E+04 E0= -.10444388E+04  d E =-.104444E+04
  25 F= -.10444308E+04 E0= -.10444308E+04  d E =-.104443E+04
  26 F= -.10444457E+04 E0= -.10444457E+04  d E =-.104445E+04
  27 F= -.10444283E+04 E0= -.10444283E+04  d E =-.104443E+04
  28 F= -.10444574E+04 E0= -.10444574E+04  d E =-.104446E+04
  29 F= -.10444403E+04 E0= -.10444403E+04  d E =-.104444E+04
  30 F= -.10444657E+04 E0= -.10444657E+04  d E =-.104447E+04
  31 F= -.10444403E+04 E0= -.10444403E+04  d E =-.104444E+04
  32 F= -.10444696E+04 E0= -.10444696E+04  d E =-.104447E+04
  33 F= -.10444658E+04 E0= -.10444658E+04  d E =-.104447E+04
  34 F= -.10444724E+04 E0= -.10444724E+04  d E =-.104447E+04
  35 F= -.10444679E+04 E0= -.10444679E+04  d E =-.104447E+04
  36 F= -.10444751E+04 E0= -.10444751E+04  d E =-.104448E+04
  37 F= -.10444693E+04 E0= -.10444693E+04  d E =-.104447E+04
  38 F= -.10444769E+04 E0= -.10444769E+04  d E =-.104448E+04
  39 F= -.10444725E+04 E0= -.10444725E+04  d E =-.104447E+04
  40 F= -.10444785E+04 E0= -.10444785E+04  d E =-.104448E+04
  41 F= -.10444754E+04 E0= -.10444754E+04  d E =-.104448E+04
  42 F= -.10444798E+04 E0= -.10444798E+04  d E =-.104448E+04
  43 F= -.10444753E+04 E0= -.10444753E+04  d E =-.104448E+04
   1 F= -.10444753E+04 E0= -.10444753E+04  d E =-.174830E-15

       N       E                     dE             d eps       ncg     rms          rms(c)
DAV:   1    -0.104447536257E+04   -0.10445E+04   -0.79713E-04   520   0.885E-02    0.440E-02
DAV:   2    -0.104447529305E+04    0.69521E-04   -0.23962E-04   408   0.498E-02    0.236E-02
DAV:   3    -0.104447533377E+04   -0.40725E-04   -0.69560E-04   560   0.497E-02    0.343E-02
DAV:   4    -0.104447530682E+04    0.26957E-04   -0.12103E-04   384   0.329E-02
   1 F= -.10444753E+04 E0= -.10444753E+04  d E =-.174830E-15

  free  energy   TOTEN  =     -1044.47530682 eV
  energy  without entropy=    -1044.47530682  energy(sigma->0) =    -1044.47530682
```

At this charge every ion could keep its nominal one. It started from the perfect crystal's positions, slightly shaken. In 45 steps F fell by 1.67 eV, E0 ended at −1044.4753 eV, and the largest force ended at 0.179 eV/Å. Its electrons are even in number, and this run had no unpaired spins. The relaxation and the second sampling of k took 72 min of wall time on 16 CPU cores.

Its atoms are O 1 to 48, F 49 to 56, K 57 to 80, Ca 81 to 84, Se 85 to 100 and Pb 101 to 103. These are the relaxed atoms nearest to the defect, and any others that moved far.

| Atom | From the defect (Å) | Offset x, y, z (Å) | Moved (Å) |
|---|---|---|---|
| O8 | 2.49 | 0.31 −0.65 −2.39 | 0.28 |
| O21 | 2.78 | 1.64 0.55 2.18 | 0.17 |
| O11 | 2.79 | 0.36 2.59 −0.96 | 0.47 |
| F52 | 3.03 | −0.22 −2.91 0.80 | 0.25 |
| O3 | 3.03 | −2.70 −0.32 −1.34 | 0.31 |
| O37 | 3.16 | 2.84 −1.30 −0.49 | 0.93 |
| O19 | 3.29 | −0.72 −0.37 3.18 | 0.11 |
| K77 | 3.40 | 1.10 −2.92 −1.34 | 0.37 |
| Se85 | 3.44 | 1.39 2.20 −2.25 | 0.13 |
| O14 | 3.53 | −3.08 −1.30 1.12 | 0.07 |
| Se91 | 3.53 | 0.51 0.80 3.40 | 0.12 |
| Se89 | 3.57 | −3.57 −0.05 0.07 | 0.13 |
| Se90 | 3.59 | −1.49 2.98 1.34 | 0.10 |
| K75 | 3.71 | 2.08 −2.30 2.04 | 0.39 |
| O38 | 4.82 | 4.56 −0.70 1.39 | 0.73 |
| O40 | 5.11 | 0.07 −3.18 3.99 | 0.32 |
| K66 | 6.50 | 2.29 −1.90 5.78 | 0.31 |
| O44 | 7.52 | −5.80 0.33 4.78 | 0.45 |
| O43 | 7.60 | 6.76 −0.49 3.44 | 0.41 |

VASP's levels round the last filled one were these, in eV.

```
 k-point     1 :       0.2300   -0.2300    0.3330
  band No.  band energies     occupation
    341      -0.8739      2.00000
    342      -0.8505      2.00000
    343      -0.8014      2.00000
    344      -0.6658      2.00000
    345      -0.6111      2.00000
    346      -0.4784      2.00000
    347       3.5798      0.00000
    348       3.8584      0.00000
    349       3.9656      0.00000
    350       4.0067      0.00000
    351       4.0393      0.00000
    352       4.0732      0.00000
```

The mean potential at the atoms differs from the perfect cell's so that +0.189 eV is added to each, and the perfect cell's highest filled level, −0.549 eV, is taken away. The shares are from VASP's projections on the atoms.

| Band | Level (eV) | Filling | Atoms spanned | Largest shares |
|---|---|---|---|---|
| 345 | 0.13 | 1.00 | 5.9 | O8 30%, Se88 17%, O9 17% |
| 346 | 0.26 | 1.00 | 6.3 | O6 22%, O11 20%, Se85 19% |
| 347 | 4.32 | 0.00 | 20.5 | Se100 10%, Pb102 10%, Se92 9% |

VASP's potentials at the atoms were these, in eV.

```
       1 -78.1035       2 -78.2378       3 -77.7856       4 -77.5994       5 -77.9727
       6 -77.3840       7 -77.7157       8 -77.3032       9 -77.4928      10 -78.2331
      11 -77.2604      12 -78.1310      13 -78.0795      14 -78.0608      15 -78.3531
      16 -78.3233      17 -77.9299      18 -78.4129      19 -77.7668      20 -77.5738
      21 -77.5398      22 -77.7531      23 -78.1872      24 -78.0074      25 -78.0246
      26 -78.1627      27 -77.9289      28 -78.1488      29 -77.9888      30 -77.9297
      31 -78.1819      32 -78.2736      33 -78.0136      34 -78.3177      35 -78.3000
      36 -78.1922      37 -77.7174      38 -77.9792      39 -78.2995      40 -78.2942
      41 -78.1325      42 -78.4655      43 -78.0121      44 -77.8927      45 -77.9695
      46 -78.0527      47 -78.2458      48 -78.1612      49 -82.4285      50 -82.3605
      51 -82.5972      52 -82.0652      53 -82.1294      54 -82.4185      55 -82.5819
      56 -82.6194      57 -15.4455      58 -15.2356      59 -15.6655      60 -15.4600
      61 -15.2395      62 -15.8705      63 -15.8698      64 -15.6509      65 -15.0152
      66 -15.2293      67 -15.4149      68 -15.6589      69 -15.7536      70 -15.4508
      71 -15.8006      72 -15.4148      73 -15.3110      74 -15.8217      75 -15.5858
      76 -15.4760      77 -14.6991      78 -15.3314      79 -15.6255      80 -15.4629
      81 -50.7750      82 -50.8258      83 -50.8471      84 -50.9574      85 -63.8112
      86 -64.6015      87 -64.5204      88 -63.9594      89 -64.4283      90 -64.2714
      91 -64.0877      92 -64.6957      93 -64.4539      94 -64.5100      95 -64.5862
      96 -64.5808      97 -64.3153      98 -64.5323      99 -64.3986     100 -64.7082
     101-102.3709     102-102.3583     103-102.1780
```

The point-charge model gives +0.508 eV for the images. Beyond 4.92 Å the 75 far atoms' potentials differ from the model's by +0.204 V, with a scatter of 0.105 V. So E_corr = 0.508 − (−2)(0.204) = +0.916 eV.

E_defect − E_perfect = −1044.4753 − (−1104.6211) = 60.146 eV.

With the second sampling of k the same atoms gave this.

```
   1 F= -.10444784E+04 E0= -.10444784E+04  d E =-.238185E-40
```

There the difference is −1044.4785 − (−1104.6315) = 60.153 eV. The error bar is √(0.007² + 0.210² + 0.011²), which is rounded to 0.21 eV.

Against the pure elements, with E_F = 0, E_f = 60.146 + (0.916) + (−55.900) + (−2)(−1.049) = 7.26 ± 0.21 eV. It becomes 7.26 + (−1.86) = 5.40 eV when F-rich and 7.26 + (−1.06) = 6.20 eV when F-poor.

##### Its transition levels

Its lowest states cross where E_F = (7.26 − (4.20))/2 = 1.53 eV, from 0 to −2.

#### The Pb interstitial, from void 8

##### Charge +2

VASP printed this energy after each step of the relaxation, in eV, and then these last iterations.

```
   1 F= -.11603308E+04 E0= -.11603308E+04  d E =-.123344E-59
   1 F= -.11597519E+04 E0= -.11597519E+04  d E =-.115975E+04
   2 F= -.11605949E+04 E0= -.11605949E+04  d E =-.116059E+04
   3 F= -.11605450E+04 E0= -.11605450E+04  d E =-.116055E+04
   4 F= -.11607677E+04 E0= -.11607677E+04  d E =-.116077E+04
   5 F= -.11606920E+04 E0= -.11606920E+04  d E =-.116069E+04
   6 F= -.11608580E+04 E0= -.11608580E+04  d E =-.116086E+04
   7 F= -.11607982E+04 E0= -.11607982E+04  d E =-.116080E+04
   8 F= -.11609000E+04 E0= -.11609000E+04  d E =-.116090E+04
   9 F= -.11608739E+04 E0= -.11608739E+04  d E =-.116087E+04
  10 F= -.11609152E+04 E0= -.11609152E+04  d E =-.116092E+04
  11 F= -.11609251E+04 E0= -.11609251E+04  d E =-.116093E+04
  12 F= -.11609255E+04 E0= -.11609255E+04  d E =-.116093E+04
  13 F= -.11609329E+04 E0= -.11609329E+04  d E =-.116093E+04
  14 F= -.11609304E+04 E0= -.11609304E+04  d E =-.116093E+04
  15 F= -.11609395E+04 E0= -.11609395E+04  d E =-.116094E+04
  16 F= -.11609336E+04 E0= -.11609336E+04  d E =-.116093E+04
  17 F= -.11609430E+04 E0= -.11609430E+04  d E =-.116094E+04
  18 F= -.11609360E+04 E0= -.11609360E+04  d E =-.116094E+04
  19 F= -.11609461E+04 E0= -.11609461E+04  d E =-.116095E+04
  20 F= -.11609365E+04 E0= -.11609365E+04  d E =-.116094E+04
  21 F= -.11609480E+04 E0= -.11609480E+04  d E =-.116095E+04
  22 F= -.11609425E+04 E0= -.11609425E+04  d E =-.116094E+04
  23 F= -.11609493E+04 E0= -.11609493E+04  d E =-.116095E+04
  24 F= -.11609453E+04 E0= -.11609453E+04  d E =-.116095E+04
  25 F= -.11609505E+04 E0= -.11609505E+04  d E =-.116095E+04
   1 F= -.11609480E+04 E0= -.11609480E+04  d E =-.336258E-56

       N       E                     dE             d eps       ncg     rms          rms(c)
...
DAV:   3    -0.116094847248E+04    0.13012E+00   -0.37669E-01   840   0.183E+00    0.604E-01
DAV:   4    -0.116095243921E+04   -0.39667E-02   -0.16184E-01   912   0.924E-01    0.538E-01
DAV:   5    -0.116094890301E+04    0.35362E-02   -0.42550E-02   888   0.482E-01    0.191E-01
DAV:   6    -0.116094858366E+04    0.31935E-03   -0.50021E-03   832   0.194E-01    0.132E-01
DAV:   7    -0.116094807929E+04    0.50437E-03   -0.17951E-03   720   0.170E-01    0.505E-02
DAV:   8    -0.116094803279E+04    0.46499E-04   -0.90513E-04   632   0.914E-02
   1 F= -.11609480E+04 E0= -.11609480E+04  d E =-.336258E-56

  free  energy   TOTEN  =     -1160.94803279 eV
  energy  without entropy=    -1160.94803279  energy(sigma->0) =    -1160.94803279
```

At this charge every ion could keep its nominal one. It started from PET-MAD's structure, slightly shaken. In 27 steps F fell by 0.62 eV, E0 ended at −1160.9480 eV, and the largest force ended at 0.098 eV/Å. Its electrons are even in number, and this run had no unpaired spins. The relaxation and the second sampling of k took 50 min of wall time on 16 CPU cores.

Its atoms are O 1 to 48, F 49 to 56, K 57 to 80, Ca 81 to 84, Se 85 to 100 and Pb 101 to 105. These are the relaxed atoms nearest to the defect, and any others that moved far.

| Atom | From the defect (Å) | Offset x, y, z (Å) | Moved (Å) |
|---|---|---|---|
| Pb105 (the defect's) | 0.00 | 0.00 0.00 0.00 |  |
| O44 | 2.28 | −2.04 −1.03 0.08 | 0.41 |
| O1 | 2.31 | 0.50 −0.58 2.18 | 0.41 |
| O47 | 2.37 | −1.36 1.83 0.62 | 1.08 |
| F55 | 2.77 | 0.95 −2.44 −0.91 | 0.67 |
| O45 | 2.83 | −1.51 −0.26 −2.38 | 0.47 |
| O15 | 2.88 | 2.56 0.67 1.12 | 0.31 |
| K68 | 2.94 | 1.74 −0.33 −2.35 | 1.53 |
| Se100 | 3.07 | −0.70 2.94 −0.55 | 0.39 |
| Se99 | 3.08 | −2.80 −0.19 −1.26 | 0.22 |
| Se86 | 3.16 | 1.68 0.65 2.60 | 0.31 |
| K78 | 3.27 | −0.61 −2.98 1.20 | 0.24 |
| K70 | 3.45 | −2.24 0.29 2.61 | 0.47 |
| O42 | 3.48 | 0.70 3.40 0.30 | 0.38 |
| O17 | 3.73 | 1.58 2.31 −2.46 | 0.32 |
| K62 | 3.85 | 3.01 −2.11 1.15 | 0.41 |
| O40 | 4.60 | −1.75 4.24 −0.39 | 1.04 |
| O19 | 4.62 | 3.91 −1.67 −1.81 | 0.66 |
| O20 | 5.64 | 5.62 −0.49 −0.17 | 0.47 |
| O31 | 6.03 | −2.45 −0.26 5.50 | 0.37 |
| O22 | 6.18 | 2.04 3.07 −4.95 | 0.39 |
| O3 | 6.65 | 1.57 −1.17 −6.36 | 0.31 |
| O32 | 7.27 | −0.70 0.73 7.20 | 0.35 |
| O38 | 7.46 | −6.21 −1.96 −3.64 | 0.33 |

These pairs are much closer than any of their kind in the perfect crystal: K–Pb at 2.94 Å.

VASP's levels round the last filled one were these, in eV.

```
 k-point     1 :       0.2300   -0.2300    0.3330
  band No.  band energies     occupation
    353      -0.5796      2.00000
    354      -0.5551      2.00000
    355      -0.5372      2.00000
    356      -0.5141      2.00000
    357      -0.4737      2.00000
    358      -0.4519      2.00000
    359       3.5054      0.00000
    360       3.8375      0.00000
    361       3.9832      0.00000
    362       4.1327      0.00000
    363       4.1704      0.00000
    364       4.2523      0.00000
```

The mean potential at the atoms differs from the perfect cell's so that −0.165 eV is added to each, and the perfect cell's highest filled level, −0.549 eV, is taken away. The shares are from VASP's projections on the atoms.

| Band | Level (eV) | Filling | Atoms spanned | Largest shares |
|---|---|---|---|---|
| 358 | −0.07 | 1.00 | 31.2 | Pb103 7%, O34 7%, O41 7% |
| 359 | 3.89 | 0.00 | 8.3 | Pb105 30%, Se100 9%, Se86 7% |
| 360 | 4.22 | 0.00 | 30.7 | Pb102 9%, K68 8%, Pb105 6% |

VASP's potentials at the atoms were these, in eV.

```
       1 -78.4951       2 -78.2517       3 -77.7894       4 -77.6098       5 -77.3994
       6 -77.4469       7 -77.4912       8 -77.7502       9 -77.3017      10 -77.7940
      11 -77.8665      12 -77.5991      13 -78.0109      14 -77.8975      15 -78.2513
      16 -77.6543      17 -77.5016      18 -77.8654      19 -77.6789      20 -77.5461
      21 -77.6209      22 -77.4655      23 -77.6505      24 -77.6926      25 -77.3758
      26 -77.5534      27 -77.7985      28 -77.5890      29 -77.4098      30 -77.4471
      31 -77.6085      32 -77.8760      33 -77.4663      34 -77.7150      35 -77.7627
      36 -77.5698      37 -78.0342      38 -77.8169      39 -77.8542      40 -78.1056
      41 -77.6646      42 -78.0967      43 -78.0561      44 -78.2648      45 -77.9079
      46 -77.5670      47 -78.2977      48 -77.7271      49 -81.7380      50 -81.6984
      51 -82.3063      52 -81.8969      53 -81.5683      54 -81.7488      55 -82.1882
      56 -82.0911      57 -15.0431      58 -14.7690      59 -14.9521      60 -14.7616
      61 -14.8103      62 -15.1851      63 -15.2741      64 -14.9550      65 -14.4297
      66 -14.4355      67 -14.8681      68 -15.7863      69 -15.1947      70 -14.8731
      71 -15.0771      72 -14.7607      73 -14.7503      74 -15.0824      75 -15.2249
      76 -15.1865      77 -14.4395      78 -15.1150      79 -15.1084      80 -14.8748
      81 -50.1763      82 -50.8150      83 -50.1803      84 -50.3179      85 -63.9162
      86 -64.6238      87 -63.9581      88 -63.8727      89 -64.2914      90 -63.9389
      91 -64.0205      92 -64.0287      93 -63.8988      94 -63.8610      95 -63.9434
      96 -63.9842      97 -64.2072      98 -64.0210      99 -64.3929     100 -64.4392
     101-101.8865     102-101.9123     103-101.7908     104-101.8043     105-102.4675
```

The point-charge model gives +0.508 eV for the images. Beyond 4.92 Å the 76 far atoms' potentials differ from the model's by −0.167 V, with a scatter of 0.117 V. So E_corr = 0.508 − (+2)(−0.167) = +0.843 eV.

E_defect − E_perfect = −1160.9480 − (−1104.6211) = −56.327 eV.

With the second sampling of k the same atoms gave this.

```
   1 F= -.11609412E+04 E0= -.11609412E+04  d E =-.470231E-26
```

There the difference is −1160.9413 − (−1104.6315) = −56.310 eV. The error bar is √(0.017² + 0.235² + 0.006²), which is rounded to 0.24 eV.

Against the pure elements, with E_F = 0, E_f = −56.327 + (0.843) − (−55.900) + (+2)(−1.049) = −1.68 ± 0.24 eV. It becomes −1.68 − (−1.86) = 0.17 eV when F-rich and −1.68 − (−1.06) = −0.62 eV when F-poor.

##### Charge +1

VASP printed this energy after each step of the relaxation, in eV, and then these last iterations.

```
   1 F= -.11568531E+04 E0= -.11568531E+04  d E =-.191419E-15  mag=     1.0000
   1 F= -.11571369E+04 E0= -.11571369E+04  d E =-.115714E+04  mag=     1.0000
   2 F= -.11573848E+04 E0= -.11573848E+04  d E =-.115738E+04  mag=     1.0000
   3 F= -.11570662E+04 E0= -.11570662E+04  d E =-.115707E+04  mag=     1.0000
   4 F= -.11577216E+04 E0= -.11577216E+04  d E =-.115772E+04  mag=     1.0000
   5 F= -.11575246E+04 E0= -.11575246E+04  d E =-.115752E+04  mag=     1.0000
   6 F= -.11578213E+04 E0= -.11578213E+04  d E =-.115782E+04  mag=     1.0000
   7 F= -.11577457E+04 E0= -.11577457E+04  d E =-.115775E+04  mag=     1.0000
   8 F= -.11578729E+04 E0= -.11578729E+04  d E =-.115787E+04  mag=     1.0000
   9 F= -.11579080E+04 E0= -.11579080E+04  d E =-.115791E+04  mag=     1.0000
  10 F= -.11579237E+04 E0= -.11579237E+04  d E =-.115792E+04  mag=     1.0000
  11 F= -.11579504E+04 E0= -.11579504E+04  d E =-.115795E+04  mag=     1.0000
  12 F= -.11579895E+04 E0= -.11579895E+04  d E =-.115799E+04  mag=     1.0000
  13 F= -.11580380E+04 E0= -.11580380E+04  d E =-.115804E+04  mag=     1.0000
  14 F= -.11580693E+04 E0= -.11580693E+04  d E =-.115807E+04  mag=     1.0000
  15 F= -.11580970E+04 E0= -.11580970E+04  d E =-.115810E+04  mag=     1.0000
  16 F= -.11581182E+04 E0= -.11581182E+04  d E =-.115812E+04  mag=     1.0000
  17 F= -.11581333E+04 E0= -.11581333E+04  d E =-.115813E+04  mag=     1.0000
  18 F= -.11581491E+04 E0= -.11581491E+04  d E =-.115815E+04  mag=     1.0000
  19 F= -.11581667E+04 E0= -.11581667E+04  d E =-.115817E+04  mag=     1.0000
  20 F= -.11581771E+04 E0= -.11581771E+04  d E =-.115818E+04  mag=     1.0000
  21 F= -.11581978E+04 E0= -.11581978E+04  d E =-.115820E+04  mag=     1.0000
  22 F= -.11582050E+04 E0= -.11582050E+04  d E =-.115821E+04  mag=     1.0000
  23 F= -.11582195E+04 E0= -.11582195E+04  d E =-.115822E+04  mag=     1.0000
  24 F= -.11582335E+04 E0= -.11582335E+04  d E =-.115823E+04  mag=     1.0000
  25 F= -.11582529E+04 E0= -.11582529E+04  d E =-.115825E+04  mag=     1.0000
  26 F= -.11582741E+04 E0= -.11582741E+04  d E =-.115827E+04  mag=     1.0000
  27 F= -.11582810E+04 E0= -.11582810E+04  d E =-.115828E+04  mag=     1.0000
  28 F= -.11583245E+04 E0= -.11583245E+04  d E =-.115832E+04  mag=     1.0000
  29 F= -.11583274E+04 E0= -.11583274E+04  d E =-.115833E+04  mag=     1.0000
  30 F= -.11583695E+04 E0= -.11583695E+04  d E =-.115837E+04  mag=     1.0000
  31 F= -.11583694E+04 E0= -.11583694E+04  d E =-.115837E+04  mag=     1.0000
  32 F= -.11584125E+04 E0= -.11584125E+04  d E =-.115841E+04  mag=     1.0000
  33 F= -.11584021E+04 E0= -.11584021E+04  d E =-.115840E+04  mag=     1.0000
  34 F= -.11584446E+04 E0= -.11584446E+04  d E =-.115844E+04  mag=     1.0000
  35 F= -.11584078E+04 E0= -.11584078E+04  d E =-.115841E+04  mag=     1.0000
  36 F= -.11584785E+04 E0= -.11584785E+04  d E =-.115848E+04  mag=     1.0000
  37 F= -.11585082E+04 E0= -.11585082E+04  d E =-.115851E+04  mag=     1.0000
  38 F= -.11584938E+04 E0= -.11584938E+04  d E =-.115849E+04  mag=     1.0000
  39 F= -.11585252E+04 E0= -.11585252E+04  d E =-.115853E+04  mag=     1.0000
   1 F= -.11585256E+04 E0= -.11585256E+04  d E =-.917050E-60  mag=     1.0000
   1 F= -.11585256E+04 E0= -.11585256E+04  d E =-.616331E-33  mag=     1.0000
   1 F= -.11584513E+04 E0= -.11584513E+04  d E =-.115845E+04  mag=     1.0000
   2 F= -.11585410E+04 E0= -.11585410E+04  d E =-.115854E+04  mag=     1.0000
   3 F= -.11585551E+04 E0= -.11585551E+04  d E =-.115856E+04  mag=     1.0000
   4 F= -.11585531E+04 E0= -.11585531E+04  d E =-.115855E+04  mag=     1.0000
   5 F= -.11585684E+04 E0= -.11585684E+04  d E =-.115857E+04  mag=     1.0000
   6 F= -.11585653E+04 E0= -.11585653E+04  d E =-.115857E+04  mag=     1.0000
   7 F= -.11585827E+04 E0= -.11585827E+04  d E =-.115858E+04  mag=     1.0000
   8 F= -.11585702E+04 E0= -.11585702E+04  d E =-.115857E+04  mag=     1.0000
   9 F= -.11585886E+04 E0= -.11585886E+04  d E =-.115859E+04  mag=     1.0000
  10 F= -.11585745E+04 E0= -.11585745E+04  d E =-.115857E+04  mag=     1.0000
  11 F= -.11585956E+04 E0= -.11585956E+04  d E =-.115860E+04  mag=     1.0000
  12 F= -.11585389E+04 E0= -.11585389E+04  d E =-.115854E+04  mag=     1.0000
  13 F= -.11585982E+04 E0= -.11585982E+04  d E =-.115860E+04  mag=     1.0000
  14 F= -.11585921E+04 E0= -.11585921E+04  d E =-.115859E+04  mag=     1.0000
  15 F= -.11586016E+04 E0= -.11586016E+04  d E =-.115860E+04  mag=     1.0000
  16 F= -.11585892E+04 E0= -.11585892E+04  d E =-.115859E+04  mag=     1.0000
  17 F= -.11586035E+04 E0= -.11586035E+04  d E =-.115860E+04  mag=     1.0000
  18 F= -.11585616E+04 E0= -.11585616E+04  d E =-.115856E+04  mag=     1.0000
  19 F= -.11586060E+04 E0= -.11586060E+04  d E =-.115861E+04  mag=     1.0000
  20 F= -.11585992E+04 E0= -.11585992E+04  d E =-.115860E+04  mag=     1.0000
  21 F= -.11586084E+04 E0= -.11586084E+04  d E =-.115861E+04  mag=     1.0000
  22 F= -.11585894E+04 E0= -.11585894E+04  d E =-.115859E+04  mag=     1.0000
  23 F= -.11586092E+04 E0= -.11586092E+04  d E =-.115861E+04  mag=     1.0000
  24 F= -.11586019E+04 E0= -.11586019E+04  d E =-.115860E+04  mag=     1.0000
   1 F= -.11586026E+04 E0= -.11586026E+04  d E =-.497011E-25  mag=     1.0000

       N       E                     dE             d eps       ncg     rms          rms(c)
DAV:   1    -0.115860255021E+04   -0.11586E+04   -0.30482E-05   816   0.100E-02    0.350E-03
DAV:   2    -0.115860255110E+04   -0.88655E-06   -0.77644E-06   800   0.848E-03    0.346E-03
DAV:   3    -0.115860255140E+04   -0.30387E-06   -0.37885E-06   768   0.475E-03
   1 F= -.11586026E+04 E0= -.11586026E+04  d E =-.497011E-25  mag=     1.0000

  free  energy   TOTEN  =     -1158.60255140 eV
  energy  without entropy=    -1158.60255140  energy(sigma->0) =    -1158.60255140
```

It has 1 electron more than the nominal charges would give. It started from PET-MAD's structure, with the bonds round one or two ions bent to hold the extra charge, slightly shaken. In 67 steps F fell by 1.75 eV, E0 ended at −1158.6026 eV, and the largest force ended at 0.208 eV/Å. The cell's moment is 1.00 μB. The last 26 of those steps, a run of their own, and the second sampling of k took 111 min of wall time on 16 CPU cores.

Its atoms are O 1 to 48, F 49 to 56, K 57 to 80, Ca 81 to 84, Se 85 to 100 and Pb 101 to 105. These are the relaxed atoms nearest to the defect, and any others that moved far or hold much spin, with the moments that VASP found in their spheres.

| Atom | From the defect (Å) | Offset x, y, z (Å) | Moved (Å) | Moment (μB) |
|---|---|---|---|---|
| Pb105 (the defect's) | 0.00 | 0.00 0.00 0.00 |  | 0.31 |
| O42 | 2.54 | 0.61 2.41 −0.52 | 0.21 | 0.02 |
| O44 | 2.55 | −1.99 −1.29 −0.93 | 0.37 | 0.02 |
| O47 | 2.60 | −1.84 1.81 −0.33 | 0.58 | 0.00 |
| O15 | 2.70 | 2.67 0.05 0.39 | 0.43 | −0.01 |
| Se100 | 2.92 | −0.76 2.33 −1.58 | 0.39 | 0.01 |
| Se86 | 2.93 | 2.11 −0.07 2.04 | 0.82 | 0.02 |
| O1 | 3.05 | 1.53 −1.66 2.05 | 1.48 | 0.01 |
| K70 | 3.11 | −2.60 −0.17 1.70 | 0.70 | 0.04 |
| K68 | 3.18 | 0.88 −0.92 −2.92 | 0.84 | 0.08 |
| K78 | 3.47 | −0.88 −3.35 0.07 | 0.12 | 0.00 |
| Se99 | 3.72 | −2.86 −0.68 −2.28 | 0.17 | 0.00 |
| O33 | 3.73 | −0.54 0.54 3.66 | 0.20 | 0.01 |
| K79 | 3.81 | 0.11 2.93 2.44 | 0.14 | 0.01 |
| O40 | 4.50 | −1.07 3.97 −1.84 | 0.47 | 0.02 |
| O2 | 4.60 | 3.51 −0.24 2.97 | 1.04 | 0.03 |
| K71 | 4.63 | −0.23 −2.48 3.90 | 0.33 | 0.00 |
| K66 | 5.20 | 1.24 5.05 −0.13 | 0.33 | 0.00 |
| O34 | 5.23 | 0.73 −5.05 1.16 | 0.38 | 0.00 |
| O31 | 5.34 | −2.69 −0.69 4.56 | 0.51 | 0.00 |
| O36 | 5.53 | −2.47 4.01 2.90 | 0.59 | 0.00 |
| O26 | 5.67 | −5.01 −0.90 2.49 | 0.41 | 0.00 |
| O32 | 6.31 | −0.86 0.16 6.25 | 0.41 | 0.00 |
| O28 | 6.58 | −0.34 4.36 4.91 | 0.34 | 0.00 |

These pairs are much closer than any of their kind in the perfect crystal: Se–Pb at 2.92 Å and Se–Pb at 2.93 Å.

VASP's levels round the last filled one were these, in eV.

```
 spin component 1
 k-point     1 :       0.2300   -0.2300    0.3330
  band No.  band energies     occupation
    354      -0.5318      1.00000
    355      -0.5111      1.00000
    356      -0.4457      1.00000
    357      -0.3710      1.00000
    358      -0.2972      1.00000
    359       1.4445      1.00000
    360       3.3805      0.00000
    361       3.7544      0.00000
    362       4.0056      0.00000
    363       4.0861      0.00000
    364       4.2397      0.00000
    365       4.2581      0.00000
 spin component 2
 k-point     1 :       0.2300   -0.2300    0.3330
  band No.  band energies     occupation
    353      -0.5644      1.00000
    354      -0.5296      1.00000
    355      -0.5078      1.00000
    356      -0.4432      1.00000
    357      -0.3690      1.00000
    358      -0.2952      1.00000
    359       2.6874      0.00000
    360       3.6739      0.00000
    361       3.8871      0.00000
    362       4.0311      0.00000
    363       4.1164      0.00000
    364       4.2527      0.00000
```

The mean potential at the atoms differs from the perfect cell's so that −0.182 eV is added to each, and the perfect cell's highest filled level, −0.549 eV, is taken away. The shares are from VASP's projections on the atoms.

| Spin | Band | Level (eV) | Filling | Atoms spanned | Largest shares |
|---|---|---|---|---|---|
| up | 359 | 1.81 | 1.00 | 3.5 | Pb105 51%, K68 13%, K70 6% |
| up | 360 | 3.75 | 0.00 | 5.4 | Pb105 39%, O42 10%, O47 9% |
| up | 361 | 4.12 | 0.00 | 13.5 | Pb105 19%, Se86 9%, O15 9% |
| down | 358 | 0.07 | 1.00 | 6.8 | O9 23%, Se88 19%, O7 17% |
| down | 359 | 3.05 | 0.00 | 4.2 | Pb105 45%, K68 12%, K70 6% |
| down | 360 | 4.04 | 0.00 | 6.6 | Pb105 35%, O42 8%, O47 8% |
| down | 361 | 4.25 | 0.00 | 20 | Pb105 12%, Se100 10%, Se86 8% |

VASP's potentials at the atoms were these, in eV.

```
       1 -77.6731       2 -77.7266       3 -77.7865       4 -77.7032       5 -77.3436
       6 -77.5159       7 -77.1920       8 -77.4143       9 -77.1023      10 -77.7097
      11 -77.8789      12 -77.5660      13 -77.9937      14 -77.9022      15 -78.0229
      16 -77.8605      17 -77.4877      18 -77.9945      19 -77.6880      20 -77.4655
      21 -77.6084      22 -77.3713      23 -77.8061      24 -77.6051      25 -77.5472
      26 -77.6930      27 -77.7479      28 -77.5372      29 -77.5156      30 -77.4182
      31 -77.6760      32 -77.8620      33 -77.4843      34 -77.7586      35 -77.7726
      36 -77.5654      37 -77.9569      38 -77.8444      39 -77.9270      40 -78.2816
      41 -77.7110      42 -78.4139      43 -77.6830      44 -77.7958      45 -77.6354
      46 -77.6152      47 -78.2454      48 -77.7637      49 -81.8376      50 -81.8992
      51 -82.2315      52 -82.0121      53 -81.6562      54 -81.6815      55 -82.0287
      56 -82.1928      57 -15.2233      58 -14.4730      59 -14.9381      60 -14.8666
      61 -14.7647      62 -15.1732      63 -15.2981      64 -15.0353      65 -14.6206
      66 -14.6142      67 -15.0446      68 -15.2707      69 -15.2311      70 -15.1286
      71 -14.9795      72 -14.8247      73 -14.9453      74 -15.1477      75 -15.2431
      76 -15.1924      77 -14.4524      78 -15.0592      79 -14.9918      80 -15.0310
      81 -50.2998      82 -50.6176      83 -50.2282      84 -50.4609      85 -63.9921
      86 -64.1376      87 -63.8649      88 -63.6037      89 -64.3048      90 -63.8761
      91 -63.9786      92 -64.2471      93 -63.8992      94 -64.0576      95 -63.9956
      96 -64.0523      97 -64.2029      98 -64.1013      99 -64.0631     100 -64.5984
     101-101.9369     102-101.7529     103-101.8288     104-101.8650     105-102.2312
```

The point-charge model gives +0.127 eV for the images. Beyond 4.92 Å the 79 far atoms' potentials differ from the model's by −0.182 V, with a scatter of 0.127 V. So E_corr = 0.127 − (+1)(−0.182) = +0.309 eV.

E_defect − E_perfect = −1158.6026 − (−1104.6211) = −53.981 eV.

With the second sampling of k the same atoms gave this.

```
   1 F= -.11586111E+04 E0= -.11586111E+04  d E =-.393691E-12  mag=     1.0000
```

There the difference is −1158.6111 − (−1104.6315) = −53.980 eV. The error bar is √(0.002² + 0.127² + 0.013²), which is rounded to 0.13 eV.

Against the pure elements, with E_F = 0, E_f = −53.981 + (0.309) − (−55.900) + (+1)(−1.049) = 1.18 ± 0.13 eV. It becomes 1.18 − (−1.86) = 3.03 eV when F-rich and 1.18 − (−1.06) = 2.24 eV when F-poor.

##### Charge 0

VASP printed this energy after each step of the relaxation, in eV, and then these last iterations.

```
   1 F= -.11526728E+04 E0= -.11526655E+04  d E =-.146017E-01
   1 F= -.11525173E+04 E0= -.11525164E+04  d E =-.115252E+04
   2 F= -.11535983E+04 E0= -.11535953E+04  d E =-.115360E+04
   3 F= -.11542029E+04 E0= -.11542029E+04  d E =-.115420E+04
   4 F= -.11541938E+04 E0= -.11541938E+04  d E =-.115419E+04
   5 F= -.11544167E+04 E0= -.11544167E+04  d E =-.115442E+04
   6 F= -.11543258E+04 E0= -.11543258E+04  d E =-.115433E+04
   7 F= -.11546504E+04 E0= -.11546504E+04  d E =-.115465E+04
   8 F= -.11547940E+04 E0= -.11547940E+04  d E =-.115479E+04
   9 F= -.11547500E+04 E0= -.11547500E+04  d E =-.115475E+04
  10 F= -.11548456E+04 E0= -.11548456E+04  d E =-.115485E+04
  11 F= -.11548931E+04 E0= -.11548931E+04  d E =-.115489E+04
  12 F= -.11548987E+04 E0= -.11548987E+04  d E =-.115490E+04
  13 F= -.11549294E+04 E0= -.11549294E+04  d E =-.115493E+04
  14 F= -.11549356E+04 E0= -.11549356E+04  d E =-.115494E+04
  15 F= -.11549808E+04 E0= -.11549808E+04  d E =-.115498E+04
  16 F= -.11549513E+04 E0= -.11549513E+04  d E =-.115495E+04
  17 F= -.11550401E+04 E0= -.11550401E+04  d E =-.115504E+04
  18 F= -.11550330E+04 E0= -.11550330E+04  d E =-.115503E+04
  19 F= -.11550847E+04 E0= -.11550847E+04  d E =-.115508E+04
  20 F= -.11550616E+04 E0= -.11550616E+04  d E =-.115506E+04
  21 F= -.11551083E+04 E0= -.11551083E+04  d E =-.115511E+04
  22 F= -.11551412E+04 E0= -.11551412E+04  d E =-.115514E+04
  23 F= -.11551748E+04 E0= -.11551748E+04  d E =-.115517E+04
  24 F= -.11551848E+04 E0= -.11551848E+04  d E =-.115518E+04
  25 F= -.11552259E+04 E0= -.11552259E+04  d E =-.115523E+04
  26 F= -.11552560E+04 E0= -.11552560E+04  d E =-.115526E+04
  27 F= -.11552665E+04 E0= -.11552665E+04  d E =-.115527E+04
  28 F= -.11551961E+04 E0= -.11551961E+04  d E =-.115520E+04
  29 F= -.11553517E+04 E0= -.11553517E+04  d E =-.115535E+04
  30 F= -.11553648E+04 E0= -.11553648E+04  d E =-.115536E+04
  31 F= -.11553785E+04 E0= -.11553785E+04  d E =-.115538E+04
  32 F= -.11553723E+04 E0= -.11553723E+04  d E =-.115537E+04
  33 F= -.11553704E+04 E0= -.11553704E+04  d E =-.115537E+04
  34 F= -.11553380E+04 E0= -.11553380E+04  d E =-.115534E+04
  35 F= -.11554351E+04 E0= -.11554351E+04  d E =-.115544E+04
  36 F= -.11554359E+04 E0= -.11554359E+04  d E =-.115544E+04
  37 F= -.11554461E+04 E0= -.11554461E+04  d E =-.115545E+04
  38 F= -.11554402E+04 E0= -.11554402E+04  d E =-.115544E+04
  39 F= -.11554528E+04 E0= -.11554528E+04  d E =-.115545E+04
  40 F= -.11554467E+04 E0= -.11554467E+04  d E =-.115545E+04
  41 F= -.11554649E+04 E0= -.11554649E+04  d E =-.115546E+04
  42 F= -.11554436E+04 E0= -.11554436E+04  d E =-.115544E+04
  43 F= -.11554943E+04 E0= -.11554943E+04  d E =-.115549E+04
  44 F= -.11554613E+04 E0= -.11554613E+04  d E =-.115546E+04
  45 F= -.11555116E+04 E0= -.11555116E+04  d E =-.115551E+04
  46 F= -.11555210E+04 E0= -.11555210E+04  d E =-.115552E+04
  47 F= -.11555225E+04 E0= -.11555225E+04  d E =-.115552E+04
  48 F= -.11555322E+04 E0= -.11555322E+04  d E =-.115553E+04
  49 F= -.11555276E+04 E0= -.11555276E+04  d E =-.115553E+04
  50 F= -.11555453E+04 E0= -.11555453E+04  d E =-.115555E+04
  51 F= -.11555315E+04 E0= -.11555315E+04  d E =-.115553E+04
  52 F= -.11555578E+04 E0= -.11555578E+04  d E =-.115556E+04
  53 F= -.11555376E+04 E0= -.11555376E+04  d E =-.115554E+04
  54 F= -.11555700E+04 E0= -.11555700E+04  d E =-.115557E+04
  55 F= -.11555781E+04 E0= -.11555781E+04  d E =-.115558E+04
  56 F= -.11555831E+04 E0= -.11555831E+04  d E =-.115558E+04
  57 F= -.11555997E+04 E0= -.11555997E+04  d E =-.115560E+04
  58 F= -.11556434E+04 E0= -.11556434E+04  d E =-.115564E+04
  59 F= -.11553450E+04 E0= -.11553450E+04  d E =-.115534E+04
   1 F= -.11556434E+04 E0= -.11556434E+04  d E =-.155980E-26

       N       E                     dE             d eps       ncg     rms          rms(c)
...
DAV:   8    -0.115571182183E+04   -0.69272E-01   -0.11605E+00   816   0.202E+00    0.196E+00
DAV:   9    -0.115564933793E+04    0.62484E-01   -0.24533E-01  1048   0.122E+00    0.800E-01
DAV:  10    -0.115564352993E+04    0.58080E-02   -0.10936E-01   816   0.609E-01    0.194E-01
DAV:  11    -0.115564450830E+04   -0.97837E-03   -0.16633E-02  1056   0.279E-01    0.230E-01
DAV:  12    -0.115564339320E+04    0.11151E-02   -0.59171E-03   904   0.176E-01    0.675E-02
DAV:  13    -0.115564339920E+04   -0.60009E-05   -0.14772E-03   696   0.957E-02
   1 F= -.11556434E+04 E0= -.11556434E+04  d E =-.155980E-26

  free  energy   TOTEN  =     -1155.64339920 eV
  energy  without entropy=    -1155.64339920  energy(sigma->0) =    -1155.64339920
```

It has 2 electrons more than the nominal charges would give. It started from PET-MAD's structure, slightly shaken. In 61 steps F fell by 2.97 eV, E0 ended at −1155.6434 eV, and the largest force ended at 0.347 eV/Å. The relaxation hadn't ended, with about 0.14 eV still to gain, so the energy is an upper bound. Its electrons are even in number, and this run had no unpaired spins. The relaxation and the second sampling of k took 125 min of wall time on 16 CPU cores.

Its atoms are O 1 to 48, F 49 to 56, K 57 to 80, Ca 81 to 84, Se 85 to 100 and Pb 101 to 105. These are the relaxed atoms nearest to the defect, and any others that moved far.

| Atom | From the defect (Å) | Offset x, y, z (Å) | Moved (Å) |
|---|---|---|---|
| Pb105 (the defect's) | 0.00 | 0.00 0.00 0.00 |  |
| O44 | 2.37 | −1.90 −1.06 −0.94 | 0.15 |
| O47 | 2.43 | −1.56 1.87 0.05 | 0.97 |
| Se100 | 2.83 | −0.52 2.48 −1.26 | 0.37 |
| O15 | 2.93 | 2.86 0.38 0.51 | 0.39 |
| F55 | 3.08 | 0.88 −2.48 −1.62 | 0.61 |
| Se86 | 3.09 | 2.21 0.31 2.13 | 0.78 |
| K70 | 3.12 | −2.37 0.25 2.02 | 0.66 |
| K68 | 3.12 | 1.19 −0.16 −2.88 | 1.10 |
| K78 | 3.35 | −0.92 −3.22 0.16 | 0.51 |
| O1 | 3.35 | 1.96 −1.35 2.36 | 1.84 |
| Se99 | 3.48 | −2.73 −0.15 −2.16 | 0.07 |
| O42 | 3.56 | 0.58 3.48 −0.43 | 0.45 |
| O45 | 3.85 | −1.65 −0.29 −3.47 | 0.12 |
| O17 | 4.35 | 1.47 2.48 −3.25 | 0.47 |
| O40 | 4.58 | −1.89 3.89 −1.50 | 0.96 |
| O34 | 4.69 | 1.20 −4.35 1.25 | 0.79 |
| Pb103 | 4.74 | −3.76 2.78 −0.77 | 0.52 |
| O2 | 4.77 | 3.56 0.50 3.14 | 1.11 |
| O16 | 5.37 | −3.09 −4.06 −1.68 | 0.38 |
| O31 | 5.41 | −2.54 −0.29 4.77 | 0.36 |
| O26 | 5.61 | −4.84 −0.29 2.82 | 0.31 |
| O36 | 5.96 | 2.78 −4.03 3.39 | 0.89 |
| O23 | 6.00 | 5.25 2.91 0.14 | 0.40 |

These pairs are much closer than any of their kind in the perfect crystal: Se–Pb at 2.83 Å and Se–Ca at 3.21 Å.

VASP's levels round the last filled one were these, in eV.

```
 k-point     1 :       0.2300   -0.2300    0.3330
  band No.  band energies     occupation
    354      -0.5034      2.00000
    355      -0.4942      2.00000
    356      -0.4530      2.00000
    357      -0.3614      2.00000
    358      -0.1867      2.00000
    359       1.7455      2.00000
    360       3.1846      0.00000
    361       3.8202      0.00000
    362       3.9990      0.00000
    363       4.1010      0.00000
    364       4.1747      0.00000
    365       4.2599      0.00000
```

The mean potential at the atoms differs from the perfect cell's so that −0.195 eV is added to each, and the perfect cell's highest filled level, −0.549 eV, is taken away. The shares are from VASP's projections on the atoms.

| Band | Level (eV) | Filling | Atoms spanned | Largest shares |
|---|---|---|---|---|
| 358 | 0.17 | 1.00 | 9.2 | O40 25%, Pb103 14%, O39 10% |
| 359 | 2.10 | 1.00 | 5.8 | Pb105 32%, Se100 18%, O40 17% |
| 360 | 3.54 | 0.00 | 6.3 | Pb105 36%, Pb103 8%, K68 8% |
| 361 | 4.17 | 0.00 | 19.3 | Pb105 12%, Se100 11%, Pb101 8% |

E_defect − E_perfect = −1155.6434 − (−1104.6211) = −51.022 eV.

With the second sampling of k the same atoms gave this.

```
   1 F= -.11556171E+04 E0= -.11556171E+04  d E =-.122160E-15
```

There the difference is −1155.6171 − (−1104.6315) = −50.986 eV. The error bar is √(0.037² + 0.141²), which is rounded to 0.15 eV.

Against the pure elements, with E_F = 0, E_f = −51.022 − (−55.900) = 4.88 ± 0.15 eV. It becomes 4.88 − (−1.86) = 6.73 eV when F-rich and 4.88 − (−1.06) = 5.94 eV when F-poor.

##### Its transition levels

Its lowest states cross where E_F = (1.18 − (−1.68))/1 = 2.86 eV, from +2 to +1 and E_F = (4.88 − (1.18))/1 = 3.70 eV, from +1 to 0.

#### The Pb-on-K antisite, on site K2

##### Charge +1, from the atoms of charge 0

VASP printed this energy after each step of the relaxation, in eV, and then these last iterations.

```
   1 F= -.11532427E+04 E0= -.11532427E+04  d E =-.175814E-15
   1 F= -.11533106E+04 E0= -.11533106E+04  d E =-.115331E+04
   2 F= -.11538693E+04 E0= -.11538693E+04  d E =-.115387E+04
   3 F= -.11536496E+04 E0= -.11536496E+04  d E =-.115365E+04
   4 F= -.11542032E+04 E0= -.11542032E+04  d E =-.115420E+04
   5 F= -.11543169E+04 E0= -.11543169E+04  d E =-.115432E+04
   6 F= -.11544097E+04 E0= -.11544097E+04  d E =-.115441E+04
   7 F= -.11544168E+04 E0= -.11544168E+04  d E =-.115442E+04
   8 F= -.11544630E+04 E0= -.11544630E+04  d E =-.115446E+04
   9 F= -.11544190E+04 E0= -.11544190E+04  d E =-.115442E+04
  10 F= -.11545548E+04 E0= -.11545548E+04  d E =-.115455E+04
  11 F= -.11544816E+04 E0= -.11544816E+04  d E =-.115448E+04
  12 F= -.11545821E+04 E0= -.11545821E+04  d E =-.115458E+04
  13 F= -.11545774E+04 E0= -.11545774E+04  d E =-.115458E+04
  14 F= -.11545950E+04 E0= -.11545950E+04  d E =-.115460E+04
  15 F= -.11545771E+04 E0= -.11545771E+04  d E =-.115458E+04
  16 F= -.11545976E+04 E0= -.11545976E+04  d E =-.115460E+04
  17 F= -.11545572E+04 E0= -.11545572E+04  d E =-.115456E+04
  18 F= -.11545988E+04 E0= -.11545988E+04  d E =-.115460E+04
  19 F= -.11546021E+04 E0= -.11546021E+04  d E =-.115460E+04
  20 F= -.11546039E+04 E0= -.11546039E+04  d E =-.115460E+04
  21 F= -.11546009E+04 E0= -.11546009E+04  d E =-.115460E+04
  22 F= -.11546086E+04 E0= -.11546086E+04  d E =-.115461E+04
  23 F= -.11546070E+04 E0= -.11546070E+04  d E =-.115461E+04
  24 F= -.11546124E+04 E0= -.11546124E+04  d E =-.115461E+04
  25 F= -.11546082E+04 E0= -.11546082E+04  d E =-.115461E+04
  26 F= -.11546143E+04 E0= -.11546143E+04  d E =-.115461E+04
  27 F= -.11546095E+04 E0= -.11546095E+04  d E =-.115461E+04
  28 F= -.11546158E+04 E0= -.11546158E+04  d E =-.115462E+04
  29 F= -.11546125E+04 E0= -.11546125E+04  d E =-.115461E+04
  30 F= -.11546171E+04 E0= -.11546171E+04  d E =-.115462E+04
   1 F= -.11546142E+04 E0= -.11546142E+04  d E =-.338317E-58

       N       E                     dE             d eps       ncg     rms          rms(c)
...
DAV:   3    -0.115461313551E+04    0.81689E-01   -0.24062E-01   808   0.156E+00    0.474E-01
DAV:   4    -0.115461633860E+04   -0.32031E-02   -0.10087E-01   936   0.744E-01    0.397E-01
DAV:   5    -0.115461471279E+04    0.16258E-02   -0.18089E-02   904   0.324E-01    0.156E-01
DAV:   6    -0.115461446210E+04    0.25069E-03   -0.24754E-03   744   0.134E-01    0.953E-02
DAV:   7    -0.115461417354E+04    0.28856E-03   -0.66621E-04   568   0.123E-01    0.390E-02
DAV:   8    -0.115461415855E+04    0.14986E-04   -0.66434E-04   504   0.784E-02
   1 F= -.11546142E+04 E0= -.11546142E+04  d E =-.338317E-58

  free  energy   TOTEN  =     -1154.61415855 eV
  energy  without entropy=    -1154.61415855  energy(sigma->0) =    -1154.61415855
```

At this charge every ion could keep its nominal one. It started from an earlier relaxed structure of charge 0, whose atoms had ended in other places. In 32 steps F fell by 1.37 eV, E0 ended at −1154.6142 eV, and the largest force ended at 0.132 eV/Å. Its electrons are even in number, and this run had no unpaired spins. The relaxation and the second sampling of k took 115 min of wall time on 16 CPU cores.

Its atoms are O 1 to 48, F 49 to 56, K 57 to 79, Ca 80 to 83, Se 84 to 99 and Pb 100 to 104. These are the relaxed atoms nearest to the defect, and any others that moved far.

| Atom | From the defect (Å) | Offset x, y, z (Å) | Moved (Å) |
|---|---|---|---|
| Pb100 (the defect's) | 0.00 | 0.00 0.00 0.00 | 0.14 |
| O23 | 2.44 | 0.44 2.20 −0.96 | 0.32 |
| O20 | 2.48 | 0.00 −1.00 −2.27 | 0.31 |
| O25 | 2.51 | 2.32 −0.89 −0.40 | 0.50 |
| F54 | 2.66 | −0.24 −2.54 0.78 | 0.15 |
| O15 | 2.70 | −2.44 0.35 −1.09 | 0.20 |
| O9 | 2.73 | 1.44 0.69 2.21 | 0.20 |
| O2 | 2.95 | −2.55 −0.44 1.41 | 0.06 |
| Se93 | 3.55 | 3.54 0.18 0.16 | 0.20 |
| Se85 | 3.57 | −3.55 0.35 0.27 | 0.18 |
| K65 | 3.57 | 1.09 −3.14 −1.30 | 0.36 |
| Se91 | 3.58 | 1.48 2.28 −2.33 | 0.17 |
| Se87 | 3.64 | 0.38 0.74 3.54 | 0.09 |
| Se86 | 3.65 | −1.51 3.07 1.27 | 0.16 |
| O10 | 4.33 | −2.34 3.64 −0.12 | 0.40 |
| O18 | 4.52 | 2.80 3.13 −1.68 | 0.33 |
| O26 | 4.66 | 4.43 −0.80 1.23 | 0.52 |
| O12 | 4.68 | −0.49 4.38 1.59 | 0.35 |
| O16 | 4.83 | 0.74 3.48 −3.27 | 0.42 |
| O36 | 4.99 | −3.17 −3.60 1.36 | 0.32 |
| K74 | 6.25 | 0.90 −3.69 −4.96 | 0.34 |
| K77 | 6.57 | −5.78 −3.02 −0.84 | 0.33 |
| K62 | 7.16 | 3.03 4.82 −4.34 | 0.31 |
| O31 | 7.60 | 6.80 −0.44 3.36 | 0.51 |

VASP's levels round the last filled one were these, in eV.

```
 k-point     1 :       0.2300   -0.2300    0.3330
  band No.  band energies     occupation
    350      -0.6312      2.00000
    351      -0.5947      2.00000
    352      -0.5641      2.00000
    353      -0.5303      2.00000
    354      -0.4392      2.00000
    355      -0.3968      2.00000
    356       3.9987      0.00000
    357       4.0792      0.00000
    358       4.1369      0.00000
    359       4.2073      0.00000
    360       4.3360      0.00000
    361       4.3702      0.00000
```

The mean potential at the atoms differs from the perfect cell's so that −0.141 eV is added to each, and the perfect cell's highest filled level, −0.549 eV, is taken away. The shares are from VASP's projections on the atoms.

| Band | Level (eV) | Filling | Atoms spanned | Largest shares |
|---|---|---|---|---|
| 355 | 0.01 | 1.00 | 33.2 | Pb103 6%, O41 6%, O45 5% |
| 356 | 4.41 | 0.00 | 43.1 | Pb101 6%, Pb102 5%, Se91 5% |

VASP's potentials at the atoms were these, in eV.

```
       1 -77.6315       2 -77.7985       3 -77.6943       4 -77.6714       5 -77.4574
       6 -77.4889       7 -77.7201       8 -77.9050       9 -77.7012      10 -77.7485
      11 -77.8822      12 -77.6331      13 -77.8919      14 -77.7878      15 -77.9980
      16 -78.0102      17 -77.6017      18 -78.0817      19 -77.8551      20 -77.9621
      21 -77.7931      22 -77.4683      23 -78.1423      24 -77.6260      25 -77.9555
      26 -77.8467      27 -77.6488      28 -77.6539      29 -77.4371      30 -77.4979
      31 -77.6111      32 -77.7138      33 -77.4211      34 -77.7281      35 -77.7998
      36 -77.6250      37 -77.9079      38 -77.7833      39 -77.9725      40 -77.8439
      41 -77.6434      42 -78.0013      43 -77.5685      44 -77.4128      45 -77.5103
      46 -77.4794      47 -77.7210      48 -77.6701      49 -81.8656      50 -81.8045
      51 -82.2537      52 -82.0722      53 -81.7919      54 -82.2781      55 -82.1046
      56 -82.1308      57 -15.3134      58 -15.2811      59 -15.0084      60 -14.9747
      61 -15.3586      62 -15.2640      63 -15.1633      64 -14.5591      65 -14.8763
      66 -14.9493      67 -15.2681      68 -15.3000      69 -15.0718      70 -15.2303
      71 -15.0135      72 -14.7366      73 -15.4278      74 -15.2022      75 -15.2164
      76 -14.5965      77 -14.6150      78 -15.1077      79 -15.0417      80 -50.2658
      81 -50.6024      82 -50.3734      83 -50.4155      84 -63.9872      85 -64.1137
      86 -63.9921      87 -64.1398      88 -64.1641      89 -63.9667      90 -64.2198
      91 -64.3781      92 -63.9601      93 -64.2108      94 -63.9895      95 -63.9329
      96 -64.1492      97 -63.9835      98 -63.8873      99 -64.2072     100-102.0187
     101-101.9083     102-101.8727     103-101.8167     104-101.8267
```

The point-charge model gives +0.127 eV for the images. Beyond 4.92 Å the 72 far atoms' potentials differ from the model's by −0.146 V, with a scatter of 0.056 V. So E_corr = 0.127 − (+1)(−0.146) = +0.274 eV.

E_defect − E_perfect = −1154.6142 − (−1104.6211) = −49.993 eV.

With the second sampling of k the same atoms gave this.

```
   1 F= -.11546178E+04 E0= -.11546178E+04  d E =-.363881E-22
```

There the difference is −1154.6178 − (−1104.6315) = −49.986 eV. The error bar is √(0.007² + 0.056² + 0.006²), which is rounded to 0.06 eV.

Against the pure elements, with E_F = 0, E_f = −49.993 + (0.274) + (−5.710) − (−55.900) + (+1)(−1.049) = −0.58 ± 0.06 eV. It becomes −0.58 + (−2.90) − (−1.86) = −1.63 eV when F-rich and −0.58 + (−2.45) − (−1.06) = −1.97 eV when F-poor.

Another start ended at nearly the same energy, in 63 min of wall time on 16 CPU cores.

```
1 F= -.11546044E+04 E0= -.11546044E+04  d E =-.923644E-57
```

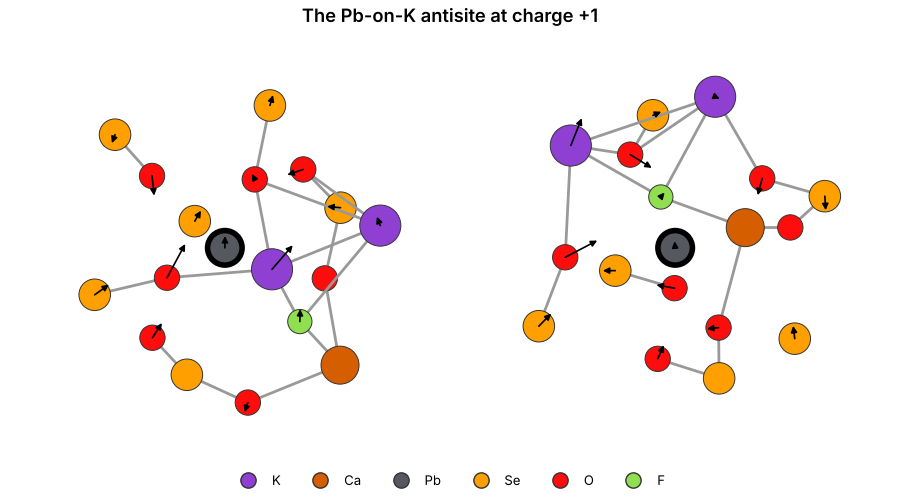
The relaxed atoms within 3.8 Å of the Pb-on-K antisite at charge +1, in two views. The defect's own atom has a thick black ring. An arrow starts at an atom's new place and shows the move that brought it there, 2 times enlarged, where that is over 0.1 Å.

##### Charge 0

VASP printed this energy after each step of the relaxation, in eV, and then these last iterations.

```
   1 F= -.11501600E+04 E0= -.11501600E+04  d E =-.708163E-07  mag=     1.0000
   1 F= -.11503250E+04 E0= -.11503250E+04  d E =-.115032E+04  mag=     1.0000
   2 F= -.11505040E+04 E0= -.11505040E+04  d E =-.115050E+04  mag=     1.0000
   3 F= -.11506616E+04 E0= -.11506616E+04  d E =-.115066E+04  mag=     1.0000
   4 F= -.11507951E+04 E0= -.11507951E+04  d E =-.115080E+04  mag=     1.0000
   5 F= -.11507287E+04 E0= -.11507287E+04  d E =-.115073E+04  mag=     1.0000
   6 F= -.11509957E+04 E0= -.11509957E+04  d E =-.115100E+04  mag=     1.0000
   7 F= -.11511099E+04 E0= -.11511099E+04  d E =-.115111E+04  mag=     1.0000
   8 F= -.11510825E+04 E0= -.11510825E+04  d E =-.115108E+04  mag=     1.0000
   9 F= -.11511434E+04 E0= -.11511434E+04  d E =-.115114E+04  mag=     1.0000
  10 F= -.11511644E+04 E0= -.11511644E+04  d E =-.115116E+04  mag=     1.0000
  11 F= -.11511649E+04 E0= -.11511649E+04  d E =-.115116E+04  mag=     1.0000
  12 F= -.11511794E+04 E0= -.11511794E+04  d E =-.115118E+04  mag=     1.0000
  13 F= -.11511757E+04 E0= -.11511757E+04  d E =-.115118E+04  mag=     1.0000
  14 F= -.11512048E+04 E0= -.11512048E+04  d E =-.115120E+04  mag=     1.0000
  15 F= -.11512031E+04 E0= -.11512031E+04  d E =-.115120E+04  mag=     1.0000
  16 F= -.11512208E+04 E0= -.11512208E+04  d E =-.115122E+04  mag=     1.0000
  17 F= -.11512033E+04 E0= -.11512033E+04  d E =-.115120E+04  mag=     1.0000
  18 F= -.11512313E+04 E0= -.11512313E+04  d E =-.115123E+04  mag=     1.0000
  19 F= -.11512208E+04 E0= -.11512208E+04  d E =-.115122E+04  mag=     1.0000
  20 F= -.11512394E+04 E0= -.11512394E+04  d E =-.115124E+04  mag=     1.0000
  21 F= -.11511903E+04 E0= -.11511903E+04  d E =-.115119E+04  mag=     1.0000
  22 F= -.11512453E+04 E0= -.11512453E+04  d E =-.115125E+04  mag=     1.0000
  23 F= -.11512388E+04 E0= -.11512388E+04  d E =-.115124E+04  mag=     1.0000
  24 F= -.11512484E+04 E0= -.11512484E+04  d E =-.115125E+04  mag=     1.0000
  25 F= -.11512374E+04 E0= -.11512374E+04  d E =-.115124E+04  mag=     1.0000
  26 F= -.11512538E+04 E0= -.11512538E+04  d E =-.115125E+04  mag=     1.0000
  27 F= -.11512433E+04 E0= -.11512433E+04  d E =-.115124E+04  mag=     1.0000
  28 F= -.11512573E+04 E0= -.11512573E+04  d E =-.115126E+04  mag=     1.0000
  29 F= -.11512455E+04 E0= -.11512455E+04  d E =-.115125E+04  mag=     1.0000
  30 F= -.11512611E+04 E0= -.11512611E+04  d E =-.115126E+04  mag=     1.0000
  31 F= -.11512094E+04 E0= -.11512094E+04  d E =-.115121E+04  mag=     1.0000
  32 F= -.11512671E+04 E0= -.11512671E+04  d E =-.115127E+04  mag=     1.0000
  33 F= -.11512681E+04 E0= -.11512681E+04  d E =-.115127E+04  mag=     1.0000
  34 F= -.11512703E+04 E0= -.11512703E+04  d E =-.115127E+04  mag=     1.0000
  35 F= -.11512720E+04 E0= -.11512720E+04  d E =-.115127E+04  mag=     1.0000
  36 F= -.11512787E+04 E0= -.11512787E+04  d E =-.115128E+04  mag=     1.0000
  37 F= -.11512823E+04 E0= -.11512823E+04  d E =-.115128E+04  mag=     1.0000
  38 F= -.11512863E+04 E0= -.11512863E+04  d E =-.115129E+04  mag=     1.0000
  39 F= -.11512902E+04 E0= -.11512902E+04  d E =-.115129E+04  mag=     1.0000
  40 F= -.11512938E+04 E0= -.11512938E+04  d E =-.115129E+04  mag=     1.0000
  41 F= -.11512937E+04 E0= -.11512937E+04  d E =-.115129E+04  mag=     1.0000
  42 F= -.11513016E+04 E0= -.11513016E+04  d E =-.115130E+04  mag=     1.0000
  43 F= -.11512333E+04 E0= -.11512333E+04  d E =-.115123E+04  mag=     1.0000
  44 F= -.11513070E+04 E0= -.11513070E+04  d E =-.115131E+04  mag=     1.0000
   1 F= -.11513075E+04 E0= -.11513075E+04  d E =-.166555E-22  mag=     1.0000

       N       E                     dE             d eps       ncg     rms          rms(c)
DAV:   1    -0.115130749156E+04   -0.11513E+04   -0.26112E-05   800   0.834E-03    0.362E-03
DAV:   2    -0.115130749303E+04   -0.14654E-05   -0.62055E-06   784   0.630E-03    0.380E-03
DAV:   3    -0.115130749324E+04   -0.20979E-06   -0.31691E-06   784   0.429E-03
   1 F= -.11513075E+04 E0= -.11513075E+04  d E =-.166555E-22  mag=     1.0000

  free  energy   TOTEN  =     -1151.30749324 eV
  energy  without entropy=    -1151.30749324  energy(sigma->0) =    -1151.30749324
```

It has 1 electron more than the nominal charges would give. It started from PET-MAD's structure, with the bonds round one or two ions bent to hold the extra charge, slightly shaken. In 46 steps F fell by 1.15 eV, E0 ended at −1151.3075 eV, and the largest force ended at 0.138 eV/Å. The cell's moment is 1.00 μB. The relaxation and the second sampling of k took 172 min of wall time on 16 CPU cores.

Its atoms are O 1 to 48, F 49 to 56, K 57 to 79, Ca 80 to 83, Se 84 to 99 and Pb 100 to 104. These are the relaxed atoms nearest to the defect, and any others that moved far or hold much spin, with the moments that VASP found in their spheres.

| Atom | From the defect (Å) | Offset x, y, z (Å) | Moved (Å) | Moment (μB) |
|---|---|---|---|---|
| Pb100 (the defect's) | 0.00 | 0.00 0.00 0.00 | 0.20 | 0.27 |
| O23 | 2.54 | 0.28 2.30 −1.05 | 0.18 | 0.01 |
| O9 | 2.54 | 1.46 0.47 2.03 | 0.18 | 0.01 |
| O15 | 2.72 | −2.44 0.09 −1.19 | 0.26 | 0.01 |
| F54 | 2.74 | −0.30 −2.64 0.69 | 0.13 | 0.00 |
| O20 | 3.31 | −0.12 −1.76 −2.79 | 0.49 | 0.02 |
| O25 | 3.36 | 2.96 −1.58 −0.17 | 0.51 | 0.03 |
| Se87 | 3.40 | 0.33 0.58 3.33 | 0.13 | 0.01 |
| O2 | 3.41 | −3.05 −0.89 1.25 | 0.49 | 0.02 |
| Se91 | 3.50 | 1.34 2.17 −2.40 | 0.16 | 0.01 |
| Se86 | 3.54 | −1.53 2.96 1.21 | 0.05 | 0.01 |
| K65 | 3.63 | 1.25 −3.19 −1.21 | 0.06 | 0.00 |
| Se93 | 3.64 | 3.64 −0.06 0.07 | 0.11 | 0.00 |
| O7 | 3.66 | −0.21 −1.03 3.51 | 0.18 | 0.01 |
| O18 | 4.42 | 2.72 2.98 −1.80 | 0.32 | 0.00 |
| O16 | 4.84 | 0.68 3.34 −3.44 | 0.40 | 0.01 |
| O1 | 4.97 | −4.86 −0.78 −0.69 | 0.59 | 0.00 |
| O19 | 5.22 | −2.21 −1.67 −4.43 | 0.36 | 0.00 |
| K77 | 6.58 | 3.79 5.29 −0.97 | 0.39 | 0.00 |
| K62 | 7.08 | 2.93 4.62 −4.49 | 0.32 | 0.00 |
| O13 | 7.62 | −3.93 1.16 6.43 | 0.32 | 0.00 |
| K64 | 7.75 | −4.56 −1.49 6.08 | 0.35 | 0.00 |
| O14 | 8.28 | −2.26 −0.22 7.97 | 0.45 | 0.00 |

VASP's levels round the last filled one were these, in eV.

```
 spin component 1
 k-point     1 :       0.2300   -0.2300    0.3330
  band No.  band energies     occupation
    351      -0.5973      1.00000
    352      -0.5618      1.00000
    353      -0.5148      1.00000
    354      -0.4657      1.00000
    355      -0.3696      1.00000
    356       2.2877      1.00000
    357       3.9664      0.00000
    358       4.0025      0.00000
    359       4.0940      0.00000
    360       4.1770      0.00000
    361       4.2865      0.00000
    362       4.3551      0.00000
 spin component 2
 k-point     1 :       0.2300   -0.2300    0.3330
  band No.  band energies     occupation
    350      -0.6147      1.00000
    351      -0.5795      1.00000
    352      -0.5539      1.00000
    353      -0.5065      1.00000
    354      -0.4570      1.00000
    355      -0.3655      1.00000
    356       3.4190      0.00000
    357       3.9976      0.00000
    358       4.0947      0.00000
    359       4.1463      0.00000
    360       4.2625      0.00000
    361       4.3270      0.00000
```

The mean potential at the atoms differs from the perfect cell's so that −0.149 eV is added to each, and the perfect cell's highest filled level, −0.549 eV, is taken away. The shares are from VASP's projections on the atoms.

| Spin | Band | Level (eV) | Filling | Atoms spanned | Largest shares |
|---|---|---|---|---|---|
| up | 356 | 2.69 | 1.00 | 3.2 | Pb100 55%, O25 4%, Se86 4% |
| up | 357 | 4.37 | 0.00 | 17.1 | Pb100 15%, Se91 10%, Pb101 10% |
| down | 355 | 0.03 | 1.00 | 24.5 | Pb102 10%, O3 10%, Pb104 6% |
| down | 356 | 3.82 | 0.00 | 5.1 | Pb100 43%, Se91 5%, Se87 4% |

E_defect − E_perfect = −1151.3075 − (−1104.6211) = −46.686 eV.

With the second sampling of k the same atoms gave this.

```
   1 F= -.11513162E+04 E0= -.11513162E+04  d E =-.686578E-17  mag=     1.0000
```

There the difference is −1151.3162 − (−1104.6315) = −46.685 eV. The error bar is √(0.002² + 0.019²), which is rounded to 0.02 eV.

Against the pure elements, with E_F = 0, E_f = −46.686 + (−5.710) − (−55.900) = 3.50 ± 0.02 eV. It becomes 3.50 + (−2.90) − (−1.86) = 2.46 eV when F-rich and 3.50 + (−2.45) − (−1.06) = 2.12 eV when F-poor.

##### Charge 0, another start, from the atoms of charge +1

VASP printed this energy after each step of the relaxation, in eV, and then these last iterations.

```
   1 F= -.11505958E+04 E0= -.11505958E+04  d E =-.549988E-04  mag=     1.0000
   1 F= -.11502348E+04 E0= -.11502348E+04  d E =-.115023E+04  mag=     1.0000
   2 F= -.11507234E+04 E0= -.11507234E+04  d E =-.115072E+04  mag=     1.0000
   3 F= -.11508644E+04 E0= -.11508644E+04  d E =-.115086E+04  mag=     1.0000
   4 F= -.11508776E+04 E0= -.11508776E+04  d E =-.115088E+04  mag=     1.0000
   5 F= -.11509331E+04 E0= -.11509331E+04  d E =-.115093E+04  mag=     1.0000
   6 F= -.11509333E+04 E0= -.11509333E+04  d E =-.115093E+04  mag=     1.0000
   7 F= -.11509686E+04 E0= -.11509686E+04  d E =-.115097E+04  mag=     1.0000
   8 F= -.11509698E+04 E0= -.11509698E+04  d E =-.115097E+04  mag=     1.0000
   9 F= -.11510005E+04 E0= -.11510005E+04  d E =-.115100E+04  mag=     1.0000
  10 F= -.11509899E+04 E0= -.11509899E+04  d E =-.115099E+04  mag=     1.0000
  11 F= -.11510185E+04 E0= -.11510185E+04  d E =-.115102E+04  mag=     1.0000
  12 F= -.11509963E+04 E0= -.11509963E+04  d E =-.115100E+04  mag=     1.0000
  13 F= -.11510353E+04 E0= -.11510353E+04  d E =-.115104E+04  mag=     1.0000
  14 F= -.11510259E+04 E0= -.11510259E+04  d E =-.115103E+04  mag=     1.0000
  15 F= -.11510411E+04 E0= -.11510411E+04  d E =-.115104E+04  mag=     1.0000
  16 F= -.11510283E+04 E0= -.11510283E+04  d E =-.115103E+04  mag=     1.0000
  17 F= -.11510470E+04 E0= -.11510470E+04  d E =-.115105E+04  mag=     1.0000
  18 F= -.11510274E+04 E0= -.11510274E+04  d E =-.115103E+04  mag=     1.0000
  19 F= -.11510517E+04 E0= -.11510517E+04  d E =-.115105E+04  mag=     1.0000
  20 F= -.11510378E+04 E0= -.11510378E+04  d E =-.115104E+04  mag=     1.0000
  21 F= -.11510497E+04 E0= -.11510497E+04  d E =-.115105E+04  mag=     1.0000
  22 F= -.11510287E+04 E0= -.11510287E+04  d E =-.115103E+04  mag=     1.0000
  23 F= -.11510549E+04 E0= -.11510549E+04  d E =-.115105E+04  mag=     1.0000
  24 F= -.11510475E+04 E0= -.11510475E+04  d E =-.115105E+04  mag=     1.0000
  25 F= -.11510522E+04 E0= -.11510522E+04  d E =-.115105E+04  mag=     1.0000
  26 F= -.11510461E+04 E0= -.11510461E+04  d E =-.115105E+04  mag=     1.0000
   1 F= -.11510468E+04 E0= -.11510468E+04  d E =-.121649E-41  mag=     1.0000

       N       E                     dE             d eps       ncg     rms          rms(c)
DAV:   1    -0.115104683365E+04   -0.11510E+04   -0.23486E-05   784   0.739E-03    0.257E-03
DAV:   2    -0.115104683419E+04   -0.54707E-06   -0.62854E-06   784   0.547E-03    0.239E-03
DAV:   3    -0.115104683440E+04   -0.21084E-06   -0.24736E-06   784   0.403E-03
   1 F= -.11510468E+04 E0= -.11510468E+04  d E =-.121649E-41  mag=     1.0000

  free  energy   TOTEN  =     -1151.04683440 eV
  energy  without entropy=    -1151.04683440  energy(sigma->0) =    -1151.04683440
```

It has 1 electron more than the nominal charges would give. It started from an earlier relaxed structure of charge +1, whose atoms had ended in other places. In 28 steps F fell by 0.45 eV, E0 ended at −1151.0468 eV, and the largest force ended at 0.250 eV/Å. The cell's moment is 1.00 μB. The relaxation and the second sampling of k took 168 min of wall time on 16 CPU cores.

Its atoms are O 1 to 48, F 49 to 56, K 57 to 79, Ca 80 to 83, Se 84 to 99 and Pb 100 to 104. These are the relaxed atoms nearest to the defect, and any others that moved far or hold much spin, with the moments that VASP found in their spheres.

| Atom | From the defect (Å) | Offset x, y, z (Å) | Moved (Å) | Moment (μB) |
|---|---|---|---|---|
| Pb100 (the defect's) | 0.00 | 0.00 0.00 0.00 | 0.17 | 0.01 |
| O23 | 2.36 | 0.34 2.19 −0.82 | 0.35 | 0.06 |
| O20 | 2.44 | 0.06 −0.94 −2.25 | 0.32 | 0.00 |
| O25 | 2.52 | 2.33 −0.87 −0.38 | 0.50 | 0.00 |
| O15 | 2.68 | −2.45 0.28 −1.04 | 0.16 | 0.00 |
| F54 | 2.73 | −0.23 −2.60 0.82 | 0.12 | 0.00 |
| O9 | 2.80 | 1.48 0.67 2.27 | 0.15 | 0.00 |
| O2 | 3.04 | −2.62 −0.55 1.45 | 0.13 | 0.00 |
| Se91 | 3.54 | 1.15 2.35 −2.39 | 0.22 | 0.20 |
| Se93 | 3.55 | 3.54 0.18 0.24 | 0.20 | 0.00 |
| Se85 | 3.61 | −3.59 0.22 0.28 | 0.04 | 0.00 |
| K65 | 3.62 | 0.97 −3.22 −1.33 | 0.50 | 0.00 |
| Se86 | 3.68 | −1.55 3.06 1.34 | 0.15 | 0.00 |
| Se87 | 3.69 | 0.41 0.73 3.59 | 0.09 | 0.00 |
| K61 | 3.99 | −2.55 −2.92 −0.93 | 0.32 | 0.00 |
| O18 | 4.17 | 2.74 2.77 −1.49 | 0.10 | 0.12 |
| O10 | 4.39 | −2.40 3.67 −0.03 | 0.37 | 0.01 |
| O26 | 4.64 | 4.37 −0.84 1.31 | 0.59 | 0.00 |
| O12 | 4.70 | −0.51 4.36 1.68 | 0.38 | 0.00 |
| O16 | 5.04 | 0.96 3.99 −2.91 | 0.32 | 0.06 |
| O42 | 5.43 | −4.57 2.47 −1.58 | 0.35 | 0.01 |
| O30 | 6.78 | 1.50 −3.79 5.42 | 0.39 | 0.00 |
| O31 | 7.61 | 6.79 −0.45 3.42 | 0.50 | 0.00 |
| O32 | 7.88 | −6.03 0.37 5.06 | 0.39 | 0.00 |

VASP's levels round the last filled one were these, in eV.

```
 spin component 1
 k-point     1 :       0.2300   -0.2300    0.3330
  band No.  band energies     occupation
    351      -0.5864      1.00000
    352      -0.5711      1.00000
    353      -0.5198      1.00000
    354      -0.4585      1.00000
    355      -0.2220      1.00000
    356       2.8700      1.00000
    357       3.9733      0.00000
    358       4.0835      0.00000
    359       4.1347      0.00000
    360       4.2519      0.00000
    361       4.3275      0.00000
    362       4.3748      0.00000
 spin component 2
 k-point     1 :       0.2300   -0.2300    0.3330
  band No.  band energies     occupation
    350      -0.6130      1.00000
    351      -0.5703      1.00000
    352      -0.5298      1.00000
    353      -0.4763      1.00000
    354      -0.4431      1.00000
    355      -0.1612      1.00000
    356       3.7416      0.00000
    357       3.9892      0.00000
    358       4.1259      0.00000
    359       4.1687      0.00000
    360       4.2734      0.00000
    361       4.3562      0.00000
```

The mean potential at the atoms differs from the perfect cell's so that −0.156 eV is added to each, and the perfect cell's highest filled level, −0.549 eV, is taken away. The shares are from VASP's projections on the atoms.

| Spin | Band | Level (eV) | Filling | Atoms spanned | Largest shares |
|---|---|---|---|---|---|
| up | 355 | 0.17 | 1.00 | 9.6 | O18 21%, Pb103 17%, O47 11% |
| up | 356 | 3.26 | 1.00 | 6.5 | Se91 31%, O18 16%, Pb101 11% |
| up | 357 | 4.37 | 0.00 | 24.5 | Pb102 10%, Se96 7%, Pb104 7% |
| down | 355 | 0.23 | 1.00 | 8.2 | O18 25%, Pb103 16%, O23 11% |
| down | 356 | 4.13 | 0.00 | 11.1 | Se91 20%, Pb101 16%, O18 10% |

E_defect − E_perfect = −1151.0468 − (−1104.6211) = −46.426 eV.

With the second sampling of k the same atoms gave this.

```
   1 F= -.11510383E+04 E0= -.11510383E+04  d E =-.346478E-12  mag=     1.0000
```

There the difference is −1151.0383 − (−1104.6315) = −46.407 eV. The error bar is √(0.019² + 0.014²), which is rounded to 0.03 eV.

Against the pure elements, with E_F = 0, E_f = −46.426 + (−5.710) − (−55.900) = 3.76 ± 0.03 eV. It becomes 3.76 + (−2.90) − (−1.86) = 2.72 eV when F-rich and 3.76 + (−2.45) − (−1.06) = 2.38 eV when F-poor. The first start shown for this charge has a formation energy lower by 0.261 eV, and that one counts.

##### Charge −1

VASP printed this energy after each step of the relaxation, in eV, and then these last iterations.

```
   1 F= -.11465339E+04 E0= -.11465315E+04  d E =-.463684E-02
   1 F= -.11472599E+04 E0= -.11472599E+04  d E =-.114726E+04
   2 F= -.11476636E+04 E0= -.11476636E+04  d E =-.114766E+04
   3 F= -.11476301E+04 E0= -.11476301E+04  d E =-.114763E+04
   4 F= -.11478691E+04 E0= -.11478691E+04  d E =-.114787E+04
   5 F= -.11479185E+04 E0= -.11479185E+04  d E =-.114792E+04
   6 F= -.11479757E+04 E0= -.11479757E+04  d E =-.114798E+04
   7 F= -.11479684E+04 E0= -.11479684E+04  d E =-.114797E+04
   8 F= -.11480168E+04 E0= -.11480168E+04  d E =-.114802E+04
   9 F= -.11480093E+04 E0= -.11480093E+04  d E =-.114801E+04
  10 F= -.11480815E+04 E0= -.11480815E+04  d E =-.114808E+04
  11 F= -.11480660E+04 E0= -.11480660E+04  d E =-.114807E+04
  12 F= -.11481227E+04 E0= -.11481227E+04  d E =-.114812E+04
  13 F= -.11481139E+04 E0= -.11481139E+04  d E =-.114811E+04
  14 F= -.11481605E+04 E0= -.11481605E+04  d E =-.114816E+04
  15 F= -.11481230E+04 E0= -.11481230E+04  d E =-.114812E+04
  16 F= -.11482048E+04 E0= -.11482048E+04  d E =-.114820E+04
  17 F= -.11482247E+04 E0= -.11482247E+04  d E =-.114822E+04
  18 F= -.11482257E+04 E0= -.11482257E+04  d E =-.114823E+04
  19 F= -.11482456E+04 E0= -.11482456E+04  d E =-.114825E+04
  20 F= -.11482388E+04 E0= -.11482388E+04  d E =-.114824E+04
  21 F= -.11482781E+04 E0= -.11482781E+04  d E =-.114828E+04
  22 F= -.11482546E+04 E0= -.11482546E+04  d E =-.114825E+04
  23 F= -.11483005E+04 E0= -.11483005E+04  d E =-.114830E+04
  24 F= -.11483318E+04 E0= -.11483318E+04  d E =-.114833E+04
  25 F= -.11483521E+04 E0= -.11483521E+04  d E =-.114835E+04
  26 F= -.11483645E+04 E0= -.11483645E+04  d E =-.114836E+04
  27 F= -.11483883E+04 E0= -.11483883E+04  d E =-.114839E+04
  28 F= -.11483917E+04 E0= -.11483917E+04  d E =-.114839E+04
  29 F= -.11481995E+04 E0= -.11481995E+04  d E =-.114820E+04
  30 F= -.11481926E+04 E0= -.11481926E+04  d E =-.114819E+04
  31 F= -.11484352E+04 E0= -.11484352E+04  d E =-.114844E+04
  32 F= -.11484461E+04 E0= -.11484461E+04  d E =-.114845E+04
  33 F= -.11484479E+04 E0= -.11484479E+04  d E =-.114845E+04
  34 F= -.11484584E+04 E0= -.11484584E+04  d E =-.114846E+04
  35 F= -.11484583E+04 E0= -.11484583E+04  d E =-.114846E+04
  36 F= -.11484651E+04 E0= -.11484651E+04  d E =-.114847E+04
  37 F= -.11484661E+04 E0= -.11484661E+04  d E =-.114847E+04
  38 F= -.11484744E+04 E0= -.11484744E+04  d E =-.114847E+04
  39 F= -.11484710E+04 E0= -.11484710E+04  d E =-.114847E+04
  40 F= -.11484799E+04 E0= -.11484799E+04  d E =-.114848E+04
  41 F= -.11484738E+04 E0= -.11484738E+04  d E =-.114847E+04
  42 F= -.11484863E+04 E0= -.11484863E+04  d E =-.114849E+04
  43 F= -.11484793E+04 E0= -.11484793E+04  d E =-.114848E+04
  44 F= -.11484905E+04 E0= -.11484905E+04  d E =-.114849E+04
  45 F= -.11484826E+04 E0= -.11484826E+04  d E =-.114848E+04
  46 F= -.11484920E+04 E0= -.11484920E+04  d E =-.114849E+04
  47 F= -.11484883E+04 E0= -.11484883E+04  d E =-.114849E+04
  48 F= -.11484938E+04 E0= -.11484938E+04  d E =-.114849E+04
  49 F= -.11484894E+04 E0= -.11484894E+04  d E =-.114849E+04
  50 F= -.11484946E+04 E0= -.11484946E+04  d E =-.114849E+04
  51 F= -.11484921E+04 E0= -.11484921E+04  d E =-.114849E+04
   1 F= -.11484954E+04 E0= -.11484954E+04  d E =-.211750E-22

       N       E                     dE             d eps       ncg     rms          rms(c)
...
DAV:   3    -0.114849634061E+04    0.61225E-01   -0.15120E-01   800   0.117E+00    0.417E-01
DAV:   4    -0.114849762034E+04   -0.12797E-02   -0.80004E-02   912   0.625E-01    0.355E-01
DAV:   5    -0.114849607263E+04    0.15477E-02   -0.18491E-02   864   0.319E-01    0.131E-01
DAV:   6    -0.114849585194E+04    0.22068E-03   -0.22095E-03   704   0.127E-01    0.938E-02
DAV:   7    -0.114849550742E+04    0.34452E-03   -0.82063E-04   560   0.111E-01    0.333E-02
DAV:   8    -0.114849544380E+04    0.63619E-04   -0.42378E-04   432   0.738E-02
   1 F= -.11484954E+04 E0= -.11484954E+04  d E =-.211750E-22

  free  energy   TOTEN  =     -1148.49544380 eV
  energy  without entropy=    -1148.49544380  energy(sigma->0) =    -1148.49544380
```

It has 2 electrons more than the nominal charges would give. It started from the perfect crystal's positions, slightly shaken. In 53 steps F fell by 1.96 eV, E0 ended at −1148.4954 eV, and the largest force ended at 0.044 eV/Å. Its electrons are even in number, and this run had no unpaired spins. The relaxation and the second sampling of k took 78 min of wall time on 16 CPU cores.

Its atoms are O 1 to 48, F 49 to 56, K 57 to 79, Ca 80 to 83, Se 84 to 99 and Pb 100 to 104. These are the relaxed atoms nearest to the defect, and any others that moved far.

| Atom | From the defect (Å) | Offset x, y, z (Å) | Moved (Å) |
|---|---|---|---|
| Pb100 (the defect's) | 0.00 | 0.00 0.00 0.00 | 0.21 |
| O9 | 2.58 | 1.64 0.47 1.93 | 0.22 |
| O15 | 2.68 | −2.29 −0.01 −1.39 | 0.25 |
| F54 | 2.71 | −0.08 −2.64 0.59 | 0.07 |
| O23 | 2.76 | 0.43 2.48 −1.13 | 0.21 |
| Se87 | 3.26 | 0.46 0.56 3.18 | 0.22 |
| Se85 | 3.40 | −3.40 −0.01 −0.02 | 0.16 |
| Se86 | 3.49 | −1.32 3.02 1.14 | 0.07 |
| Ca82 | 3.56 | −1.56 −2.31 2.20 | 0.09 |
| O25 | 3.62 | 3.25 −1.53 −0.40 | 0.57 |
| Se91 | 3.66 | 1.53 2.27 −2.43 | 0.20 |
| O2 | 3.67 | −3.25 −1.59 0.61 | 1.39 |
| K65 | 3.67 | 1.50 −3.09 −1.30 | 0.12 |
| O7 | 3.67 | 0.08 −1.08 3.51 | 0.36 |
| O20 | 3.71 | 0.00 −2.04 −3.09 | 0.88 |
| K61 | 3.97 | −1.98 −3.16 −1.35 | 0.35 |
| O18 | 4.68 | 2.87 3.18 −1.87 | 0.46 |
| O8 | 4.84 | 1.55 0.85 4.51 | 0.32 |
| O1 | 4.93 | −4.84 −0.15 −0.90 | 1.17 |
| O16 | 4.98 | 0.87 3.34 −3.58 | 0.45 |
| O36 | 5.15 | −2.55 −4.26 1.38 | 0.51 |
| O19 | 5.35 | −2.07 −1.58 −4.67 | 0.51 |
| K77 | 6.20 | −5.45 −2.79 −0.99 | 0.70 |
| K76 | 6.26 | 2.47 −1.52 5.54 | 0.33 |

VASP's levels round the last filled one were these, in eV.

```
 k-point     1 :       0.2300   -0.2300    0.3330
  band No.  band energies     occupation
    351      -0.5771      2.00000
    352      -0.5309      2.00000
    353      -0.5063      2.00000
    354      -0.4738      2.00000
    355      -0.2855      2.00000
    356       2.5290      2.00000
    357       3.9975      0.00000
    358       4.0589      0.00000
    359       4.1722      0.00000
    360       4.2394      0.00000
    361       4.2872      0.00000
    362       4.3444      0.00000
```

The mean potential at the atoms differs from the perfect cell's so that −0.144 eV is added to each, and the perfect cell's highest filled level, −0.549 eV, is taken away. The shares are from VASP's projections on the atoms.

| Band | Level (eV) | Filling | Atoms spanned | Largest shares |
|---|---|---|---|---|
| 355 | 0.12 | 1.00 | 15.6 | Pb102 14%, O21 11%, O19 9% |
| 356 | 2.93 | 1.00 | 4.3 | Pb100 47%, Se87 5%, O8 4% |
| 357 | 4.40 | 0.00 | 27.5 | Pb100 10%, Pb101 9%, Se91 7% |

VASP's potentials at the atoms were these, in eV.

```
       1 -77.1740       2 -77.5702       3 -77.8062       4 -77.7501       5 -77.4265
       6 -77.5773       7 -77.5320       8 -77.4164       9 -77.6707      10 -77.7273
      11 -77.9151      12 -77.4640      13 -77.9880      14 -77.9004      15 -77.8383
      16 -77.8541      17 -77.5757      18 -77.9624      19 -77.6215      20 -77.4162
      21 -77.5513      22 -77.4627      23 -77.8651      24 -77.6488      25 -77.4146
      26 -77.5670      27 -77.7468      28 -77.6139      29 -77.5527      30 -77.5283
      31 -77.7087      32 -77.8464      33 -77.5699      34 -77.8598      35 -77.8652
      36 -77.5940      37 -77.9447      38 -77.8570      39 -77.8632      40 -77.6951
      41 -77.6598      42 -77.9050      43 -77.7238      44 -77.5445      45 -77.6674
      46 -77.5410      47 -77.6945      48 -77.7035      49 -82.1522      50 -81.9546
      51 -82.2458      52 -82.1360      53 -81.9072      54 -82.2948      55 -82.2720
      56 -82.2451      57 -15.4252      58 -15.2255      59 -15.3510      60 -15.0491
      61 -15.3593      62 -15.3969      63 -15.0363      64 -14.8455      65 -14.5052
      66 -15.1902      67 -15.1444      68 -15.4369      69 -14.7708      70 -15.3289
      71 -14.9958      72 -15.0472      73 -15.1618      74 -15.1149      75 -15.2543
      76 -14.7061      77 -14.8737      78 -15.1617      79 -15.4556      80 -50.3586
      81 -50.6244      82 -50.5761      83 -50.4955      84 -64.0802      85 -63.8443
      86 -63.9021      87 -63.8776      88 -64.2841      89 -63.9677      90 -63.9443
      91 -64.2606      92 -64.0167      93 -63.9681      94 -64.0469      95 -64.1160
      96 -64.2234      97 -64.0541      98 -64.0641      99 -64.1555     100-101.0203
     101-102.0084     102-101.8045     103-101.8871     104-101.8938
```

The point-charge model gives +0.127 eV for the images. Beyond 4.92 Å the 76 far atoms' potentials differ from the model's by −0.185 V, with a scatter of 0.102 V. So E_corr = 0.127 − (−1)(−0.185) = −0.058 eV.

E_defect − E_perfect = −1148.4954 − (−1104.6211) = −43.874 eV.

With the second sampling of k the same atoms gave this.

```
   1 F= -.11485075E+04 E0= -.11485075E+04  d E =-.662115E-14
```

There the difference is −1148.5075 − (−1104.6315) = −43.876 eV. The error bar is √(0.002² + 0.102² + 0.002²), which is rounded to 0.10 eV.

Against the pure elements, with E_F = 0, E_f = −43.874 + (−0.058) + (−5.710) − (−55.900) + (−1)(−1.049) = 7.31 ± 0.10 eV. It becomes 7.31 + (−2.90) − (−1.86) = 6.26 eV when F-rich and 7.31 + (−2.45) − (−1.06) = 5.92 eV when F-poor.

##### Its transition levels

Its lowest states cross where E_F = (7.31 − (−0.58))/2 = 3.94 eV, from +1 to −1.

#### The Pb-on-Ca antisite, on site Ca2

##### Charge +2, started with one Pb oxidised by two

VASP printed this energy after each step of the relaxation, in eV, and then these last iterations.

```
   1 F= -.11476194E+04 E0= -.11476155E+04  d E =-.792284E-02
   1 F= -.11481801E+04 E0= -.11481801E+04  d E =-.114818E+04
   2 F= -.11478590E+04 E0= -.11478590E+04  d E =-.114786E+04
   3 F= -.11487175E+04 E0= -.11487175E+04  d E =-.114872E+04
   4 F= -.11482863E+04 E0= -.11482863E+04  d E =-.114829E+04
   5 F= -.11488955E+04 E0= -.11488955E+04  d E =-.114890E+04
   6 F= -.11488022E+04 E0= -.11488022E+04  d E =-.114880E+04
   7 F= -.11489613E+04 E0= -.11489613E+04  d E =-.114896E+04
   8 F= -.11489117E+04 E0= -.11489117E+04  d E =-.114891E+04
   9 F= -.11489838E+04 E0= -.11489838E+04  d E =-.114898E+04
  10 F= -.11489853E+04 E0= -.11489853E+04  d E =-.114899E+04
  11 F= -.11489834E+04 E0= -.11489834E+04  d E =-.114898E+04
  12 F= -.11489943E+04 E0= -.11489943E+04  d E =-.114899E+04
  13 F= -.11489846E+04 E0= -.11489846E+04  d E =-.114898E+04
  14 F= -.11489989E+04 E0= -.11489989E+04  d E =-.114900E+04
  15 F= -.11489811E+04 E0= -.11489811E+04  d E =-.114898E+04
  16 F= -.11490022E+04 E0= -.11490022E+04  d E =-.114900E+04
  17 F= -.11489750E+04 E0= -.11489750E+04  d E =-.114898E+04
  18 F= -.11490065E+04 E0= -.11490065E+04  d E =-.114901E+04
  19 F= -.11490051E+04 E0= -.11490051E+04  d E =-.114901E+04
  20 F= -.11490072E+04 E0= -.11490072E+04  d E =-.114901E+04
  21 F= -.11490054E+04 E0= -.11490054E+04  d E =-.114901E+04
  22 F= -.11490082E+04 E0= -.11490082E+04  d E =-.114901E+04
   1 F= -.11490057E+04 E0= -.11490057E+04  d E =-.446532E-26

       N       E                     dE             d eps       ncg     rms          rms(c)
...
DAV:   3    -0.114900844221E+04    0.90746E-01   -0.27756E-01   808   0.154E+00    0.564E-01
DAV:   4    -0.114900960927E+04   -0.11671E-02   -0.11620E-01   928   0.778E-01    0.478E-01
DAV:   5    -0.114900645405E+04    0.31552E-02   -0.35467E-02   848   0.464E-01    0.167E-01
DAV:   6    -0.114900615199E+04    0.30206E-03   -0.48879E-03   824   0.186E-01    0.119E-01
DAV:   7    -0.114900581237E+04    0.33961E-03   -0.23178E-03   664   0.152E-01    0.663E-02
DAV:   8    -0.114900571691E+04    0.95464E-04   -0.56385E-04   472   0.780E-02
   1 F= -.11490057E+04 E0= -.11490057E+04  d E =-.446532E-26

  free  energy   TOTEN  =     -1149.00571691 eV
  energy  without entropy=    -1149.00571691  energy(sigma->0) =    -1149.00571691
```

It has 2 holes more than the nominal charges would give. It started from the atoms of charge 0, with that cation's neighbours drawn in. In 24 steps F fell by 1.39 eV, E0 ended at −1149.0057 eV, and the largest force ended at 0.168 eV/Å. Its electrons are even in number, and this run had no unpaired spins. The relaxation and the second sampling of k took 49 min of wall time on 16 CPU cores.

Its atoms are O 1 to 48, F 49 to 56, K 57 to 80, Ca 81 to 83, Se 84 to 99 and Pb 100 to 104. These are the relaxed atoms nearest to the defect, and any others that moved far.

| Atom | From the defect (Å) | Offset x, y, z (Å) | Moved (Å) |
|---|---|---|---|
| Pb100 (the defect's) | 0.00 | 0.00 0.00 0.00 | 0.03 |
| O48 | 2.17 | −0.60 −2.06 −0.34 | 0.38 |
| O19 | 2.17 | 0.58 2.06 0.34 | 0.42 |
| O40 | 2.18 | 1.54 −0.62 1.42 | 0.36 |
| F52 | 2.19 | 1.42 −0.37 −1.63 | 0.15 |
| O14 | 2.19 | −1.56 0.63 −1.41 | 0.52 |
| F55 | 2.20 | −1.44 0.38 1.62 | 0.15 |
| Se99 | 3.59 | 1.80 −2.23 2.15 | 0.23 |
| Se88 | 3.60 | −1.82 2.24 −2.15 | 0.29 |
| Se90 | 3.76 | 1.93 3.10 0.91 | 0.21 |
| Se97 | 3.77 | −1.95 −3.09 −0.92 | 0.20 |
| K69 | 3.80 | −0.52 −0.99 −3.63 | 0.23 |
| K62 | 3.81 | 0.50 0.99 3.64 | 0.19 |
| K75 | 3.83 | 3.82 −0.07 −0.25 | 0.27 |
| K63 | 3.85 | −3.84 0.07 0.24 | 0.35 |
| O20 | 4.09 | 2.61 2.27 2.19 | 0.40 |
| O46 | 4.10 | −2.63 −2.27 −2.19 | 0.32 |
| O18 | 5.23 | −4.05 −1.64 2.89 | 0.38 |
| O16 | 6.24 | −5.96 −1.49 1.06 | 0.62 |
| O38 | 6.24 | 5.96 1.50 −1.07 | 0.44 |
| O24 | 6.61 | 6.29 −1.83 −0.83 | 0.35 |
| O43 | 6.61 | −6.30 1.81 0.85 | 0.37 |
| O31 | 9.57 | −7.32 0.29 −6.17 | 0.30 |

VASP's levels round the last filled one were these, in eV.

```
 k-point     1 :       0.2300   -0.2300    0.3330
  band No.  band energies     occupation
    348      -0.6692      2.00000
    349      -0.6354      2.00000
    350      -0.6059      2.00000
    351      -0.5747      2.00000
    352      -0.5294      2.00000
    353      -0.4750      2.00000
    354       0.8666      0.00000
    355       3.5296      0.00000
    356       3.9317      0.00000
    357       3.9777      0.00000
    358       4.0680      0.00000
    359       4.1260      0.00000
```

The mean potential at the atoms differs from the perfect cell's so that −0.037 eV is added to each, and the perfect cell's highest filled level, −0.549 eV, is taken away. The shares are from VASP's projections on the atoms.

| Band | Level (eV) | Filling | Atoms spanned | Largest shares |
|---|---|---|---|---|
| 353 | 0.04 | 1.00 | 28.4 | O45 8%, O17 7%, Se98 6% |
| 354 | 1.38 | 0.00 | 6.8 | Pb100 33%, O40 9%, O14 9% |
| 355 | 4.04 | 0.00 | 19.5 | Se97 13%, Se90 12%, Pb100 6% |

VASP's potentials at the atoms were these, in eV.

```
       1 -77.5044       2 -77.6477       3 -78.2291       4 -77.6777       5 -77.4092
       6 -77.5390       7 -77.6277       8 -77.8560       9 -77.4563      10 -77.8000
      11 -77.9610      12 -77.5847      13 -78.3445      14 -78.9784      15 -77.8172
      16 -77.8945      17 -77.4687      18 -78.0270      19 -78.9635      20 -78.2157
      21 -78.2719      22 -77.4181      23 -77.8386      24 -77.5955      25 -77.5611
      26 -77.7006      27 -77.8475      28 -77.6394      29 -77.4553      30 -77.5024
      31 -77.5923      32 -77.7956      33 -77.4154      34 -77.8676      35 -77.8170
      36 -77.6291      37 -78.0227      38 -77.9056      39 -77.9837      40 -79.0167
      41 -78.2694      42 -78.3614      43 -77.5970      44 -77.4109      45 -77.4636
      46 -78.2139      47 -78.2354      48 -78.9567      49 -81.8263      50 -81.7246
      51 -82.1896      52 -83.4290      53 -81.7229      54 -81.8283      55 -83.3718
      56 -82.1914      57 -15.2424      58 -14.8173      59 -15.0956      60 -15.0060
      61 -14.9274      62 -15.3715      63 -15.4443      64 -15.2656      65 -14.5850
      66 -14.5998      67 -14.8638      68 -15.2341      69 -15.3749      70 -14.9379
      71 -15.0967      72 -14.8734      73 -14.8259      74 -15.2445      75 -15.4644
      76 -15.2437      77 -14.7039      78 -14.6971      79 -15.0069      80 -15.2803
      81 -50.2069      82 -50.2220      83 -50.4111      84 -64.0162      85 -63.9754
      86 -63.9440      87 -64.0149      88 -64.7462      89 -63.8844      90 -64.7315
      91 -64.2753      92 -63.9667      93 -64.0271      94 -64.0190      95 -63.9442
      96 -64.2789      97 -64.7356      98 -63.8824      99 -64.7614     100-103.1118
     101-101.8845     102-101.8854     103-101.8740     104-101.8896
```

The point-charge model gives +0.508 eV for the images. Beyond 4.92 Å the 75 far atoms' potentials differ from the model's by −0.104 V, with a scatter of 0.097 V. So E_corr = 0.508 − (+2)(−0.104) = +0.717 eV.

E_defect − E_perfect = −1149.0057 − (−1104.6211) = −44.385 eV.

With the second sampling of k the same atoms gave this.

```
   1 F= -.11490090E+04 E0= -.11490090E+04  d E =-.280715E-29
```

There the difference is −1149.0090 − (−1104.6315) = −44.378 eV. The error bar is √(0.007² + 0.193² + 0.006²), which is rounded to 0.20 eV.

Against the pure elements, with E_F = 0, E_f = −44.385 + (0.717) + (−6.749) − (−55.900) + (+2)(−1.049) = 3.39 ± 0.20 eV. It becomes 3.39 + (−6.93) − (−1.86) = −1.69 eV when F-rich and 3.39 + (−5.68) − (−1.06) = −1.24 eV when F-poor.

##### Charge 0

VASP printed this energy after each step of the relaxation, in eV, and then these last iterations.

```
   1 F= -.11484476E+04 E0= -.11484476E+04  d E =-.337637E-47
   1 F= -.11481268E+04 E0= -.11481268E+04  d E =-.114813E+04
   2 F= -.11485348E+04 E0= -.11485348E+04  d E =-.114853E+04
   3 F= -.11485167E+04 E0= -.11485167E+04  d E =-.114852E+04
   4 F= -.11485794E+04 E0= -.11485794E+04  d E =-.114858E+04
   5 F= -.11485485E+04 E0= -.11485485E+04  d E =-.114855E+04
   6 F= -.11486134E+04 E0= -.11486134E+04  d E =-.114861E+04
   7 F= -.11486213E+04 E0= -.11486213E+04  d E =-.114862E+04
   8 F= -.11486331E+04 E0= -.11486331E+04  d E =-.114863E+04
   9 F= -.11486533E+04 E0= -.11486533E+04  d E =-.114865E+04
  10 F= -.11486703E+04 E0= -.11486703E+04  d E =-.114867E+04
  11 F= -.11486949E+04 E0= -.11486949E+04  d E =-.114869E+04
  12 F= -.11486946E+04 E0= -.11486946E+04  d E =-.114869E+04
  13 F= -.11487227E+04 E0= -.11487227E+04  d E =-.114872E+04
  14 F= -.11487275E+04 E0= -.11487275E+04  d E =-.114873E+04
  15 F= -.11487478E+04 E0= -.11487478E+04  d E =-.114875E+04
  16 F= -.11487400E+04 E0= -.11487400E+04  d E =-.114874E+04
  17 F= -.11487636E+04 E0= -.11487636E+04  d E =-.114876E+04
  18 F= -.11487522E+04 E0= -.11487522E+04  d E =-.114875E+04
  19 F= -.11487756E+04 E0= -.11487756E+04  d E =-.114878E+04
  20 F= -.11487563E+04 E0= -.11487563E+04  d E =-.114876E+04
  21 F= -.11487825E+04 E0= -.11487825E+04  d E =-.114878E+04
  22 F= -.11487580E+04 E0= -.11487580E+04  d E =-.114876E+04
  23 F= -.11487883E+04 E0= -.11487883E+04  d E =-.114879E+04
  24 F= -.11487813E+04 E0= -.11487813E+04  d E =-.114878E+04
  25 F= -.11487914E+04 E0= -.11487914E+04  d E =-.114879E+04
  26 F= -.11487834E+04 E0= -.11487834E+04  d E =-.114878E+04
  27 F= -.11487940E+04 E0= -.11487940E+04  d E =-.114879E+04
  28 F= -.11487821E+04 E0= -.11487821E+04  d E =-.114878E+04
  29 F= -.11487963E+04 E0= -.11487963E+04  d E =-.114880E+04
  30 F= -.11487919E+04 E0= -.11487919E+04  d E =-.114879E+04
  31 F= -.11487980E+04 E0= -.11487980E+04  d E =-.114880E+04
  32 F= -.11487925E+04 E0= -.11487925E+04  d E =-.114879E+04
  33 F= -.11487991E+04 E0= -.11487991E+04  d E =-.114880E+04
  34 F= -.11487954E+04 E0= -.11487954E+04  d E =-.114880E+04
   1 F= -.11487954E+04 E0= -.11487954E+04  d E =-.855423E-13

       N       E                     dE             d eps       ncg     rms          rms(c)
DAV:   1    -0.114879546543E+04   -0.11488E+04   -0.11382E-03   608   0.109E-01    0.531E-02
DAV:   2    -0.114879537865E+04    0.86783E-04   -0.42827E-04   480   0.599E-02    0.228E-02
DAV:   3    -0.114879538044E+04   -0.17945E-05   -0.33136E-04   432   0.439E-02    0.125E-02
DAV:   4    -0.114879538243E+04   -0.19883E-05   -0.82438E-05   392   0.297E-02
   1 F= -.11487954E+04 E0= -.11487954E+04  d E =-.855423E-13

  free  energy   TOTEN  =     -1148.79538243 eV
  energy  without entropy=    -1148.79538243  energy(sigma->0) =    -1148.79538243
```

At this charge every ion could keep its nominal one. It started from PET-MAD's structure, slightly shaken. In 36 steps F fell by 0.35 eV, E0 ended at −1148.7954 eV, and the largest force ended at 0.212 eV/Å. Its electrons are even in number, and this run had no unpaired spins. The relaxation and the second sampling of k took 51 min of wall time on 16 CPU cores.

Its atoms are O 1 to 48, F 49 to 56, K 57 to 80, Ca 81 to 83, Se 84 to 99 and Pb 100 to 104. These are the relaxed atoms nearest to the defect, and any others that moved far.

| Atom | From the defect (Å) | Offset x, y, z (Å) | Moved (Å) |
|---|---|---|---|
| Pb100 (the defect's) | 0.00 | 0.00 0.00 0.00 | 0.02 |
| F52 | 2.39 | 1.50 −0.41 −1.82 | 0.23 |
| F55 | 2.40 | −1.52 0.42 1.80 | 0.23 |
| O19 | 2.47 | 0.74 2.29 0.55 | 0.28 |
| O48 | 2.49 | −0.77 −2.29 −0.59 | 0.29 |
| O14 | 2.55 | −1.85 0.69 −1.62 | 0.64 |
| O40 | 2.57 | 1.87 −0.69 1.62 | 0.49 |
| K69 | 3.70 | −0.58 −1.08 −3.49 | 0.25 |
| K62 | 3.70 | 0.56 1.05 3.51 | 0.21 |
| Se99 | 3.73 | 1.91 −2.28 2.25 | 0.12 |
| Se88 | 3.74 | −1.92 2.28 −2.26 | 0.17 |
| K75 | 3.78 | 3.76 −0.05 −0.34 | 0.32 |
| K63 | 3.79 | −3.78 0.04 0.32 | 0.40 |
| Pb103 | 3.86 | −1.71 −2.40 2.50 | 0.07 |
| K77 | 4.88 | 2.90 −0.65 −3.87 | 0.32 |
| K78 | 4.88 | −2.95 0.66 3.82 | 0.39 |
| O13 | 5.13 | −3.42 2.25 −3.08 | 0.40 |
| O42 | 5.13 | 3.40 −2.30 3.08 | 0.33 |
| O37 | 5.14 | 3.96 1.58 −2.86 | 0.31 |
| O18 | 5.15 | −3.98 −1.59 2.85 | 0.42 |
| K66 | 5.18 | 3.93 0.47 3.34 | 0.32 |
| K65 | 5.21 | −3.95 −0.49 −3.36 | 0.43 |
| O36 | 5.99 | −0.37 0.06 5.98 | 0.33 |
| O38 | 6.25 | 5.97 1.45 −1.13 | 0.37 |

VASP's levels round the last filled one were these, in eV.

```
 k-point     1 :       0.2300   -0.2300    0.3330
  band No.  band energies     occupation
    349      -0.7047      2.00000
    350      -0.6778      2.00000
    351      -0.6235      2.00000
    352      -0.5651      2.00000
    353      -0.5027      2.00000
    354      -0.2144      2.00000
    355       3.6221      0.00000
    356       4.0669      0.00000
    357       4.0956      0.00000
    358       4.2110      0.00000
    359       4.2895      0.00000
    360       4.3247      0.00000
```

The mean potential at the atoms differs from the perfect cell's so that −0.081 eV is added to each, and the perfect cell's highest filled level, −0.549 eV, is taken away. The shares are from VASP's projections on the atoms.

| Band | Level (eV) | Filling | Atoms spanned | Largest shares |
|---|---|---|---|---|
| 354 | 0.25 | 1.00 | 14.5 | Pb100 14%, O48 11%, O19 11% |
| 355 | 4.09 | 0.00 | 19.2 | Pb100 17%, Se90 6%, Se97 6% |

E_defect − E_perfect = −1148.7954 − (−1104.6211) = −44.174 eV.

With the second sampling of k the same atoms gave this.

```
   1 F= -.11487971E+04 E0= -.11487971E+04  d E =-.431634E-60
```

There the difference is −1148.7971 − (−1104.6315) = −44.166 eV. The error bar is √(0.009² + 0.010²), which is rounded to 0.01 eV.

Against the pure elements, with E_F = 0, E_f = −44.174 + (−6.749) − (−55.900) = 4.98 ± 0.01 eV. It becomes 4.98 + (−6.93) − (−1.86) = −0.10 eV when F-rich and 4.98 + (−5.68) − (−1.06) = 0.36 eV when F-poor.

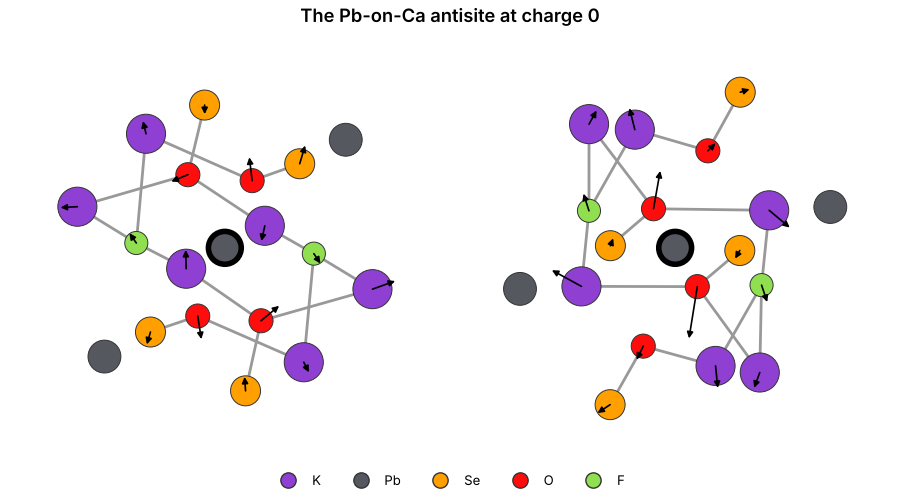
The relaxed atoms within 4.1 Å of the Pb-on-Ca antisite at charge 0, in two views. The defect's own atom has a thick black ring. An arrow starts at an atom's new place and shows the move that brought it there, 2 times enlarged, where that is over 0.1 Å.

##### Charge −1

VASP printed this energy after each step of the relaxation, in eV, and then these last iterations.

```
   1 F= -.11431909E+04 E0= -.11431909E+04  d E =-.315398E-07  mag=     1.0000
   1 F= -.11439499E+04 E0= -.11439499E+04  d E =-.114395E+04  mag=     1.0000
   2 F= -.11433048E+04 E0= -.11433048E+04  d E =-.114330E+04  mag=     1.0000
   3 F= -.11445368E+04 E0= -.11445368E+04  d E =-.114454E+04  mag=     1.0000
   4 F= -.11445876E+04 E0= -.11445876E+04  d E =-.114459E+04  mag=     1.0000
   5 F= -.11446443E+04 E0= -.11446443E+04  d E =-.114464E+04  mag=     1.0000
   6 F= -.11447204E+04 E0= -.11447204E+04  d E =-.114472E+04  mag=     1.0000
   7 F= -.11448552E+04 E0= -.11448552E+04  d E =-.114486E+04  mag=     1.0000
   8 F= -.11449152E+04 E0= -.11449152E+04  d E =-.114492E+04  mag=     1.0000
   9 F= -.11450221E+04 E0= -.11450221E+04  d E =-.114502E+04  mag=     1.0000
  10 F= -.11451110E+04 E0= -.11451110E+04  d E =-.114511E+04  mag=     1.0000
  11 F= -.11452132E+04 E0= -.11452132E+04  d E =-.114521E+04  mag=     1.0000
  12 F= -.11452500E+04 E0= -.11452500E+04  d E =-.114525E+04  mag=     1.0000
  13 F= -.11452726E+04 E0= -.11452726E+04  d E =-.114527E+04  mag=     1.0000
  14 F= -.11452917E+04 E0= -.11452917E+04  d E =-.114529E+04  mag=     1.0000
  15 F= -.11453459E+04 E0= -.11453459E+04  d E =-.114535E+04  mag=     1.0000
  16 F= -.11453588E+04 E0= -.11453588E+04  d E =-.114536E+04  mag=     1.0000
  17 F= -.11453926E+04 E0= -.11453926E+04  d E =-.114539E+04  mag=     1.0000
  18 F= -.11454095E+04 E0= -.11454095E+04  d E =-.114541E+04  mag=     1.0000
  19 F= -.11454458E+04 E0= -.11454458E+04  d E =-.114545E+04  mag=     1.0000
  20 F= -.11454493E+04 E0= -.11454493E+04  d E =-.114545E+04  mag=     1.0000
  21 F= -.11454762E+04 E0= -.11454762E+04  d E =-.114548E+04  mag=     1.0000
  22 F= -.11454550E+04 E0= -.11454550E+04  d E =-.114546E+04  mag=     1.0000
  23 F= -.11455071E+04 E0= -.11455071E+04  d E =-.114551E+04  mag=     1.0000
  24 F= -.11455346E+04 E0= -.11455346E+04  d E =-.114553E+04  mag=     1.0000
  25 F= -.11455201E+04 E0= -.11455201E+04  d E =-.114552E+04  mag=     1.0000
  26 F= -.11455475E+04 E0= -.11455475E+04  d E =-.114555E+04  mag=     1.0000
  27 F= -.11455379E+04 E0= -.11455379E+04  d E =-.114554E+04  mag=     1.0000
  28 F= -.11455613E+04 E0= -.11455613E+04  d E =-.114556E+04  mag=     1.0000
  29 F= -.11455506E+04 E0= -.11455506E+04  d E =-.114555E+04  mag=     1.0000
  30 F= -.11455677E+04 E0= -.11455677E+04  d E =-.114557E+04  mag=     1.0000
  31 F= -.11455490E+04 E0= -.11455490E+04  d E =-.114555E+04  mag=     1.0000
  32 F= -.11455768E+04 E0= -.11455768E+04  d E =-.114558E+04  mag=     1.0000
  33 F= -.11455490E+04 E0= -.11455490E+04  d E =-.114555E+04  mag=     1.0000
  34 F= -.11455788E+04 E0= -.11455788E+04  d E =-.114558E+04  mag=     1.0000
  35 F= -.11455745E+04 E0= -.11455745E+04  d E =-.114557E+04  mag=     1.0000
  36 F= -.11455800E+04 E0= -.11455800E+04  d E =-.114558E+04  mag=     1.0000
  37 F= -.11455697E+04 E0= -.11455697E+04  d E =-.114557E+04  mag=     1.0000
  38 F= -.11455828E+04 E0= -.11455828E+04  d E =-.114558E+04  mag=     1.0000
  39 F= -.11455643E+04 E0= -.11455643E+04  d E =-.114556E+04  mag=     1.0000
   1 F= -.11455647E+04 E0= -.11455647E+04  d E =-.166812E-11  mag=     1.0000
   1 F= -.11455833E+04 E0= -.11455833E+04  d E =-.148723E-12  mag=     1.0000

       N       E                     dE             d eps       ncg     rms          rms(c)
DAV:   1    -0.114558332036E+04   -0.11456E+04   -0.50768E-04   784   0.533E-02    0.136E-02
DAV:   2    -0.114558333204E+04   -0.11674E-04   -0.12380E-04   832   0.312E-02    0.125E-02
DAV:   3    -0.114558333732E+04   -0.52891E-05   -0.51140E-05   824   0.190E-02
   1 F= -.11455833E+04 E0= -.11455833E+04  d E =-.148723E-12  mag=     1.0000

  free  energy   TOTEN  =     -1145.58333732 eV
  energy  without entropy=    -1145.58333732  energy(sigma->0) =    -1145.58333732
```

It has 1 electron more than the nominal charges would give. It started from the perfect crystal's positions, with the bonds round one or two ions bent to hold the extra charge, slightly shaken. In 42 steps F fell by 2.39 eV, E0 ended at −1145.5833 eV, and the largest force ended at 0.236 eV/Å. The cell's moment is 1.00 μB. The relaxation and the second sampling of k took 135 min of wall time on 16 CPU cores.

Its atoms are O 1 to 48, F 49 to 56, K 57 to 80, Ca 81 to 83, Se 84 to 99 and Pb 100 to 104. These are the relaxed atoms nearest to the defect, and any others that moved far or hold much spin, with the moments that VASP found in their spheres.

| Atom | From the defect (Å) | Offset x, y, z (Å) | Moved (Å) | Moment (μB) |
|---|---|---|---|---|
| Pb100 (the defect's) | 0.00 | 0.00 0.00 0.00 | 0.13 | 0.18 |
| F55 | 2.42 | −1.58 0.65 1.72 | 0.32 | 0.01 |
| F52 | 2.43 | 1.58 −0.47 −1.78 | 0.37 | 0.01 |
| O48 | 2.58 | −0.83 −2.24 −0.97 | 0.44 | 0.01 |
| O19 | 2.65 | 0.81 2.41 0.75 | 0.29 | 0.01 |
| O40 | 2.73 | 2.09 −0.40 1.70 | 0.80 | 0.03 |
| O14 | 2.83 | −2.11 0.59 −1.79 | 0.99 | 0.03 |
| Se99 | 3.51 | 1.90 −2.04 2.15 | 0.26 | 0.02 |
| Pb103 | 3.62 | −1.64 −2.21 2.35 | 0.12 | 0.05 |
| K62 | 3.67 | 0.57 1.20 3.42 | 0.26 | 0.00 |
| Se88 | 3.69 | −1.92 2.22 −2.23 | 0.35 | 0.01 |
| K69 | 3.70 | −0.58 −0.99 −3.52 | 0.26 | 0.00 |
| K75 | 3.81 | 3.79 0.07 −0.37 | 0.31 | 0.00 |
| Pb102 | 3.82 | 1.66 2.42 −2.44 | 0.13 | 0.02 |
| K63 | 3.82 | −3.81 0.14 0.28 | 0.42 | 0.00 |
| K76 | 3.91 | 1.68 −3.14 −1.62 | 0.37 | 0.00 |
| K68 | 4.01 | −1.68 3.32 1.50 | 0.31 | 0.00 |
| O46 | 4.66 | −3.12 −2.56 −2.32 | 0.43 | 0.00 |
| K78 | 4.86 | −2.94 0.82 3.77 | 0.41 | 0.00 |
| K77 | 4.88 | 2.90 −0.59 −3.89 | 0.32 | 0.00 |
| O18 | 5.06 | −4.01 −1.35 2.76 | 0.56 | 0.01 |
| O42 | 5.07 | 3.38 −2.29 3.01 | 0.42 | 0.02 |
| O37 | 5.15 | 3.97 1.60 −2.85 | 0.41 | 0.01 |
| O13 | 5.23 | −3.39 2.51 −3.10 | 0.54 | 0.01 |

These pairs are much closer than any of their kind in the perfect crystal: Pb–Pb at 3.62 Å.

VASP's levels round the last filled one were these, in eV.

```
 spin component 1
 k-point     1 :       0.2300   -0.2300    0.3330
  band No.  band energies     occupation
    350      -0.7170      1.00000
    351      -0.6369      1.00000
    352      -0.5928      1.00000
    353      -0.4935      1.00000
    354      -0.2992      1.00000
    355       2.6944      1.00000
    356       3.9213      0.00000
    357       3.9502      0.00000
    358       4.1497      0.00000
    359       4.1926      0.00000
    360       4.2446      0.00000
    361       4.2821      0.00000
 spin component 2
 k-point     1 :       0.2300   -0.2300    0.3330
  band No.  band energies     occupation
    349      -0.7152      1.00000
    350      -0.7108      1.00000
    351      -0.6112      1.00000
    352      -0.5759      1.00000
    353      -0.4778      1.00000
    354      -0.2521      1.00000
    355       3.4508      0.00000
    356       3.9977      0.00000
    357       4.0404      0.00000
    358       4.1716      0.00000
    359       4.2288      0.00000
    360       4.2607      0.00000
```

The mean potential at the atoms differs from the perfect cell's so that −0.087 eV is added to each, and the perfect cell's highest filled level, −0.549 eV, is taken away. The shares are from VASP's projections on the atoms.

| Spin | Band | Level (eV) | Filling | Atoms spanned | Largest shares |
|---|---|---|---|---|---|
| up | 354 | 0.16 | 1.00 | 15.4 | O19 12%, O48 11%, Se90 8% |
| up | 355 | 3.16 | 1.00 | 7.3 | Pb100 33%, Pb103 11%, O40 5% |
| up | 356 | 4.38 | 0.00 | 19.8 | Pb103 17%, Pb102 9%, Pb100 7% |
| down | 354 | 0.21 | 1.00 | 15.3 | O19 12%, O48 11%, Pb100 8% |
| down | 355 | 3.91 | 0.00 | 12.7 | Pb100 23%, Pb103 11%, Pb102 6% |

VASP's potentials at the atoms were these, in eV.

```
       1 -77.6488       2 -77.7943       3 -77.7398       4 -77.8337       5 -77.6621
       6 -77.6426       7 -77.7951       8 -77.8824       9 -77.6352      10 -77.9531
      11 -77.9730      12 -77.8332      13 -77.9035      14 -77.7235      15 -77.9321
      16 -77.8523      17 -77.6205      18 -77.9259      19 -77.5313      20 -77.4605
      21 -77.6545      22 -77.5215      23 -77.7867      24 -77.6908      25 -77.6555
      26 -77.8397      27 -77.8052      28 -77.7871      29 -77.6258      30 -77.6255
      31 -77.8719      32 -77.9598      33 -77.6919      34 -77.8583      35 -77.9150
      36 -77.7784      37 -77.9861      38 -77.9198      39 -77.9390      40 -77.7119
      41 -77.6636      42 -77.8157      43 -77.7344      44 -77.5587      45 -77.6424
      46 -77.4795      47 -77.7221      48 -77.5824      49 -82.1045      50 -82.0852
      51 -82.2697      52 -82.0372      53 -82.0726      54 -82.0798      55 -82.0860
      56 -82.3028      57 -15.4835      58 -14.9550      59 -15.4571      60 -15.2741
      61 -15.1892      62 -15.3299      63 -15.2045      64 -15.0794      65 -14.7525
      66 -14.7243      67 -15.2329      68 -15.1435      69 -15.3058      70 -15.2159
      71 -15.4552      72 -15.2496      73 -14.9797      74 -15.4911      75 -15.1868
      76 -15.0991      77 -14.6422      78 -14.6144      79 -15.2404      80 -15.1691
      81 -50.4740      82 -50.4727      83 -50.5324      84 -64.1663      85 -64.1333
      86 -64.2120      87 -64.1867      88 -64.1715      89 -64.0310      90 -63.9245
      91 -64.2383      92 -64.1143      93 -64.1605      94 -64.1769      95 -64.2439
      96 -64.2689      97 -63.9650      98 -64.0627      99 -64.1190     100-101.4571
     101-101.9702     102-102.0048     103-101.9476     104-102.0034
```

The point-charge model gives +0.127 eV for the images. Beyond 4.92 Å the 77 far atoms' potentials differ from the model's by −0.085 V, with a scatter of 0.078 V. So E_corr = 0.127 − (−1)(−0.085) = +0.043 eV.

E_defect − E_perfect = −1145.5833 − (−1104.6211) = −40.962 eV.

With the second sampling of k the same atoms gave this.

```
   1 F= -.11455810E+04 E0= -.11455810E+04  d E =-.568264E-25  mag=     1.0000
```

There the difference is −1145.5810 − (−1104.6315) = −40.950 eV. The error bar is √(0.013² + 0.078² + 0.006²), which is rounded to 0.08 eV.

Against the pure elements, with E_F = 0, E_f = −40.962 + (0.043) + (−6.749) − (−55.900) + (−1)(−1.049) = 9.28 ± 0.08 eV. It becomes 9.28 + (−6.93) − (−1.86) = 4.20 eV when F-rich and 9.28 + (−5.68) − (−1.06) = 4.66 eV when F-poor.

##### Charge −2

VASP printed this energy after each step of the relaxation, in eV, and then these last iterations.

```
   1 F= -.11396363E+04 E0= -.11396363E+04  d E =-.615217E-04
   1 F= -.11405054E+04 E0= -.11405054E+04  d E =-.114051E+04
   2 F= -.11402814E+04 E0= -.11402814E+04  d E =-.114028E+04
   3 F= -.11407333E+04 E0= -.11407333E+04  d E =-.114073E+04
   4 F= -.11409880E+04 E0= -.11409880E+04  d E =-.114099E+04
   5 F= -.11412950E+04 E0= -.11412950E+04  d E =-.114129E+04
   6 F= -.11414928E+04 E0= -.11414928E+04  d E =-.114149E+04
   7 F= -.11415332E+04 E0= -.11415332E+04  d E =-.114153E+04
   8 F= -.11418289E+04 E0= -.11418289E+04  d E =-.114183E+04
   9 F= -.11417884E+04 E0= -.11417884E+04  d E =-.114179E+04
  10 F= -.11420782E+04 E0= -.11420782E+04  d E =-.114208E+04
  11 F= -.11423307E+04 E0= -.11423307E+04  d E =-.114233E+04
  12 F= -.11420967E+04 E0= -.11420967E+04  d E =-.114210E+04
  13 F= -.11424417E+04 E0= -.11424417E+04  d E =-.114244E+04
  14 F= -.11423992E+04 E0= -.11423992E+04  d E =-.114240E+04
  15 F= -.11425614E+04 E0= -.11425614E+04  d E =-.114256E+04
  16 F= -.11424043E+04 E0= -.11424043E+04  d E =-.114240E+04
  17 F= -.11426448E+04 E0= -.11426448E+04  d E =-.114264E+04
  18 F= -.11427018E+04 E0= -.11427018E+04  d E =-.114270E+04
  19 F= -.11427031E+04 E0= -.11427031E+04  d E =-.114270E+04
  20 F= -.11427481E+04 E0= -.11427481E+04  d E =-.114275E+04
  21 F= -.11427247E+04 E0= -.11427247E+04  d E =-.114272E+04
  22 F= -.11427884E+04 E0= -.11427884E+04  d E =-.114279E+04
  23 F= -.11428262E+04 E0= -.11428262E+04  d E =-.114283E+04
  24 F= -.11428057E+04 E0= -.11428057E+04  d E =-.114281E+04
  25 F= -.11428441E+04 E0= -.11428441E+04  d E =-.114284E+04
  26 F= -.11428611E+04 E0= -.11428611E+04  d E =-.114286E+04
  27 F= -.11428634E+04 E0= -.11428634E+04  d E =-.114286E+04
  28 F= -.11428717E+04 E0= -.11428717E+04  d E =-.114287E+04
  29 F= -.11428709E+04 E0= -.11428709E+04  d E =-.114287E+04
  30 F= -.11428809E+04 E0= -.11428809E+04  d E =-.114288E+04
  31 F= -.11428748E+04 E0= -.11428748E+04  d E =-.114287E+04
  32 F= -.11428835E+04 E0= -.11428835E+04  d E =-.114288E+04
  33 F= -.11428776E+04 E0= -.11428776E+04  d E =-.114288E+04
  34 F= -.11428887E+04 E0= -.11428887E+04  d E =-.114289E+04
  35 F= -.11428799E+04 E0= -.11428799E+04  d E =-.114288E+04
  36 F= -.11428906E+04 E0= -.11428906E+04  d E =-.114289E+04
  37 F= -.11428791E+04 E0= -.11428791E+04  d E =-.114288E+04
  38 F= -.11428925E+04 E0= -.11428925E+04  d E =-.114289E+04
  39 F= -.11428867E+04 E0= -.11428867E+04  d E =-.114289E+04
  40 F= -.11428939E+04 E0= -.11428939E+04  d E =-.114289E+04
  41 F= -.11428904E+04 E0= -.11428904E+04  d E =-.114289E+04
   1 F= -.11428903E+04 E0= -.11428903E+04  d E =-.295076E-56

       N       E                     dE             d eps       ncg     rms          rms(c)
DAV:   1    -0.114289032061E+04   -0.11429E+04   -0.44440E-04   480   0.770E-02    0.275E-02
DAV:   2    -0.114289030988E+04    0.10729E-04   -0.17168E-04   416   0.382E-02    0.187E-02
DAV:   3    -0.114289029717E+04    0.12714E-04   -0.89302E-05   416   0.310E-02    0.630E-03
DAV:   4    -0.114289029848E+04   -0.13108E-05   -0.46599E-05   400   0.205E-02
   1 F= -.11428903E+04 E0= -.11428903E+04  d E =-.295076E-56

  free  energy   TOTEN  =     -1142.89029848 eV
  energy  without entropy=    -1142.89029848  energy(sigma->0) =    -1142.89029848
```

It has 2 electrons more than the nominal charges would give. It started from the perfect crystal's positions, slightly shaken. In 43 steps F fell by 3.25 eV, E0 ended at −1142.8903 eV, and the largest force ended at 0.173 eV/Å. Its electrons are even in number, and this run had no unpaired spins. The relaxation and the second sampling of k took 163 min of wall time on 16 CPU cores.

Its atoms are O 1 to 48, F 49 to 56, K 57 to 80, Ca 81 to 83, Se 84 to 99 and Pb 100 to 104. These are the relaxed atoms nearest to the defect, and any others that moved far.

| Atom | From the defect (Å) | Offset x, y, z (Å) | Moved (Å) |
|---|---|---|---|
| Pb100 (the defect's) | 0.00 | 0.00 0.00 0.00 | 0.17 |
| F55 | 2.38 | −1.56 0.55 1.72 | 0.28 |
| F52 | 2.43 | 1.46 −0.33 −1.92 | 0.23 |
| O40 | 2.50 | 1.93 −0.45 1.53 | 0.67 |
| O19 | 2.57 | 0.66 2.43 0.48 | 0.32 |
| O48 | 2.59 | −0.95 −2.17 −1.04 | 0.38 |
| O14 | 2.76 | −1.99 0.74 −1.77 | 0.73 |
| Se99 | 3.00 | 1.28 −2.08 1.74 | 0.73 |
| K62 | 3.67 | 0.50 1.17 3.44 | 0.25 |
| Pb103 | 3.70 | −1.76 −2.22 2.38 | 0.13 |
| K75 | 3.74 | 3.72 0.06 −0.46 | 0.31 |
| K69 | 3.76 | −0.66 −0.99 −3.57 | 0.24 |
| K63 | 3.85 | −3.84 0.16 0.25 | 0.45 |
| K76 | 3.86 | 1.60 −3.07 −1.70 | 0.30 |
| O47 | 3.94 | 0.52 −2.03 3.33 | 0.34 |
| K68 | 4.18 | −1.82 3.43 1.55 | 0.49 |
| O46 | 4.76 | −3.17 −2.57 −2.45 | 0.42 |
| K78 | 4.85 | −3.02 0.83 3.70 | 0.42 |
| K77 | 4.93 | 2.79 −0.56 −4.03 | 0.37 |
| K66 | 5.00 | 3.82 0.53 3.17 | 0.39 |
| O18 | 5.11 | −4.10 −1.35 2.73 | 0.57 |
| O37 | 5.15 | 3.87 1.64 −2.98 | 0.33 |
| O13 | 5.30 | −3.50 2.39 −3.19 | 0.44 |
| O15 | 5.31 | 0.50 3.97 3.50 | 0.37 |

These pairs are much closer than any of their kind in the perfect crystal: Pb–Pb at 3.70 Å.

VASP's levels round the last filled one were these, in eV.

```
 k-point     1 :       0.2300   -0.2300    0.3330
  band No.  band energies     occupation
    350      -0.5289      2.00000
    351      -0.3186      2.00000
    352       0.2816      2.00000
    353       0.3738      2.00000
    354       0.5302      2.00000
    355       1.6119      2.00000
    356       3.7595      0.00000
    357       3.9487      0.00000
    358       4.0195      0.00000
    359       4.1455      0.00000
    360       4.1918      0.00000
    361       4.2338      0.00000
```

The mean potential at the atoms differs from the perfect cell's so that −0.114 eV is added to each, and the perfect cell's highest filled level, −0.549 eV, is taken away. The shares are from VASP's projections on the atoms.

| Band | Level (eV) | Filling | Atoms spanned | Largest shares |
|---|---|---|---|---|
| 351 | 0.12 | 1.00 | 15.4 | O48 13%, Pb100 11%, O19 8% |
| 352 | 0.72 | 1.00 | 3.4 | O42 52%, Pb101 11%, O47 8% |
| 353 | 0.81 | 1.00 | 2.4 | O42 62%, Pb101 13%, O15 6% |
| 354 | 0.96 | 1.00 | 4.1 | O42 46%, O2 10%, Se85 8% |
| 355 | 2.05 | 1.00 | 5.3 | Se99 34%, O42 23%, O40 10% |
| 356 | 4.19 | 0.00 | 23.4 | Pb100 11%, Pb102 9%, Se99 7% |

VASP's potentials at the atoms were these, in eV.

```
       1 -77.2463       2 -76.9967       3 -77.8445       4 -77.9247       5 -77.5310
       6 -77.7356       7 -77.8966       8 -77.9830       9 -77.7485      10 -77.7073
      11 -78.1054      12 -77.7231      13 -78.0839      14 -77.9072      15 -77.4304
      16 -77.8280      17 -77.5556      18 -77.8318      19 -77.7139      20 -77.5626
      21 -77.7853      22 -77.5156      23 -77.6477      24 -77.6981      25 -77.7295
      26 -77.9279      27 -77.9330      28 -77.8239      29 -77.7233      30 -77.6820
      31 -77.9070      32 -77.9972      33 -77.7423      34 -77.9859      35 -77.9692
      36 -77.8684      37 -78.1835      38 -78.0253      39 -78.0495      40 -77.5166
      41 -77.6532      42 -75.3110      43 -77.7958      44 -77.6476      45 -77.7466
      46 -77.5054      47 -77.4713      48 -77.6132      49 -82.1519      50 -82.0965
      51 -81.9747      52 -82.3026      53 -82.1121      54 -82.0895      55 -82.3531
      56 -82.3654      57 -15.5852      58 -14.8198      59 -15.4812      60 -15.3029
      61 -15.1779      62 -15.3511      63 -15.4217      64 -15.1987      65 -14.9333
      66 -14.7824      67 -15.2200      68 -14.9814      69 -15.4504      70 -15.2664
      71 -15.5253      72 -15.2938      73 -14.9886      74 -15.5054      75 -15.2824
      76 -15.3529      77 -14.8113      78 -14.6846      79 -15.0289      80 -15.1756
      81 -50.4894      82 -50.4117      83 -50.5441      84 -64.2702      85 -63.6168
      86 -64.0859      87 -64.3067      88 -64.3300      89 -64.0250      90 -64.0542
      91 -64.2004      92 -64.1714      93 -64.2698      94 -64.2881      95 -64.2881
      96 -64.4254      97 -64.0251      98 -64.1596      99 -62.4445     100-101.7646
     101-101.1377     102-102.1124     103-101.8153     104-102.1027
```

O42, 5.5 Å away, lies 2.7 V from the far atoms' median. So the alignment leaves out Se85, Pb101 and O42.

The point-charge model gives +0.508 eV for the images. Beyond 4.92 Å the 74 remaining far atoms' potentials differ from the model's by −0.112 V, with a scatter of 0.168 V. So E_corr = 0.508 − (−2)(−0.112) = +0.285 eV.

E_defect − E_perfect = −1142.8903 − (−1104.6211) = −38.269 eV.

With the second sampling of k the same atoms gave this.

```
   1 F= -.11428823E+04 E0= -.11428823E+04  d E =-.325375E-30
```

There the difference is −1142.8823 − (−1104.6315) = −38.251 eV. The error bar is √(0.018² + 0.337² + 0.010²), which is rounded to 0.34 eV.

Against the pure elements, with E_F = 0, E_f = −38.269 + (0.285) + (−6.749) − (−55.900) + (−2)(−1.049) = 13.27 ± 0.34 eV. It becomes 13.27 + (−6.93) − (−1.86) = 8.19 eV when F-rich and 13.27 + (−5.68) − (−1.06) = 8.64 eV when F-poor.

##### Its transition levels

Its lowest states cross where E_F = (4.98 − (3.39))/2 = 0.80 eV, from +2 to 0 and E_F = (13.27 − (4.98))/2 = 4.14 eV, from 0 to −2.

#### The Pb-on-Se antisite, on site Se1

##### Charge 0, started with one Pb oxidised by two

VASP printed this energy after each step of the relaxation, in eV, and then these last iterations.

```
   1 F= -.11352682E+04 E0= -.11352682E+04  d E =-.135411E-34
   1 F= -.11391580E+04 E0= -.11391580E+04  d E =-.113916E+04
   2 F= -.11418968E+04 E0= -.11418968E+04  d E =-.114190E+04
   3 F= -.11418277E+04 E0= -.11418277E+04  d E =-.114183E+04
   4 F= -.11424870E+04 E0= -.11424870E+04  d E =-.114249E+04
   5 F= -.11430219E+04 E0= -.11430219E+04  d E =-.114302E+04
   6 F= -.11431966E+04 E0= -.11431966E+04  d E =-.114320E+04
   7 F= -.11433230E+04 E0= -.11433230E+04  d E =-.114332E+04
   8 F= -.11420170E+04 E0= -.11420170E+04  d E =-.114202E+04
   9 F= -.11435372E+04 E0= -.11435372E+04  d E =-.114354E+04
  10 F= -.11433707E+04 E0= -.11433707E+04  d E =-.114337E+04
  11 F= -.11436374E+04 E0= -.11436374E+04  d E =-.114364E+04
  12 F= -.11435340E+04 E0= -.11435340E+04  d E =-.114353E+04
  13 F= -.11436755E+04 E0= -.11436755E+04  d E =-.114368E+04
  14 F= -.11436611E+04 E0= -.11436611E+04  d E =-.114366E+04
  15 F= -.11436922E+04 E0= -.11436922E+04  d E =-.114369E+04
  16 F= -.11436826E+04 E0= -.11436826E+04  d E =-.114368E+04
  17 F= -.11437203E+04 E0= -.11437203E+04  d E =-.114372E+04
  18 F= -.11436972E+04 E0= -.11436972E+04  d E =-.114370E+04
  19 F= -.11437391E+04 E0= -.11437391E+04  d E =-.114374E+04
  20 F= -.11437531E+04 E0= -.11437531E+04  d E =-.114375E+04
  21 F= -.11437591E+04 E0= -.11437591E+04  d E =-.114376E+04
  22 F= -.11437734E+04 E0= -.11437734E+04  d E =-.114377E+04
  23 F= -.11437831E+04 E0= -.11437831E+04  d E =-.114378E+04
  24 F= -.11438009E+04 E0= -.11438009E+04  d E =-.114380E+04
  25 F= -.11437995E+04 E0= -.11437995E+04  d E =-.114380E+04
  26 F= -.11438343E+04 E0= -.11438343E+04  d E =-.114383E+04
  27 F= -.11438401E+04 E0= -.11438401E+04  d E =-.114384E+04
  28 F= -.11438665E+04 E0= -.11438665E+04  d E =-.114387E+04
  29 F= -.11437795E+04 E0= -.11437795E+04  d E =-.114378E+04
  30 F= -.11438910E+04 E0= -.11438910E+04  d E =-.114389E+04
  31 F= -.11439118E+04 E0= -.11439118E+04  d E =-.114391E+04
  32 F= -.11439049E+04 E0= -.11439049E+04  d E =-.114390E+04
  33 F= -.11439154E+04 E0= -.11439154E+04  d E =-.114392E+04
  34 F= -.11438558E+04 E0= -.11438558E+04  d E =-.114386E+04
  35 F= -.11439491E+04 E0= -.11439491E+04  d E =-.114395E+04
  36 F= -.11439583E+04 E0= -.11439583E+04  d E =-.114396E+04
  37 F= -.11439574E+04 E0= -.11439574E+04  d E =-.114396E+04
  38 F= -.11439645E+04 E0= -.11439645E+04  d E =-.114396E+04
  39 F= -.11439585E+04 E0= -.11439585E+04  d E =-.114396E+04
  40 F= -.11439673E+04 E0= -.11439673E+04  d E =-.114397E+04
  41 F= -.11439566E+04 E0= -.11439566E+04  d E =-.114396E+04
  42 F= -.11439695E+04 E0= -.11439695E+04  d E =-.114397E+04
  43 F= -.11439571E+04 E0= -.11439571E+04  d E =-.114396E+04
  44 F= -.11439713E+04 E0= -.11439713E+04  d E =-.114397E+04
  45 F= -.11439601E+04 E0= -.11439601E+04  d E =-.114396E+04
  46 F= -.11439724E+04 E0= -.11439724E+04  d E =-.114397E+04
  47 F= -.11439674E+04 E0= -.11439674E+04  d E =-.114397E+04
   1 F= -.11439674E+04 E0= -.11439674E+04  d E =-.298544E-59

       N       E                     dE             d eps       ncg     rms          rms(c)
DAV:   1    -0.114396751011E+04   -0.11440E+04   -0.14784E-03   648   0.109E-01    0.641E-02
DAV:   2    -0.114396737992E+04    0.13019E-03   -0.62194E-04   504   0.685E-02    0.228E-02
DAV:   3    -0.114396738700E+04   -0.70853E-05   -0.32804E-04   440   0.420E-02    0.104E-02
DAV:   4    -0.114396739426E+04   -0.72578E-05   -0.95339E-05   416   0.297E-02
   1 F= -.11439674E+04 E0= -.11439674E+04  d E =-.298544E-59

  free  energy   TOTEN  =     -1143.96739426 eV
  energy  without entropy=    -1143.96739426  energy(sigma->0) =    -1143.96739426
```

It has 2 holes more than the nominal charges would give. It started from the atoms of charge −1, with that cation's neighbours drawn in. In 49 steps F fell by 8.70 eV, E0 ended at −1143.9674 eV, and the largest force ended at 0.177 eV/Å. Its electrons are even in number, and this run had no unpaired spins. The relaxation and the second sampling of k took 92 min of wall time on 16 CPU cores.

Its atoms are O 1 to 48, F 49 to 56, K 57 to 80, Ca 81 to 84, Se 85 to 99 and Pb 100 to 104. These are the relaxed atoms nearest to the defect, and any others that moved far.

| Atom | From the defect (Å) | Offset x, y, z (Å) | Moved (Å) |
|---|---|---|---|
| Pb100 (the defect's) | 0.00 | 0.00 0.00 0.00 | 0.34 |
| O6 | 1.99 | 1.76 0.59 0.71 | 0.98 |
| O4 | 2.01 | −1.26 0.45 −1.50 | 0.73 |
| O11 | 2.08 | −1.09 0.23 1.76 | 0.49 |
| O8 | 2.39 | −0.73 −2.28 −0.01 | 0.59 |
| O37 | 3.23 | 1.10 −2.39 1.88 | 0.16 |
| O29 | 3.30 | 2.37 −0.37 −2.26 | 0.17 |
| Pb102 | 3.41 | −1.17 −1.85 2.62 | 0.26 |
| K72 | 3.50 | 1.96 −2.73 −0.97 | 0.13 |
| Se87 | 3.50 | −1.87 −2.66 −1.30 | 0.15 |
| K61 | 3.50 | −3.46 0.45 0.27 | 0.23 |
| K64 | 3.76 | 1.13 1.06 3.43 | 0.10 |
| K67 | 3.80 | −0.11 −0.46 −3.77 | 0.17 |
| O31 | 3.82 | −0.03 3.68 −1.03 | 0.54 |
| K57 | 3.86 | −1.39 3.25 1.53 | 0.36 |
| K65 | 4.04 | 2.26 3.21 0.95 | 0.51 |
| K71 | 4.17 | 2.14 2.51 −2.56 | 0.31 |
| O7 | 4.94 | −2.30 −4.27 −0.95 | 0.34 |
| O12 | 5.05 | −3.31 1.33 −3.58 | 0.47 |
| Se95 | 5.50 | 0.34 5.35 −1.22 | 0.34 |
| O34 | 5.56 | 2.71 0.03 −4.86 | 0.31 |
| O10 | 6.73 | −4.85 −0.52 −4.64 | 0.33 |
| O13 | 6.78 | 3.38 5.53 1.97 | 0.40 |
| K66 | 8.26 | −5.77 1.84 −5.62 | 0.37 |

These pairs are much closer than any of their kind in the perfect crystal: Pb–Pb at 3.41 Å.

VASP's levels round the last filled one were these, in eV.

```
 k-point     1 :       0.2300   -0.2300    0.3330
  band No.  band energies     occupation
    351      -0.7033      2.00000
    352      -0.6273      2.00000
    353      -0.5899      2.00000
    354      -0.5347      2.00000
    355      -0.4690      2.00000
    356      -0.4371      2.00000
    357       2.1629      0.00000
    358       3.8934      0.00000
    359       4.0321      0.00000
    360       4.1910      0.00000
    361       4.2455      0.00000
    362       4.3022      0.00000
```

The mean potential at the atoms differs from the perfect cell's so that −0.078 eV is added to each, and the perfect cell's highest filled level, −0.549 eV, is taken away. The shares are from VASP's projections on the atoms.

| Band | Level (eV) | Filling | Atoms spanned | Largest shares |
|---|---|---|---|---|
| 356 | 0.03 | 1.00 | 10.3 | O6 18%, O11 14%, O17 14% |
| 357 | 2.63 | 0.00 | 5 | Pb100 29%, O6 26%, O4 20% |

E_defect − E_perfect = −1143.9674 − (−1104.6211) = −39.346 eV.

With the second sampling of k the same atoms gave this.

```
   1 F= -.11439671E+04 E0= -.11439671E+04  d E =-.743974E-22
```

There the difference is −1143.9671 − (−1104.6315) = −39.336 eV. The error bar is √(0.011² + 0.011²), which is rounded to 0.02 eV.

Against the pure elements, with E_F = 0, E_f = −39.346 − (−55.900) + (−14.159) = 2.40 ± 0.02 eV. It becomes 2.40 − (−1.86) + (−0.34) = 3.91 eV when F-rich and 2.40 − (−1.06) + (−0.25) = 3.21 eV when F-poor.

Another start ended at nearly the same energy, in 123 min of wall time on 16 CPU cores.

```
1 F= -.11439624E+04 E0= -.11439624E+04  d E =-.212899E-22  mag=     0.0000
```

##### Charge −1

VASP printed this energy after each step of the relaxation, in eV, and then these last iterations.

```
   1 F= -.11342482E+04 E0= -.11342482E+04  d E =-.196958E-34  mag=     1.0000
   1 F= -.11420862E+04 E0= -.11420862E+04  d E =-.114209E+04  mag=     1.0000
   2 F= -.11421185E+04 E0= -.11421185E+04  d E =-.114212E+04  mag=     1.0000
   3 F= -.11422937E+04 E0= -.11422937E+04  d E =-.114229E+04  mag=     1.0000
   4 F= -.11418266E+04 E0= -.11418266E+04  d E =-.114183E+04  mag=     1.0000
   5 F= -.11425554E+04 E0= -.11425554E+04  d E =-.114256E+04  mag=     1.0000
   6 F= -.11424546E+04 E0= -.11424546E+04  d E =-.114245E+04  mag=     1.0000
   7 F= -.11426087E+04 E0= -.11426087E+04  d E =-.114261E+04  mag=     1.0000
   8 F= -.11426199E+04 E0= -.11426199E+04  d E =-.114262E+04  mag=     1.0000
   9 F= -.11426416E+04 E0= -.11426416E+04  d E =-.114264E+04  mag=     1.0000
  10 F= -.11426410E+04 E0= -.11426410E+04  d E =-.114264E+04  mag=     1.0000
  11 F= -.11426492E+04 E0= -.11426492E+04  d E =-.114265E+04  mag=     1.0000
  12 F= -.11426548E+04 E0= -.11426548E+04  d E =-.114265E+04  mag=     1.0000
  13 F= -.11426652E+04 E0= -.11426652E+04  d E =-.114267E+04  mag=     1.0000
  14 F= -.11426548E+04 E0= -.11426548E+04  d E =-.114265E+04  mag=     1.0000
  15 F= -.11426758E+04 E0= -.11426758E+04  d E =-.114268E+04  mag=     1.0000
  16 F= -.11426711E+04 E0= -.11426711E+04  d E =-.114267E+04  mag=     1.0000
  17 F= -.11426901E+04 E0= -.11426901E+04  d E =-.114269E+04  mag=     1.0000
  18 F= -.11426775E+04 E0= -.11426775E+04  d E =-.114268E+04  mag=     1.0000
  19 F= -.11426965E+04 E0= -.11426965E+04  d E =-.114270E+04  mag=     1.0000
  20 F= -.11426830E+04 E0= -.11426830E+04  d E =-.114268E+04  mag=     1.0000
  21 F= -.11427051E+04 E0= -.11427051E+04  d E =-.114271E+04  mag=     1.0000
  22 F= -.11426896E+04 E0= -.11426896E+04  d E =-.114269E+04  mag=     1.0000
  23 F= -.11427110E+04 E0= -.11427110E+04  d E =-.114271E+04  mag=     1.0000
  24 F= -.11426905E+04 E0= -.11426905E+04  d E =-.114269E+04  mag=     1.0000
  25 F= -.11427165E+04 E0= -.11427165E+04  d E =-.114272E+04  mag=     1.0000
  26 F= -.11427134E+04 E0= -.11427134E+04  d E =-.114271E+04  mag=     1.0000
  27 F= -.11427205E+04 E0= -.11427205E+04  d E =-.114272E+04  mag=     1.0000
  28 F= -.11426989E+04 E0= -.11426989E+04  d E =-.114270E+04  mag=     1.0000
  29 F= -.11427227E+04 E0= -.11427227E+04  d E =-.114272E+04  mag=     1.0000
  30 F= -.11427208E+04 E0= -.11427208E+04  d E =-.114272E+04  mag=     1.0000
  31 F= -.11427075E+04 E0= -.11427075E+04  d E =-.114271E+04  mag=     1.0000
  32 F= -.11427230E+04 E0= -.11427230E+04  d E =-.114272E+04  mag=     1.0000
  33 F= -.11427188E+04 E0= -.11427188E+04  d E =-.114272E+04  mag=     1.0000
  34 F= -.11427256E+04 E0= -.11427256E+04  d E =-.114273E+04  mag=     1.0000
   1 F= -.11427260E+04 E0= -.11427260E+04  d E =-.407912E-32  mag=     1.0000

       N       E                     dE             d eps       ncg     rms          rms(c)
DAV:   1    -0.114272603105E+04   -0.11427E+04   -0.23492E-05   816   0.116E-02    0.302E-03
DAV:   2    -0.114272603175E+04   -0.70283E-06   -0.71451E-06   784   0.837E-03    0.317E-03
DAV:   3    -0.114272603208E+04   -0.33324E-06   -0.32010E-06   768   0.438E-03
   1 F= -.11427260E+04 E0= -.11427260E+04  d E =-.407912E-32  mag=     1.0000

  free  energy   TOTEN  =     -1142.72603208 eV
  energy  without entropy=    -1142.72603208  energy(sigma->0) =    -1142.72603208
```

It has 1 hole more than the nominal charges would give. It started from the perfect crystal's positions, with the bonds round one or two ions bent to hold the extra charge, slightly shaken. In 36 steps F fell by 8.48 eV, E0 ended at −1142.7260 eV, and the largest force ended at 0.116 eV/Å. The cell's moment is 1.00 μB. The relaxation and the second sampling of k took 127 min of wall time on 16 CPU cores.

Its atoms are O 1 to 48, F 49 to 56, K 57 to 80, Ca 81 to 84, Se 85 to 99 and Pb 100 to 104. These are the relaxed atoms nearest to the defect, and any others that moved far or hold much spin, with the moments that VASP found in their spheres.

| Atom | From the defect (Å) | Offset x, y, z (Å) | Moved (Å) | Moment (μB) |
|---|---|---|---|---|
| Pb100 (the defect's) | 0.00 | 0.00 0.00 0.00 | 0.16 | 0.17 |
| O6 | 2.08 | 1.10 1.68 0.52 | 0.38 | 0.30 |
| O4 | 2.09 | −1.51 0.54 −1.34 | 0.57 | 0.17 |
| O11 | 2.17 | −1.20 0.01 1.81 | 0.30 | 0.09 |
| O29 | 2.99 | 2.14 −0.45 −2.04 | 0.04 | 0.01 |
| O8 | 3.04 | −1.07 −2.84 0.18 | 0.18 | 0.03 |
| O37 | 3.37 | 0.94 −2.61 1.93 | 0.11 | 0.01 |
| K72 | 3.45 | 1.62 −2.92 −0.89 | 0.14 | 0.01 |
| Pb102 | 3.51 | −1.41 −2.04 2.48 | 0.05 | 0.00 |
| K57 | 3.59 | −1.25 3.07 1.37 | 0.19 | 0.00 |
| K67 | 3.63 | −0.42 −0.53 −3.57 | 0.08 | 0.00 |
| K61 | 3.66 | −3.63 0.32 0.33 | 0.12 | 0.00 |
| K73 | 3.66 | 3.63 0.41 0.21 | 0.12 | 0.00 |
| K64 | 3.70 | 0.83 0.99 3.47 | 0.12 | 0.00 |
| O31 | 4.44 | −0.79 4.18 −1.28 | 0.33 | 0.00 |
| K65 | 4.58 | 2.55 3.48 1.54 | 0.36 | 0.01 |
| O12 | 5.27 | −3.70 1.29 −3.53 | 0.59 | 0.00 |
| O25 | 6.78 | 0.01 −4.45 −5.11 | 0.40 | 0.00 |
| O10 | 6.89 | −5.12 −0.67 −4.56 | 0.33 | 0.00 |
| O14 | 6.90 | −4.73 −3.69 3.42 | 0.41 | 0.00 |
| O13 | 7.11 | −6.45 −2.34 1.89 | 0.32 | 0.00 |
| K66 | 8.40 | −6.09 1.69 −5.53 | 0.35 | 0.00 |

These pairs are much closer than any of their kind in the perfect crystal: Pb–Pb at 3.51 Å.

VASP's levels round the last filled one were these, in eV.

```
 spin component 1
 k-point     1 :       0.2300   -0.2300    0.3330
  band No.  band energies     occupation
    352      -0.5992      1.00000
    353      -0.4531      1.00000
    354      -0.4033      1.00000
    355      -0.3098      1.00000
    356      -0.1762      1.00000
    357       0.5485      1.00000
    358       3.8687      0.00000
    359       3.9764      0.00000
    360       4.1342      0.00000
    361       4.2632      0.00000
    362       4.3076      0.00000
    363       4.3448      0.00000
 spin component 2
 k-point     1 :       0.2300   -0.2300    0.3330
  band No.  band energies     occupation
    351      -0.5871      1.00000
    352      -0.4905      1.00000
    353      -0.2706      1.00000
    354      -0.2210      1.00000
    355      -0.1126      1.00000
    356      -0.0214      1.00000
    357       1.6222      0.00000
    358       3.8713      0.00000
    359       3.9792      0.00000
    360       4.1354      0.00000
    361       4.2644      0.00000
    362       4.3101      0.00000
```

The mean potential at the atoms differs from the perfect cell's so that −0.081 eV is added to each, and the perfect cell's highest filled level, −0.549 eV, is taken away. The shares are from VASP's projections on the atoms.

| Spin | Band | Level (eV) | Filling | Atoms spanned | Largest shares |
|---|---|---|---|---|---|
| up | 355 | 0.16 | 1.00 | 2.8 | O6 50%, O4 33% |
| up | 356 | 0.29 | 1.00 | 6.6 | O11 25%, O6 21%, Pb102 19% |
| up | 357 | 1.02 | 1.00 | 5.6 | Pb100 28%, O6 20%, O4 19% |
| up | 358 | 4.34 | 0.00 | 38.4 | Pb103 6%, Se99 5%, Se91 5% |
| down | 353 | 0.20 | 1.00 | 9.7 | O11 22%, O4 15%, Pb102 13% |
| down | 354 | 0.25 | 1.00 | 3.3 | O4 50%, O6 21%, O11 9% |
| down | 355 | 0.35 | 1.00 | 2.7 | O6 57%, O4 21%, O11 4% |
| down | 356 | 0.45 | 1.00 | 3.4 | O6 49%, O11 21%, Pb102 8% |
| down | 357 | 2.09 | 0.00 | 4.8 | O6 30%, Pb100 28%, O4 17% |

VASP's potentials at the atoms were these, in eV.

```
       1 -77.6876       2 -77.8834       3 -77.8566       4 -76.1433       5 -77.5039
       6 -76.1038       7 -77.6565       8 -77.7996       9 -77.4832      10 -77.7662
      11 -76.5325      12 -77.6336      13 -78.0826      14 -78.0487      15 -78.0318
      16 -77.9963      17 -77.6398      18 -78.1157      19 -77.8453      20 -77.6693
      21 -77.7406      22 -77.5766      23 -77.8504      24 -77.7464      25 -77.6718
      26 -77.7885      27 -77.8982      28 -77.8688      29 -77.6932      30 -77.7371
      31 -77.8115      32 -77.9931      33 -77.6976      34 -77.9571      35 -78.0253
      36 -77.8375      37 -78.0235      38 -77.9933      39 -78.0280      40 -77.9788
      41 -77.8338      42 -78.1352      43 -77.8902      44 -77.7457      45 -77.8152
      46 -77.6904      47 -77.8800      48 -77.8524      49 -82.0033      50 -81.9655
      51 -82.3179      52 -81.9908      53 -81.9373      54 -82.0919      55 -82.3488
      56 -82.3134      57 -15.4559      58 -15.0428      59 -15.3171      60 -15.2467
      61 -14.6536      62 -15.5702      63 -15.5277      64 -15.1867      65 -14.6195
      66 -14.8525      67 -14.9454      68 -15.4444      69 -15.4682      70 -15.1620
      71 -15.2697      72 -15.1954      73 -15.0137      74 -15.4684      75 -15.4429
      76 -15.3125      77 -14.8035      78 -14.8136      79 -15.2704      80 -15.3721
      81 -50.1401      82 -50.6649      83 -50.4618      84 -50.6089      85 -64.1899
      86 -64.0217      87 -64.0238      88 -64.4099      89 -64.0268      90 -64.1623
      91 -64.3896      92 -64.2184      93 -64.1441      94 -64.2354      95 -64.2250
      96 -64.3518      97 -64.2022      98 -64.2335      99 -64.3862     100-100.9975
     101-101.9838     102-101.5087     103-102.0131     104-102.0344
```

The point-charge model gives +0.127 eV for the images. Beyond 4.92 Å the 77 far atoms' potentials differ from the model's by −0.054 V, with a scatter of 0.070 V. So E_corr = 0.127 − (−1)(−0.054) = +0.073 eV.

E_defect − E_perfect = −1142.7260 − (−1104.6211) = −38.105 eV.

With the second sampling of k the same atoms gave this.

```
   1 F= -.11427291E+04 E0= -.11427291E+04  d E =-.255911E-17  mag=     1.0000
```

There the difference is −1142.7291 − (−1104.6315) = −38.098 eV. The error bar is √(0.007² + 0.070² + 0.006²), which is rounded to 0.07 eV.

Against the pure elements, with E_F = 0, E_f = −38.105 + (0.073) − (−55.900) + (−14.159) + (−1)(−1.049) = 4.76 ± 0.07 eV. It becomes 4.76 − (−1.86) + (−0.34) = 6.28 eV when F-rich and 4.76 − (−1.06) + (−0.25) = 5.57 eV when F-poor.

##### Charge −2

VASP printed this energy after each step of the relaxation, in eV, and then these last iterations.

```
   1 F= -.11298945E+04 E0= -.11298945E+04  d E =-.512963E-06
   1 F= -.11397149E+04 E0= -.11397149E+04  d E =-.113971E+04
   2 F= -.11400207E+04 E0= -.11400207E+04  d E =-.114002E+04
   3 F= -.11401654E+04 E0= -.11401654E+04  d E =-.114017E+04
   4 F= -.11404004E+04 E0= -.11404004E+04  d E =-.114040E+04
   5 F= -.11404698E+04 E0= -.11404698E+04  d E =-.114047E+04
   6 F= -.11407544E+04 E0= -.11407544E+04  d E =-.114075E+04
   7 F= -.11406241E+04 E0= -.11406241E+04  d E =-.114062E+04
   8 F= -.11410717E+04 E0= -.11410717E+04  d E =-.114107E+04
   9 F= -.11409559E+04 E0= -.11409559E+04  d E =-.114096E+04
  10 F= -.11412151E+04 E0= -.11412151E+04  d E =-.114122E+04
  11 F= -.11410560E+04 E0= -.11410560E+04  d E =-.114106E+04
  12 F= -.11412626E+04 E0= -.11412626E+04  d E =-.114126E+04
  13 F= -.11412352E+04 E0= -.11412352E+04  d E =-.114124E+04
  14 F= -.11412764E+04 E0= -.11412764E+04  d E =-.114128E+04
  15 F= -.11412868E+04 E0= -.11412868E+04  d E =-.114129E+04
  16 F= -.11412855E+04 E0= -.11412855E+04  d E =-.114129E+04
  17 F= -.11412970E+04 E0= -.11412970E+04  d E =-.114130E+04
  18 F= -.11412891E+04 E0= -.11412891E+04  d E =-.114129E+04
  19 F= -.11413070E+04 E0= -.11413070E+04  d E =-.114131E+04
  20 F= -.11412890E+04 E0= -.11412890E+04  d E =-.114129E+04
  21 F= -.11413141E+04 E0= -.11413141E+04  d E =-.114131E+04
  22 F= -.11412857E+04 E0= -.11412857E+04  d E =-.114129E+04
  23 F= -.11413203E+04 E0= -.11413203E+04  d E =-.114132E+04
  24 F= -.11413173E+04 E0= -.11413173E+04  d E =-.114132E+04
  25 F= -.11413242E+04 E0= -.11413242E+04  d E =-.114132E+04
  26 F= -.11413182E+04 E0= -.11413182E+04  d E =-.114132E+04
  27 F= -.11413272E+04 E0= -.11413272E+04  d E =-.114133E+04
  28 F= -.11413220E+04 E0= -.11413220E+04  d E =-.114132E+04
  29 F= -.11413301E+04 E0= -.11413301E+04  d E =-.114133E+04
  30 F= -.11413227E+04 E0= -.11413227E+04  d E =-.114132E+04
  31 F= -.11413337E+04 E0= -.11413337E+04  d E =-.114133E+04
  32 F= -.11413302E+04 E0= -.11413302E+04  d E =-.114133E+04
  33 F= -.11413378E+04 E0= -.11413378E+04  d E =-.114134E+04
  34 F= -.11413343E+04 E0= -.11413343E+04  d E =-.114133E+04
  35 F= -.11413412E+04 E0= -.11413412E+04  d E =-.114134E+04
  36 F= -.11413375E+04 E0= -.11413375E+04  d E =-.114134E+04
  37 F= -.11413467E+04 E0= -.11413467E+04  d E =-.114135E+04
  38 F= -.11413415E+04 E0= -.11413415E+04  d E =-.114134E+04
  39 F= -.11413545E+04 E0= -.11413545E+04  d E =-.114135E+04
  40 F= -.11413485E+04 E0= -.11413485E+04  d E =-.114135E+04
  41 F= -.11413602E+04 E0= -.11413602E+04  d E =-.114136E+04
  42 F= -.11413502E+04 E0= -.11413502E+04  d E =-.114135E+04
  43 F= -.11413629E+04 E0= -.11413629E+04  d E =-.114136E+04
  44 F= -.11413415E+04 E0= -.11413415E+04  d E =-.114134E+04
  45 F= -.11413697E+04 E0= -.11413697E+04  d E =-.114137E+04
  46 F= -.11413629E+04 E0= -.11413629E+04  d E =-.114136E+04
  47 F= -.11413738E+04 E0= -.11413738E+04  d E =-.114137E+04
  48 F= -.11413668E+04 E0= -.11413668E+04  d E =-.114137E+04
  49 F= -.11413770E+04 E0= -.11413770E+04  d E =-.114138E+04
  50 F= -.11413672E+04 E0= -.11413672E+04  d E =-.114137E+04
  51 F= -.11413805E+04 E0= -.11413805E+04  d E =-.114138E+04
  52 F= -.11413739E+04 E0= -.11413739E+04  d E =-.114137E+04
  53 F= -.11413831E+04 E0= -.11413831E+04  d E =-.114138E+04
  54 F= -.11413771E+04 E0= -.11413771E+04  d E =-.114138E+04
  55 F= -.11413854E+04 E0= -.11413854E+04  d E =-.114139E+04
  56 F= -.11413799E+04 E0= -.11413799E+04  d E =-.114138E+04
  57 F= -.11413876E+04 E0= -.11413876E+04  d E =-.114139E+04
  58 F= -.11413846E+04 E0= -.11413846E+04  d E =-.114138E+04
  59 F= -.11413900E+04 E0= -.11413900E+04  d E =-.114139E+04
   1 F= -.11413900E+04 E0= -.11413900E+04  d E =-.392445E-56

       N       E                     dE             d eps       ncg     rms          rms(c)
DAV:   1    -0.114139002635E+04   -0.11414E+04   -0.46492E-04   512   0.666E-02    0.322E-02
DAV:   2    -0.114138998986E+04    0.36490E-04   -0.15395E-04   408   0.377E-02    0.193E-02
DAV:   3    -0.114138999875E+04   -0.88945E-05   -0.28600E-04   464   0.364E-02    0.175E-02
DAV:   4    -0.114138999253E+04    0.62216E-05   -0.58457E-05   408   0.251E-02
   1 F= -.11413900E+04 E0= -.11413900E+04  d E =-.392445E-56

  free  energy   TOTEN  =     -1141.38999253 eV
  energy  without entropy=    -1141.38999253  energy(sigma->0) =    -1141.38999253
```

At this charge every ion could keep its nominal one. It started from the perfect crystal's positions, slightly shaken. In 61 steps F fell by 11.50 eV, E0 ended at −1141.3900 eV, and the largest force ended at 0.058 eV/Å. Its electrons are even in number, and this run had no unpaired spins. The relaxation and the second sampling of k took 111 min of wall time on 16 CPU cores.

Its atoms are O 1 to 48, F 49 to 56, K 57 to 80, Ca 81 to 84, Se 85 to 99 and Pb 100 to 104. These are the relaxed atoms nearest to the defect, and any others that moved far.

| Atom | From the defect (Å) | Offset x, y, z (Å) | Moved (Å) |
|---|---|---|---|
| Pb100 (the defect's) | 0.00 | 0.00 0.00 0.00 | 0.29 |
| O6 | 2.11 | 0.97 1.75 0.66 | 0.41 |
| O4 | 2.14 | −1.39 1.00 −1.28 | 0.25 |
| O11 | 2.27 | −1.42 0.01 1.77 | 0.41 |
| O29 | 2.96 | 2.14 −0.27 −2.02 | 0.24 |
| K72 | 3.31 | 1.45 −2.84 −0.92 | 0.18 |
| K73 | 3.47 | 3.41 0.56 0.29 | 0.22 |
| K57 | 3.48 | −1.34 3.02 1.10 | 0.43 |
| Pb102 | 3.50 | −1.57 −2.02 2.39 | 0.08 |
| O8 | 3.50 | −1.37 −3.21 0.19 | 0.40 |
| K71 | 3.52 | 1.29 2.69 −1.87 | 0.47 |
| K67 | 3.58 | −0.60 −0.33 −3.51 | 0.13 |
| K64 | 3.60 | 0.61 1.16 3.35 | 0.14 |
| O37 | 3.60 | 0.82 −2.85 2.05 | 0.40 |
| K65 | 4.61 | 2.43 3.63 1.50 | 0.47 |
| O31 | 4.73 | −0.99 4.42 −1.38 | 0.38 |
| O24 | 5.02 | −2.17 2.32 3.89 | 0.54 |
| O22 | 5.08 | −4.20 1.25 2.57 | 0.59 |
| O36 | 5.20 | 3.54 1.39 −3.54 | 0.46 |
| O12 | 5.34 | −3.78 1.37 −3.52 | 0.42 |
| O7 | 5.42 | −3.20 −4.13 −1.44 | 0.34 |
| O38 | 5.50 | 2.76 −2.82 3.83 | 0.54 |
| K78 | 5.96 | 1.12 1.86 −5.55 | 0.46 |
| F52 | 6.21 | −1.80 −4.99 3.23 | 0.38 |

These pairs are much closer than any of their kind in the perfect crystal: Pb–Pb at 3.50 Å.

VASP's levels round the last filled one were these, in eV.

```
 k-point     1 :       0.2300   -0.2300    0.3330
  band No.  band energies     occupation
    352      -0.1593      2.00000
    353       0.0209      2.00000
    354       0.2922      2.00000
    355       0.6570      2.00000
    356       0.7811      2.00000
    357       1.2313      2.00000
    358       3.7840      0.00000
    359       3.9396      0.00000
    360       4.0814      0.00000
    361       4.1706      0.00000
    362       4.2405      0.00000
    363       4.2749      0.00000
```

The mean potential at the atoms differs from the perfect cell's so that −0.084 eV is added to each, and the perfect cell's highest filled level, −0.549 eV, is taken away. The shares are from VASP's projections on the atoms.

| Band | Level (eV) | Filling | Atoms spanned | Largest shares |
|---|---|---|---|---|
| 352 | 0.31 | 1.00 | 4.4 | O11 39%, O4 22%, O6 15% |
| 353 | 0.49 | 1.00 | 5.2 | O4 36%, O11 21%, O6 11% |
| 354 | 0.76 | 1.00 | 2.4 | O4 63%, O11 14%, O6 4% |
| 355 | 1.12 | 1.00 | 1.9 | O6 72%, O11 7%, K71 4% |
| 356 | 1.25 | 1.00 | 2.2 | O6 63%, O4 23%, Pb100 3% |
| 357 | 1.70 | 1.00 | 4.7 | O6 35%, Pb100 22%, O4 17% |
| 358 | 4.25 | 0.00 | 34.4 | Pb101 7%, Pb102 6%, Se88 5% |

VASP's potentials at the atoms were these, in eV.

```
       1 -77.7065       2 -77.8899       3 -77.8469       4 -75.1953       5 -77.6627
       6 -74.7460       7 -77.7326       8 -77.7958       9 -77.5941      10 -77.9150
      11 -76.0570      12 -77.7491      13 -78.0455      14 -78.0066      15 -78.0684
      16 -78.1034      17 -77.6113      18 -78.2012      19 -77.9319      20 -77.7618
      21 -77.8177      22 -77.5472      23 -77.9558      24 -77.7576      25 -77.6768
      26 -77.8026      27 -77.9090      28 -77.9420      29 -77.6723      30 -77.7904
      31 -77.8439      32 -78.0591      33 -77.7222      34 -77.9855      35 -78.0550
      36 -77.8784      37 -77.9806      38 -77.9250      39 -78.0558      40 -78.0326
      41 -77.9111      42 -78.1815      43 -77.8452      44 -77.6795      45 -77.7649
      46 -77.7405      47 -77.9308      48 -77.9451      49 -82.0569      50 -81.8823
      51 -82.4691      52 -82.0205      53 -81.8341      54 -82.2134      55 -82.3547
      56 -82.3976      57 -15.0709      58 -15.2806      59 -15.3497      60 -15.2984
      61 -14.7079      62 -15.5671      63 -15.5593      64 -15.0093      65 -14.4916
      66 -15.0150      67 -15.1150      68 -15.4703      69 -15.5567      70 -15.1480
      71 -15.1903      72 -15.0315      73 -14.7882      74 -15.5132      75 -15.6375
      76 -15.2969      77 -14.6743      78 -14.8570      79 -15.4006      80 -15.2168
      81 -49.7734      82 -50.8489      83 -50.5548      84 -50.6985      85 -64.1997
      86 -64.2058      87 -64.1331      88 -64.3800      89 -64.0246      90 -64.2814
      91 -64.4797      92 -64.2963      93 -64.1650      94 -64.2409      95 -64.2709
      96 -64.3207      97 -64.2835      98 -64.1951      99 -64.4540     100-100.0425
     101-102.0620     102-101.4537     103-102.0818     104-102.1281
```

The point-charge model gives +0.508 eV for the images. Beyond 4.92 Å the 75 far atoms' potentials differ from the model's by −0.047 V, with a scatter of 0.099 V. So E_corr = 0.508 − (−2)(−0.047) = +0.414 eV.

E_defect − E_perfect = −1141.3900 − (−1104.6211) = −36.769 eV.

With the second sampling of k the same atoms gave this.

```
   1 F= -.11413890E+04 E0= -.11413890E+04  d E =-.387540E-37
```

There the difference is −1141.3890 − (−1104.6315) = −36.758 eV. The error bar is √(0.011² + 0.198² + 0.019²), which is rounded to 0.20 eV.

Against the pure elements, with E_F = 0, E_f = −36.769 + (0.414) − (−55.900) + (−14.159) + (−2)(−1.049) = 7.48 ± 0.20 eV. It becomes 7.48 − (−1.86) + (−0.34) = 9.00 eV when F-rich and 7.48 − (−1.06) + (−0.25) = 8.30 eV when F-poor.

##### Its transition levels

Its lowest states cross where E_F = (4.76 − (2.40))/1 = 2.36 eV, from 0 to −1 and E_F = (7.48 − (4.76))/1 = 2.73 eV, from −1 to −2.

#### The Se vacancy, on site Se8

##### Charge 0

VASP printed this energy after each step of the relaxation, in eV, and then these last iterations.

```
   1 F= -.10851979E+04 E0= -.10851979E+04  d E =-.249251E-58  mag=    -0.0000
   1 F= -.10851958E+04 E0= -.10851958E+04  d E =-.108520E+04  mag=    -0.0000
   2 F= -.10853200E+04 E0= -.10853200E+04  d E =-.108532E+04  mag=     0.0000
   3 F= -.10851781E+04 E0= -.10851781E+04  d E =-.108518E+04  mag=    -0.0000
   4 F= -.10854135E+04 E0= -.10854135E+04  d E =-.108541E+04  mag=    -0.0000
   5 F= -.10853517E+04 E0= -.10853517E+04  d E =-.108535E+04  mag=    -0.0000
   6 F= -.10854437E+04 E0= -.10854437E+04  d E =-.108544E+04  mag=    -0.0000
   7 F= -.10854088E+04 E0= -.10854088E+04  d E =-.108541E+04  mag=    -0.0000
   8 F= -.10854524E+04 E0= -.10854524E+04  d E =-.108545E+04  mag=     0.0000
   9 F= -.10854414E+04 E0= -.10854414E+04  d E =-.108544E+04  mag=    -0.0000
  10 F= -.10854587E+04 E0= -.10854587E+04  d E =-.108546E+04  mag=     0.0000
  11 F= -.10854443E+04 E0= -.10854443E+04  d E =-.108544E+04  mag=     0.0000
  12 F= -.10854593E+04 E0= -.10854593E+04  d E =-.108546E+04  mag=    -0.0000
  13 F= -.10854380E+04 E0= -.10854380E+04  d E =-.108544E+04  mag=     0.0000
  14 F= -.10854634E+04 E0= -.10854634E+04  d E =-.108546E+04  mag=    -0.0000
  15 F= -.10854572E+04 E0= -.10854572E+04  d E =-.108546E+04  mag=     0.0000
  16 F= -.10854639E+04 E0= -.10854639E+04  d E =-.108546E+04  mag=    -0.0000
  17 F= -.10854490E+04 E0= -.10854490E+04  d E =-.108545E+04  mag=     0.0000
   1 F= -.10854493E+04 E0= -.10854493E+04  d E =-.197557E-11  mag=     0.0000

       N       E                     dE             d eps       ncg     rms          rms(c)
DAV:   1    -0.108544932507E+04   -0.10854E+04   -0.14882E-05   800   0.679E-03    0.260E-03
DAV:   2    -0.108544932600E+04   -0.93081E-06   -0.33557E-06   752   0.550E-03    0.278E-03
DAV:   3    -0.108544932619E+04   -0.18783E-06   -0.17260E-06   752   0.327E-03
   1 F= -.10854493E+04 E0= -.10854493E+04  d E =-.197557E-11  mag=     0.0000

  free  energy   TOTEN  =     -1085.44932619 eV
  energy  without entropy=    -1085.44932619  energy(sigma->0) =    -1085.44932619
```

It has 4 holes more than the nominal charges would give. It started from PET-MAD's structure, slightly shaken. In 19 steps F fell by 0.25 eV, E0 ended at −1085.4493 eV, and the largest force ended at 0.302 eV/Å. The cell's moment is 0.00 μB. The relaxation and the second sampling of k took 85 min of wall time on 16 CPU cores.

Its atoms are O 1 to 48, F 49 to 56, K 57 to 80, Ca 81 to 84, Se 85 to 99 and Pb 100 to 103. These are the relaxed atoms nearest to the defect, and any others that moved far or hold much spin, with the moments that VASP found in their spheres.

| Atom | From the defect (Å) | Offset x, y, z (Å) | Moved (Å) | Moment (μB) |
|---|---|---|---|---|
| O23 | 0.33 | 0.08 0.27 −0.17 | 1.88 | 0.00 |
| O18 | 1.44 | 1.16 0.30 0.81 | 0.33 | 0.00 |
| O16 | 1.75 | −0.22 1.64 −0.58 | 0.39 | 0.00 |
| O41 | 3.10 | 2.27 −0.63 −2.01 | 0.07 | 0.00 |
| K80 | 3.39 | 1.40 −2.98 −0.81 | 0.13 | 0.00 |
| Pb102 | 3.44 | 3.43 0.01 0.18 | 0.33 | 0.00 |
| K64 | 3.54 | −0.17 −0.54 −3.50 | 0.15 | 0.00 |
| Pb100 | 3.64 | −3.64 −0.06 0.09 | 0.13 | 0.00 |
| K58 | 3.68 | −1.34 −2.42 2.42 | 0.05 | 0.00 |
| Ca84 | 3.69 | −1.82 2.40 −2.12 | 0.15 | 0.00 |
| K78 | 3.74 | 2.00 2.94 1.15 | 0.28 | 0.00 |
| K63 | 3.76 | 1.77 2.35 −2.34 | 0.10 | 0.00 |
| Se91 | 3.77 | −2.12 −2.86 −1.23 | 0.04 | 0.00 |
| K67 | 3.78 | 0.84 0.78 3.60 | 0.08 | 0.00 |

These pairs are much closer than any of their kind in the perfect crystal: O–O at 1.46 Å and O–O at 1.46 Å.

O23 has moved to within 0.33 Å of the emptied site, so the defect has ended as O on the Se site. Its own old place is the empty one.

VASP's levels round the last filled one were these, in eV. The second spin's were the same.

```
 spin component 1
 k-point     1 :       0.2300   -0.2300    0.3330
  band No.  band energies     occupation
    344      -0.8508      1.00000
    345      -0.8308      1.00000
    346      -0.7747      1.00000
    347      -0.7472      1.00000
    348      -0.6879      1.00000
    349       0.9394      1.00000
    350       3.6787      0.00000
    351       3.7808      0.00000
    352       3.9299      0.00000
    353       4.0627      0.00000
    354       4.1447      0.00000
    355       4.1841      0.00000
```

The mean potential at the atoms differs from the perfect cell's so that +0.138 eV is added to each, and the perfect cell's highest filled level, −0.549 eV, is taken away. The shares are from VASP's projections on the atoms.

| Band | Level (eV) | Filling | Atoms spanned | Largest shares |
|---|---|---|---|---|
| 349 | 1.63 | 1.00 | 3.2 | O23 43%, O16 30%, O18 16% |
| 350 | 4.37 | 0.00 | 22.8 | Pb100 16%, O42 5%, Se99 5% |

E_defect − E_perfect = −1085.4493 − (−1104.6211) = 19.172 eV.

With the second sampling of k the same atoms gave this.

```
   1 F= -.10854364E+04 E0= -.10854364E+04  d E =-.197060E-25  mag=     0.0000
```

There the difference is −1085.4364 − (−1104.6315) = 19.195 eV. The error bar is √(0.023² + 0.021²), which is rounded to 0.03 eV.

Against the pure elements, with E_F = 0, E_f = 19.172 + (−14.159) = 5.01 ± 0.03 eV. It becomes 5.01 + (−0.34) = 4.68 eV when F-rich and 5.01 + (−0.25) = 4.77 eV when F-poor.

##### Charge −1

VASP printed this energy after each step of the relaxation, in eV, and then these last iterations.

```
   1 F= -.10802071E+04 E0= -.10802071E+04  d E =-.141467E-29  mag=     3.0000
   1 F= -.10817708E+04 E0= -.10817708E+04  d E =-.108177E+04  mag=     3.0000
   2 F= -.10818227E+04 E0= -.10818227E+04  d E =-.108182E+04  mag=     3.0000
   3 F= -.10819097E+04 E0= -.10819097E+04  d E =-.108191E+04  mag=     3.0000
   4 F= -.10818832E+04 E0= -.10818832E+04  d E =-.108188E+04  mag=     3.0000
   5 F= -.10820682E+04 E0= -.10820682E+04  d E =-.108207E+04  mag=     3.0000
   6 F= -.10820736E+04 E0= -.10820736E+04  d E =-.108207E+04  mag=     3.0000
   7 F= -.10821310E+04 E0= -.10821310E+04  d E =-.108213E+04  mag=     3.0000
   8 F= -.10820999E+04 E0= -.10820999E+04  d E =-.108210E+04  mag=     3.0000
   9 F= -.10821780E+04 E0= -.10821780E+04  d E =-.108218E+04  mag=     3.0000
  10 F= -.10821588E+04 E0= -.10821588E+04  d E =-.108216E+04  mag=     3.0000
  11 F= -.10821946E+04 E0= -.10821946E+04  d E =-.108219E+04  mag=     3.0000
  12 F= -.10821551E+04 E0= -.10821551E+04  d E =-.108216E+04  mag=     3.0000
  13 F= -.10822114E+04 E0= -.10822114E+04  d E =-.108221E+04  mag=     3.0000
  14 F= -.10822158E+04 E0= -.10822158E+04  d E =-.108222E+04  mag=     3.0000
  15 F= -.10822208E+04 E0= -.10822208E+04  d E =-.108222E+04  mag=     3.0000
  16 F= -.10822302E+04 E0= -.10822302E+04  d E =-.108223E+04  mag=     3.0000
  17 F= -.10822391E+04 E0= -.10822391E+04  d E =-.108224E+04  mag=     3.0000
  18 F= -.10822517E+04 E0= -.10822517E+04  d E =-.108225E+04  mag=     3.0000
  19 F= -.10822717E+04 E0= -.10822717E+04  d E =-.108227E+04  mag=     3.0000
  20 F= -.10822492E+04 E0= -.10822492E+04  d E =-.108225E+04  mag=     3.0000
  21 F= -.10822950E+04 E0= -.10822950E+04  d E =-.108229E+04  mag=     3.0000
  22 F= -.10822896E+04 E0= -.10822896E+04  d E =-.108229E+04  mag=     3.0000
  23 F= -.10822297E+04 E0= -.10822297E+04  d E =-.108223E+04  mag=     3.0000
  24 F= -.10823338E+04 E0= -.10823338E+04  d E =-.108233E+04  mag=     3.0000
  25 F= -.10823276E+04 E0= -.10823276E+04  d E =-.108233E+04  mag=     3.0000
  26 F= -.10823467E+04 E0= -.10823467E+04  d E =-.108235E+04  mag=     3.0000
  27 F= -.10823406E+04 E0= -.10823406E+04  d E =-.108234E+04  mag=     3.0000
  28 F= -.10823579E+04 E0= -.10823579E+04  d E =-.108236E+04  mag=     3.0000
  29 F= -.10823509E+04 E0= -.10823509E+04  d E =-.108235E+04  mag=     3.0000
  30 F= -.10823708E+04 E0= -.10823708E+04  d E =-.108237E+04  mag=     3.0000
  31 F= -.10823654E+04 E0= -.10823654E+04  d E =-.108237E+04  mag=     3.0000
  32 F= -.10823867E+04 E0= -.10823867E+04  d E =-.108239E+04  mag=     3.0000
  33 F= -.10823784E+04 E0= -.10823784E+04  d E =-.108238E+04  mag=     3.0000
  34 F= -.10824109E+04 E0= -.10824109E+04  d E =-.108241E+04  mag=     3.0000
  35 F= -.10824512E+04 E0= -.10824512E+04  d E =-.108245E+04  mag=     3.0000
   1 F= -.10824527E+04 E0= -.10824527E+04  d E =-.696579E-12  mag=     3.0000
   1 F= -.10824527E+04 E0= -.10824527E+04  d E =-.815187E-22  mag=     3.0000
   1 F= -.10823670E+04 E0= -.10823670E+04  d E =-.108237E+04  mag=     3.0000
   2 F= -.10824932E+04 E0= -.10824932E+04  d E =-.108249E+04  mag=     3.0000
   3 F= -.10825511E+04 E0= -.10825511E+04  d E =-.108255E+04  mag=     3.0000
   4 F= -.10825493E+04 E0= -.10825493E+04  d E =-.108255E+04  mag=     3.0000
   5 F= -.10825820E+04 E0= -.10825820E+04  d E =-.108258E+04  mag=     3.0000
   6 F= -.10825770E+04 E0= -.10825770E+04  d E =-.108258E+04  mag=     3.0000
   7 F= -.10826026E+04 E0= -.10826026E+04  d E =-.108260E+04  mag=     3.0000
   8 F= -.10825999E+04 E0= -.10825999E+04  d E =-.108260E+04  mag=     3.0000
   9 F= -.10826102E+04 E0= -.10826102E+04  d E =-.108261E+04  mag=     3.0000
  10 F= -.10826066E+04 E0= -.10826066E+04  d E =-.108261E+04  mag=     3.0000
  11 F= -.10826217E+04 E0= -.10826217E+04  d E =-.108262E+04  mag=     3.0000
  12 F= -.10826134E+04 E0= -.10826134E+04  d E =-.108261E+04  mag=     3.0000
  13 F= -.10826315E+04 E0= -.10826315E+04  d E =-.108263E+04  mag=     3.0000
  14 F= -.10826142E+04 E0= -.10826142E+04  d E =-.108261E+04  mag=     3.0000
  15 F= -.10826394E+04 E0= -.10826394E+04  d E =-.108264E+04  mag=     3.0000
  16 F= -.10826296E+04 E0= -.10826296E+04  d E =-.108263E+04  mag=     3.0000
  17 F= -.10826437E+04 E0= -.10826437E+04  d E =-.108264E+04  mag=     3.0000
  18 F= -.10826236E+04 E0= -.10826236E+04  d E =-.108262E+04  mag=     3.0000
  19 F= -.10826474E+04 E0= -.10826474E+04  d E =-.108265E+04  mag=     3.0000
  20 F= -.10826492E+04 E0= -.10826492E+04  d E =-.108265E+04  mag=     3.0000
  21 F= -.10826504E+04 E0= -.10826504E+04  d E =-.108265E+04  mag=     3.0000
  22 F= -.10826496E+04 E0= -.10826496E+04  d E =-.108265E+04  mag=     3.0000
  23 F= -.10826527E+04 E0= -.10826527E+04  d E =-.108265E+04  mag=     3.0000
  24 F= -.10826554E+04 E0= -.10826554E+04  d E =-.108266E+04  mag=     3.0000
  25 F= -.10826396E+04 E0= -.10826396E+04  d E =-.108264E+04  mag=     3.0000
  26 F= -.10826583E+04 E0= -.10826583E+04  d E =-.108266E+04  mag=     3.0000
  27 F= -.10826518E+04 E0= -.10826518E+04  d E =-.108265E+04  mag=     3.0000
  28 F= -.10826606E+04 E0= -.10826606E+04  d E =-.108266E+04  mag=     3.0000
  29 F= -.10826541E+04 E0= -.10826541E+04  d E =-.108265E+04  mag=     3.0000
  30 F= -.10826635E+04 E0= -.10826635E+04  d E =-.108266E+04  mag=     3.0000
  31 F= -.10826483E+04 E0= -.10826483E+04  d E =-.108265E+04  mag=     3.0000
  32 F= -.10826596E+04 E0= -.10826596E+04  d E =-.108266E+04  mag=     3.0000
  33 F= -.10826394E+04 E0= -.10826394E+04  d E =-.108264E+04  mag=     3.0000
   1 F= -.10826600E+04 E0= -.10826600E+04  d E =-.483111E-15  mag=     3.0000

       N       E                     dE             d eps       ncg     rms          rms(c)
DAV:   1    -0.108266001665E+04   -0.10827E+04   -0.66302E-04   832   0.466E-02    0.143E-02
DAV:   2    -0.108266002644E+04   -0.97992E-05   -0.10998E-04   824   0.264E-02    0.141E-02
DAV:   3    -0.108266002993E+04   -0.34865E-05   -0.40548E-05   784   0.177E-02
   1 F= -.10826600E+04 E0= -.10826600E+04  d E =-.483111E-15  mag=     3.0000

  free  energy   TOTEN  =     -1082.66002993 eV
  energy  without entropy=    -1082.66002993  energy(sigma->0) =    -1082.66002993
```

It has 3 holes more than the nominal charges would give. It started from the perfect crystal's positions, with the bonds round one or two ions bent to hold the extra charge, slightly shaken. In 72 steps F fell by 2.45 eV, E0 ended at −1082.6600 eV, and the largest force ended at 0.197 eV/Å. The cell's moment is 3.00 μB. The last 35 of those steps, a run of their own, and the second sampling of k took 135 min of wall time on 16 CPU cores.

Its atoms are O 1 to 48, F 49 to 56, K 57 to 80, Ca 81 to 84, Se 85 to 99 and Pb 100 to 103. These are the relaxed atoms nearest to the defect, and any others that moved far or hold much spin, with the moments that VASP found in their spheres.

| Atom | From the defect (Å) | Offset x, y, z (Å) | Moved (Å) | Moment (μB) |
|---|---|---|---|---|
| O18 | 1.74 | 1.53 −0.14 0.82 | 0.56 | 0.75 |
| O16 | 2.12 | −0.20 1.97 −0.75 | 0.59 | 0.76 |
| O23 | 2.90 | −1.68 0.25 2.35 | 1.22 | 0.32 |
| O41 | 3.12 | 2.29 −0.49 −2.06 | 0.15 | 0.01 |
| K80 | 3.18 | 1.44 −2.76 −0.68 | 0.38 | 0.00 |
| K78 | 3.43 | 1.86 2.70 1.00 | 0.54 | −0.01 |
| Pb100 | 3.49 | −3.46 0.08 0.48 | 0.33 | 0.01 |
| O20 | 3.63 | −1.11 −3.45 0.09 | 0.25 | 0.00 |
| K67 | 3.63 | 0.80 0.69 3.47 | 0.07 | 0.00 |
| Pb102 | 3.71 | 3.71 −0.03 0.14 | 0.09 | −0.01 |
| K64 | 3.72 | −0.22 −0.60 −3.66 | 0.06 | 0.00 |
| Se91 | 3.74 | −2.10 −2.87 −1.14 | 0.09 | 0.00 |
| K58 | 3.75 | −1.29 −2.38 2.60 | 0.14 | 0.00 |
| Ca84 | 3.80 | −1.91 2.42 −2.22 | 0.02 | 0.00 |
| Se87 | 4.71 | −2.82 0.85 3.68 | 0.15 | 0.14 |
| O10 | 4.92 | −4.09 1.01 2.54 | 0.32 | 0.00 |
| O19 | 5.42 | −3.20 −4.15 −1.37 | 0.30 | 0.00 |
| O48 | 5.52 | 4.51 0.55 −3.14 | 0.33 | 0.00 |
| O42 | 5.90 | −5.83 0.74 0.59 | 0.38 | 0.00 |
| O38 | 6.12 | −3.59 3.24 −3.75 | 0.38 | 0.00 |
| K75 | 6.37 | −0.52 −6.03 −1.99 | 0.31 | 0.00 |
| K65 | 6.43 | 0.93 1.80 −6.10 | 0.32 | 0.00 |
| O5 | 6.46 | −3.91 0.79 5.09 | 0.10 | 0.28 |
| O14 | 6.54 | 4.04 3.84 −3.41 | 0.36 | 0.00 |
| O7 | 6.72 | −1.80 −2.94 5.76 | 0.37 | 0.00 |
| O40 | 7.00 | 6.83 1.10 −1.03 | 0.40 | 0.00 |

VASP's levels round the last filled one were these, in eV.

```
 spin component 1
 k-point     1 :       0.2300   -0.2300    0.3330
  band No.  band energies     occupation
    346      -0.9581      1.00000
    347      -0.9137      1.00000
    348      -0.8436      1.00000
    349      -0.7525      1.00000
    350      -0.6833      1.00000
    351       0.3863      1.00000
    352       3.7542      0.00000
    353       3.9574      0.00000
    354       3.9833      0.00000
    355       4.0537      0.00000
    356       4.0924      0.00000
    357       4.1317      0.00000
 spin component 2
 k-point     1 :       0.2300   -0.2300    0.3330
  band No.  band energies     occupation
    343      -0.8477      1.00000
    344      -0.8120      1.00000
    345      -0.7317      1.00000
    346      -0.6399      1.00000
    347      -0.5728      1.00000
    348      -0.5418      1.00000
    349       1.0480      0.00000
    350       1.7596      0.00000
    351       1.9739      0.00000
    352       3.7624      0.00000
    353       3.9892      0.00000
    354       4.0072      0.00000
```

The mean potential at the atoms differs from the perfect cell's so that +0.121 eV is added to each, and the perfect cell's highest filled level, −0.549 eV, is taken away. The shares are from VASP's projections on the atoms.

| Spin | Band | Level (eV) | Filling | Atoms spanned | Largest shares |
|---|---|---|---|---|---|
| up | 351 | 1.06 | 1.00 | 4.4 | O23 30%, O5 28%, Se87 24% |
| up | 352 | 4.42 | 0.00 | 23.8 | Pb103 9%, Se89 8%, Se96 8% |
| down | 348 | 0.13 | 1.00 | 2.2 | O16 66%, O18 5%, K63 3% |
| down | 349 | 1.72 | 0.00 | 2.1 | O18 67%, O16 16%, Se93 3% |
| down | 350 | 2.43 | 0.00 | 2.4 | O16 61%, O18 18%, O5 3% |
| down | 351 | 2.64 | 0.00 | 4.8 | O23 30%, O5 26%, Se87 20% |

VASP's potentials at the atoms were these, in eV.

```
       1 -77.8912       2 -78.0690       3 -78.0324       4 -78.0039       5 -77.3157
       6 -77.8789       7 -78.0203       8 -78.1013       9 -77.8334      10 -78.0121
      11 -78.1855      12 -77.8432      13 -78.2725      14 -78.1744      15 -78.2635
      16 -76.7795      17 -77.7991      18 -77.4906      19 -77.9673      20 -77.8259
      21 -77.9260      22 -77.7561      23 -77.2680      24 -77.9378      25 -77.9597
      26 -78.0783      27 -78.0282      28 -78.0778      29 -77.8172      30 -77.8895
      31 -78.0270      32 -78.1074      33 -77.8452      34 -78.0943      35 -78.2164
      36 -78.0136      37 -78.2717      38 -78.1162      39 -78.1725      40 -78.0618
      41 -77.9257      42 -78.0912      43 -78.0106      44 -77.8437      45 -77.9941
      46 -77.8127      47 -77.8833      48 -77.9812      49 -82.2084      50 -82.2327
      51 -82.2782      52 -82.5515      53 -82.2852      54 -82.2065      55 -82.4259
      56 -82.3971      57 -15.6774      58 -15.2256      59 -15.5677      60 -15.3035
      61 -15.1873      62 -15.7132      63 -15.4383      64 -15.6812      65 -14.9966
      66 -14.8769      67 -15.2851      68 -15.4225      69 -15.7348      70 -15.1225
      71 -15.6436      72 -15.3994      73 -15.3608      74 -15.4849      75 -15.6482
      76 -15.4527      77 -15.0719      78 -15.0262      79 -15.1969      80 -15.4958
      81 -50.7120      82 -50.7958      83 -50.6692      84 -50.6582      85 -64.3631
      86 -64.4193      87 -64.4493      88 -64.3835      89 -64.5461      90 -64.2539
      91 -64.2951      92 -64.3920      93 -64.4444      94 -64.3672      95 -64.4008
      96 -64.5436      97 -64.3208      98 -64.3521      99 -64.4103     100-102.1633
     101-102.2180     102-102.0181     103-102.1814
```

The point-charge model gives +0.127 eV for the images. Beyond 4.92 Å the 73 far atoms' potentials differ from the model's by +0.112 V, with a scatter of 0.087 V. So E_corr = 0.127 − (−1)(0.112) = +0.239 eV.

E_defect − E_perfect = −1082.6600 − (−1104.6211) = 21.961 eV.

With the second sampling of k the same atoms gave this.

```
   1 F= -.10826547E+04 E0= -.10826547E+04  d E =-.489030E-16  mag=     3.0000
```

There the difference is −1082.6546 − (−1104.6315) = 21.977 eV. The error bar is √(0.016² + 0.087² + 0.009²), which is rounded to 0.09 eV.

Against the pure elements, with E_F = 0, E_f = 21.961 + (0.239) + (−14.159) + (−1)(−1.049) = 9.09 ± 0.09 eV. It becomes 9.09 + (−0.34) = 8.75 eV when F-rich and 9.09 + (−0.25) = 8.84 eV when F-poor.

##### Charge −2

VASP printed this energy after each step of the relaxation, in eV, and then these last iterations.

```
   1 F= -.10783973E+04 E0= -.10783973E+04  d E =-.115618E-14  mag=     2.0000
   1 F= -.10807702E+04 E0= -.10807702E+04  d E =-.108077E+04  mag=     2.0000
   2 F= -.10809030E+04 E0= -.10809030E+04  d E =-.108090E+04  mag=     2.0000
   3 F= -.10811593E+04 E0= -.10811593E+04  d E =-.108116E+04  mag=     2.0000
   4 F= -.10807516E+04 E0= -.10807516E+04  d E =-.108075E+04  mag=     2.0000
   5 F= -.10813810E+04 E0= -.10813810E+04  d E =-.108138E+04  mag=     2.0000
   6 F= -.10813926E+04 E0= -.10813926E+04  d E =-.108139E+04  mag=     2.0000
   7 F= -.10815550E+04 E0= -.10815550E+04  d E =-.108156E+04  mag=     2.0000
   8 F= -.10816104E+04 E0= -.10816104E+04  d E =-.108161E+04  mag=     2.0000
   9 F= -.10816766E+04 E0= -.10816766E+04  d E =-.108168E+04  mag=     2.0000
  10 F= -.10816062E+04 E0= -.10816062E+04  d E =-.108161E+04  mag=     2.0000
  11 F= -.10817828E+04 E0= -.10817828E+04  d E =-.108178E+04  mag=     2.0000
  12 F= -.10817404E+04 E0= -.10817404E+04  d E =-.108174E+04  mag=     2.0000
  13 F= -.10818132E+04 E0= -.10818132E+04  d E =-.108181E+04  mag=     2.0000
  14 F= -.10818393E+04 E0= -.10818393E+04  d E =-.108184E+04  mag=     2.0000
  15 F= -.10818440E+04 E0= -.10818440E+04  d E =-.108184E+04  mag=     2.0000
  16 F= -.10818516E+04 E0= -.10818516E+04  d E =-.108185E+04  mag=     2.0000
  17 F= -.10818649E+04 E0= -.10818649E+04  d E =-.108186E+04  mag=     2.0000
  18 F= -.10818758E+04 E0= -.10818758E+04  d E =-.108188E+04  mag=     2.0000
  19 F= -.10818767E+04 E0= -.10818767E+04  d E =-.108188E+04  mag=     2.0000
  20 F= -.10819005E+04 E0= -.10819005E+04  d E =-.108190E+04  mag=     2.0000
  21 F= -.10819120E+04 E0= -.10819120E+04  d E =-.108191E+04  mag=     2.0000
  22 F= -.10819349E+04 E0= -.10819349E+04  d E =-.108193E+04  mag=     2.0000
  23 F= -.10819402E+04 E0= -.10819402E+04  d E =-.108194E+04  mag=     2.0000
  24 F= -.10819679E+04 E0= -.10819679E+04  d E =-.108197E+04  mag=     2.0000
  25 F= -.10819788E+04 E0= -.10819788E+04  d E =-.108198E+04  mag=     2.0000
  26 F= -.10820014E+04 E0= -.10820014E+04  d E =-.108200E+04  mag=     2.0000
  27 F= -.10820035E+04 E0= -.10820035E+04  d E =-.108200E+04  mag=     2.0000
  28 F= -.10820357E+04 E0= -.10820357E+04  d E =-.108204E+04  mag=     2.0000
  29 F= -.10820320E+04 E0= -.10820320E+04  d E =-.108203E+04  mag=     2.0000
  30 F= -.10820621E+04 E0= -.10820621E+04  d E =-.108206E+04  mag=     2.0000
  31 F= -.10820482E+04 E0= -.10820482E+04  d E =-.108205E+04  mag=     2.0000
  32 F= -.10820788E+04 E0= -.10820788E+04  d E =-.108208E+04  mag=     2.0000
  33 F= -.10820660E+04 E0= -.10820660E+04  d E =-.108207E+04  mag=     2.0000
  34 F= -.10820900E+04 E0= -.10820900E+04  d E =-.108209E+04  mag=     2.0000
  35 F= -.10820255E+04 E0= -.10820255E+04  d E =-.108203E+04  mag=     2.0000
  36 F= -.10821030E+04 E0= -.10821030E+04  d E =-.108210E+04  mag=     2.0000
  37 F= -.10821122E+04 E0= -.10821122E+04  d E =-.108211E+04  mag=     2.0000
  38 F= -.10821171E+04 E0= -.10821171E+04  d E =-.108212E+04  mag=     2.0000
  39 F= -.10821363E+04 E0= -.10821363E+04  d E =-.108214E+04  mag=     2.0000
  40 F= -.10821771E+04 E0= -.10821771E+04  d E =-.108218E+04  mag=     2.0000
  41 F= -.10819972E+04 E0= -.10819972E+04  d E =-.108200E+04  mag=     2.0000
  42 F= -.10821775E+04 E0= -.10821775E+04  d E =-.108218E+04  mag=     2.0000
  43 F= -.10822027E+04 E0= -.10822027E+04  d E =-.108220E+04  mag=     2.0000
  44 F= -.10821988E+04 E0= -.10821988E+04  d E =-.108220E+04  mag=     2.0000
  45 F= -.10822085E+04 E0= -.10822085E+04  d E =-.108221E+04  mag=     2.0000
  46 F= -.10822087E+04 E0= -.10822087E+04  d E =-.108221E+04  mag=     2.0000
  47 F= -.10822282E+04 E0= -.10822282E+04  d E =-.108223E+04  mag=     2.0000
  48 F= -.10822205E+04 E0= -.10822205E+04  d E =-.108222E+04  mag=     2.0000
  49 F= -.10822348E+04 E0= -.10822348E+04  d E =-.108223E+04  mag=     2.0000
  50 F= -.10822169E+04 E0= -.10822169E+04  d E =-.108222E+04  mag=     2.0000
  51 F= -.10822386E+04 E0= -.10822386E+04  d E =-.108224E+04  mag=     2.0000
  52 F= -.10822180E+04 E0= -.10822180E+04  d E =-.108222E+04  mag=     2.0000
  53 F= -.10822412E+04 E0= -.10822412E+04  d E =-.108224E+04  mag=     2.0000
  54 F= -.10822326E+04 E0= -.10822326E+04  d E =-.108223E+04  mag=     2.0000
  55 F= -.10822427E+04 E0= -.10822427E+04  d E =-.108224E+04  mag=     2.0000
   1 F= -.10822434E+04 E0= -.10822434E+04  d E =-.934825E-24  mag=     2.0000
   1 F= -.10822434E+04 E0= -.10822434E+04  d E =-.794055E-21  mag=     2.0000
   1 F= -.10822082E+04 E0= -.10822082E+04  d E =-.108221E+04  mag=     2.0000
   2 F= -.10822451E+04 E0= -.10822451E+04  d E =-.108225E+04  mag=     2.0000
   3 F= -.10822429E+04 E0= -.10822429E+04  d E =-.108224E+04  mag=     2.0000
   4 F= -.10822430E+04 E0= -.10822430E+04  d E =-.108224E+04  mag=     2.0000
   5 F= -.10822377E+04 E0= -.10822377E+04  d E =-.108224E+04  mag=     2.0000
   6 F= -.10822430E+04 E0= -.10822430E+04  d E =-.108224E+04  mag=     2.0000
   7 F= -.10822110E+04 E0= -.10822110E+04  d E =-.108221E+04  mag=     2.0000
   8 F= -.10822465E+04 E0= -.10822465E+04  d E =-.108225E+04  mag=     2.0000
   9 F= -.10822443E+04 E0= -.10822443E+04  d E =-.108224E+04  mag=     2.0000
  10 F= -.10822436E+04 E0= -.10822436E+04  d E =-.108224E+04  mag=     2.0000
  11 F= -.10822450E+04 E0= -.10822450E+04  d E =-.108225E+04  mag=     2.0000
  12 F= -.10822386E+04 E0= -.10822386E+04  d E =-.108224E+04  mag=     2.0000
   1 F= -.10822394E+04 E0= -.10822394E+04  d E =-.165584E-23  mag=     2.0000

       N       E                     dE             d eps       ncg     rms          rms(c)
DAV:   1    -0.108223941252E+04   -0.10822E+04   -0.18736E-05   800   0.906E-03    0.416E-03
DAV:   2    -0.108223941243E+04    0.92841E-07   -0.37236E-06   752   0.545E-03    0.413E-03
DAV:   3    -0.108223941269E+04   -0.26480E-06   -0.17238E-06   752   0.344E-03
   1 F= -.10822394E+04 E0= -.10822394E+04  d E =-.165584E-23  mag=     2.0000

  free  energy   TOTEN  =     -1082.23941269 eV
  energy  without entropy=    -1082.23941269  energy(sigma->0) =    -1082.23941269
```

It has 2 holes more than the nominal charges would give. It started from the perfect crystal's positions, with the bonds round one or two ions bent to hold the extra charge, slightly shaken. In 71 steps F fell by 3.84 eV, E0 ended at −1082.2394 eV, and the largest force ended at 0.170 eV/Å. The cell's moment is 2.00 μB. The last 14 of those steps, a run of their own, and the second sampling of k took 48 min of wall time on 16 CPU cores.

Its atoms are O 1 to 48, F 49 to 56, K 57 to 80, Ca 81 to 84, Se 85 to 99 and Pb 100 to 103. These are the relaxed atoms nearest to the defect, and any others that moved far or hold much spin, with the moments that VASP found in their spheres.

| Atom | From the defect (Å) | Offset x, y, z (Å) | Moved (Å) | Moment (μB) |
|---|---|---|---|---|
| O16 | 1.63 | −0.99 1.02 −0.81 | 0.76 | 0.13 |
| O18 | 1.88 | 1.49 0.82 0.79 | 0.40 | 0.69 |
| O23 | 2.70 | −1.59 0.15 2.18 | 1.03 | 0.34 |
| Pb100 | 2.78 | −2.76 0.22 0.15 | 0.85 | 0.00 |
| O41 | 3.00 | 2.25 −0.61 −1.88 | 0.10 | 0.01 |
| K63 | 3.16 | 1.44 2.29 −1.63 | 0.77 | 0.00 |
| K64 | 3.38 | −0.27 −0.40 −3.35 | 0.34 | 0.00 |
| K80 | 3.52 | 1.43 −3.10 −0.88 | 0.06 | 0.00 |
| Pb102 | 3.56 | 3.56 0.04 0.26 | 0.22 | 0.00 |
| K74 | 3.59 | −1.24 3.11 1.29 | 0.19 | 0.00 |
| K58 | 3.64 | −1.23 −2.52 2.32 | 0.19 | 0.00 |
| K67 | 3.66 | 0.77 0.72 3.50 | 0.06 | 0.00 |
| Se91 | 3.84 | −2.19 −2.84 −1.36 | 0.17 | 0.00 |
| Ca84 | 3.84 | −1.96 2.44 −2.23 | 0.06 | 0.00 |
| K78 | 4.36 | 2.56 3.16 1.56 | 0.47 | 0.00 |
| O24 | 4.48 | −3.02 0.68 −3.23 | 0.52 | 0.00 |
| Se87 | 4.57 | −2.79 0.76 3.54 | 0.21 | 0.14 |
| O43 | 4.61 | −0.90 4.29 −1.40 | 0.31 | 0.00 |
| O15 | 4.62 | −3.74 −2.43 1.21 | 0.33 | 0.00 |
| O10 | 4.76 | −3.79 1.55 2.43 | 0.64 | 0.01 |
| O12 | 4.91 | −1.78 1.99 4.12 | 0.47 | 0.03 |
| Se86 | 5.73 | −4.68 −2.08 2.58 | 0.31 | 0.00 |
| O17 | 5.75 | −5.24 −0.51 −2.30 | 0.35 | 0.00 |
| K66 | 5.81 | −0.34 −5.71 0.97 | 0.51 | 0.00 |
| O38 | 5.87 | 1.77 −4.48 −3.36 | 0.48 | 0.00 |
| O5 | 6.32 | −3.94 0.68 4.90 | 0.17 | 0.27 |

VASP's levels round the last filled one were these, in eV.

```
 spin component 1
 k-point     1 :       0.2300   -0.2300    0.3330
  band No.  band energies     occupation
    346      -0.6777      1.00000
    347      -0.6050      1.00000
    348      -0.4499      1.00000
    349      -0.3773      1.00000
    350      -0.0027      1.00000
    351       0.3310      1.00000
    352       3.6942      0.00000
    353       3.9086      0.00000
    354       3.9451      0.00000
    355       3.9901      0.00000
    356       4.1432      0.00000
    357       4.1690      0.00000
 spin component 2
 k-point     1 :       0.2300   -0.2300    0.3330
  band No.  band energies     occupation
    344      -0.7081      1.00000
    345      -0.6577      1.00000
    346      -0.4136      1.00000
    347      -0.2942      1.00000
    348      -0.1881      1.00000
    349       0.1349      1.00000
    350       1.3288      0.00000
    351       1.8692      0.00000
    352       3.6974      0.00000
    353       3.9178      0.00000
    354       3.9626      0.00000
    355       4.0034      0.00000
```

The mean potential at the atoms differs from the perfect cell's so that +0.113 eV is added to each, and the perfect cell's highest filled level, −0.549 eV, is taken away. The shares are from VASP's projections on the atoms.

| Spin | Band | Level (eV) | Filling | Atoms spanned | Largest shares |
|---|---|---|---|---|---|
| up | 348 | 0.21 | 1.00 | 2.2 | O16 67%, O18 5%, Ca84 5% |
| up | 349 | 0.29 | 1.00 | 2 | O16 71%, Pb100 4%, O24 3% |
| up | 350 | 0.66 | 1.00 | 3.8 | O16 46%, Pb100 21%, O23 6% |
| up | 351 | 0.99 | 1.00 | 5 | O23 28%, O5 25%, Se87 22% |
| up | 352 | 4.36 | 0.00 | 21.6 | Pb101 11%, Se89 9%, Pb103 7% |
| down | 346 | 0.25 | 1.00 | 6.2 | O18 31%, Pb102 19%, O47 14% |
| down | 347 | 0.37 | 1.00 | 1.6 | O16 78%, Ca84 3% |
| down | 348 | 0.47 | 1.00 | 2.3 | O16 64%, Pb100 9%, O18 4% |
| down | 349 | 0.80 | 1.00 | 3.7 | O16 47%, Pb100 18%, O18 8% |
| down | 350 | 1.99 | 0.00 | 2 | O18 70%, O16 11%, Pb102 4% |
| down | 351 | 2.53 | 0.00 | 4.3 | O23 33%, O5 27%, Se87 22% |

VASP's potentials at the atoms were these, in eV.

```
       1 -77.5689       2 -77.7539       3 -78.1018       4 -78.1052       5 -77.3401
       6 -77.9238       7 -78.0570       8 -78.1623       9 -77.8886      10 -77.6300
      11 -78.2838      12 -77.8328      13 -78.3688      14 -78.1889      15 -77.5455
      16 -75.8644      17 -77.5162      18 -77.2079      19 -78.1154      20 -77.9401
      21 -78.0712      22 -77.5873      23 -77.3413      24 -77.7829      25 -77.8373
      26 -78.0708      27 -78.0896      28 -78.1163      29 -77.8967      30 -77.9832
      31 -78.1430      32 -78.2145      33 -77.9206      34 -78.1515      35 -78.2556
      36 -78.1038      37 -78.3578      38 -78.1914      39 -78.2138      40 -77.8768
      41 -78.1422      42 -77.5329      43 -77.9692      44 -77.8540      45 -77.9401
      46 -77.9791      47 -77.6678      48 -78.1529      49 -82.3785      50 -82.2450
      51 -82.3385      52 -82.5418      53 -82.2726      54 -82.3087      55 -82.3305
      56 -82.6355      57 -15.7864      58 -15.0597      59 -15.5841      60 -15.4386
      61 -15.3158      62 -15.6085      63 -15.6042      64 -15.5155      65 -15.1754
      66 -14.9206      67 -15.1690      68 -15.4406      69 -15.8652      70 -15.5409
      71 -15.7243      72 -15.4910      73 -15.2937      74 -15.6650      75 -15.6314
      76 -15.6025      77 -15.1004      78 -15.0325      79 -15.3943      80 -15.4812
      81 -50.7088      82 -51.0259      83 -50.8046      84 -50.3168      85 -64.4525
      86 -64.0392      87 -64.3910      88 -64.4640      89 -64.6132      90 -64.0895
      91 -64.4478      92 -64.4717      93 -64.3852      94 -64.4691      95 -64.4922
      96 -64.5967      97 -64.5114      98 -64.3232      99 -64.1163     100-101.5397
     101-102.2640     102-101.9202     103-102.3749
```

The point-charge model gives +0.508 eV for the images. Beyond 4.92 Å the 71 far atoms' potentials differ from the model's by +0.095 V, with a scatter of 0.181 V. So E_corr = 0.508 − (−2)(0.095) = +0.697 eV.

E_defect − E_perfect = −1082.2394 − (−1104.6211) = 22.382 eV.

With the second sampling of k the same atoms gave this.

```
   1 F= -.10822250E+04 E0= -.10822250E+04  d E =-.301506E-11  mag=     2.0000
```

There the difference is −1082.2250 − (−1104.6315) = 22.406 eV. The error bar is √(0.025² + 0.362² + 0.013²), which is rounded to 0.36 eV.

Against the pure elements, with E_F = 0, E_f = 22.382 + (0.697) + (−14.159) + (−2)(−1.049) = 11.02 ± 0.36 eV. It becomes 11.02 + (−0.34) = 10.68 eV when F-rich and 11.02 + (−0.25) = 10.77 eV when F-poor.

##### Charge −3

VASP printed this energy after each step of the relaxation, in eV, and then these last iterations.

```
   1 F= -.10753681E+04 E0= -.10753639E+04  d E =-.832004E-02  mag=     1.0000
   1 F= -.10784643E+04 E0= -.10784643E+04  d E =-.107846E+04  mag=     1.0000
   2 F= -.10795683E+04 E0= -.10795683E+04  d E =-.107957E+04  mag=     1.0000
   3 F= -.10800443E+04 E0= -.10800443E+04  d E =-.108004E+04  mag=     1.0000
   4 F= -.10801489E+04 E0= -.10801489E+04  d E =-.108015E+04  mag=     1.0000
   5 F= -.10800411E+04 E0= -.10800411E+04  d E =-.108004E+04  mag=     1.0000
   6 F= -.10804352E+04 E0= -.10804352E+04  d E =-.108044E+04  mag=     1.0000
   7 F= -.10803706E+04 E0= -.10803706E+04  d E =-.108037E+04  mag=     1.0000
   8 F= -.10805620E+04 E0= -.10805620E+04  d E =-.108056E+04  mag=     1.0000
   9 F= -.10806069E+04 E0= -.10806069E+04  d E =-.108061E+04  mag=     1.0000
  10 F= -.10806540E+04 E0= -.10806540E+04  d E =-.108065E+04  mag=     1.0000
  11 F= -.10806931E+04 E0= -.10806931E+04  d E =-.108069E+04  mag=     1.0000
  12 F= -.10807337E+04 E0= -.10807337E+04  d E =-.108073E+04  mag=     1.0000
  13 F= -.10807719E+04 E0= -.10807719E+04  d E =-.108077E+04  mag=     1.0000
  14 F= -.10808000E+04 E0= -.10808000E+04  d E =-.108080E+04  mag=     1.0000
  15 F= -.10808177E+04 E0= -.10808177E+04  d E =-.108082E+04  mag=     1.0000
  16 F= -.10808353E+04 E0= -.10808353E+04  d E =-.108084E+04  mag=     1.0000
  17 F= -.10808379E+04 E0= -.10808379E+04  d E =-.108084E+04  mag=     1.0000
  18 F= -.10808631E+04 E0= -.10808631E+04  d E =-.108086E+04  mag=     1.0000
  19 F= -.10808631E+04 E0= -.10808631E+04  d E =-.108086E+04  mag=     1.0000
  20 F= -.10808886E+04 E0= -.10808886E+04  d E =-.108089E+04  mag=     1.0000
  21 F= -.10808751E+04 E0= -.10808751E+04  d E =-.108088E+04  mag=     1.0000
  22 F= -.10809088E+04 E0= -.10809088E+04  d E =-.108091E+04  mag=     1.0000
  23 F= -.10808927E+04 E0= -.10808927E+04  d E =-.108089E+04  mag=     1.0000
  24 F= -.10809254E+04 E0= -.10809254E+04  d E =-.108093E+04  mag=     1.0000
  25 F= -.10808695E+04 E0= -.10808695E+04  d E =-.108087E+04  mag=     1.0000
  26 F= -.10809390E+04 E0= -.10809390E+04  d E =-.108094E+04  mag=     1.0000
  27 F= -.10809447E+04 E0= -.10809447E+04  d E =-.108094E+04  mag=     1.0000
  28 F= -.10809486E+04 E0= -.10809486E+04  d E =-.108095E+04  mag=     1.0000
  29 F= -.10809543E+04 E0= -.10809543E+04  d E =-.108095E+04  mag=     1.0000
  30 F= -.10809644E+04 E0= -.10809644E+04  d E =-.108096E+04  mag=     1.0000
  31 F= -.10809624E+04 E0= -.10809624E+04  d E =-.108096E+04  mag=     1.0000
  32 F= -.10809753E+04 E0= -.10809753E+04  d E =-.108098E+04  mag=     1.0000
  33 F= -.10809741E+04 E0= -.10809741E+04  d E =-.108097E+04  mag=     1.0000
  34 F= -.10809905E+04 E0= -.10809905E+04  d E =-.108099E+04  mag=     1.0000
  35 F= -.10809812E+04 E0= -.10809812E+04  d E =-.108098E+04  mag=     1.0000
  36 F= -.10810029E+04 E0= -.10810029E+04  d E =-.108100E+04  mag=     1.0000
  37 F= -.10809907E+04 E0= -.10809907E+04  d E =-.108099E+04  mag=     1.0000
  38 F= -.10810169E+04 E0= -.10810169E+04  d E =-.108102E+04  mag=     1.0000
  39 F= -.10809944E+04 E0= -.10809944E+04  d E =-.108099E+04  mag=     1.0000
  40 F= -.10810257E+04 E0= -.10810257E+04  d E =-.108103E+04  mag=     1.0000
  41 F= -.10810330E+04 E0= -.10810330E+04  d E =-.108103E+04  mag=     1.0000
  42 F= -.10810341E+04 E0= -.10810341E+04  d E =-.108103E+04  mag=     1.0000
  43 F= -.10810423E+04 E0= -.10810423E+04  d E =-.108104E+04  mag=     1.0000
  44 F= -.10808642E+04 E0= -.10808642E+04  d E =-.108086E+04  mag=     1.0000
  45 F= -.10810409E+04 E0= -.10810409E+04  d E =-.108104E+04  mag=     1.0000
  46 F= -.10810036E+04 E0= -.10810036E+04  d E =-.108100E+04  mag=     1.0000
   1 F= -.10810422E+04 E0= -.10810422E+04  d E =-.213949E-39  mag=     1.0000
   1 F= -.10810422E+04 E0= -.10810422E+04  d E =-.196200E-17  mag=     1.0000
   1 F= -.10809628E+04 E0= -.10809628E+04  d E =-.108096E+04  mag=     1.0000
   2 F= -.10810546E+04 E0= -.10810546E+04  d E =-.108105E+04  mag=     1.0000
   3 F= -.10810561E+04 E0= -.10810561E+04  d E =-.108106E+04  mag=     1.0000
   4 F= -.10810645E+04 E0= -.10810645E+04  d E =-.108106E+04  mag=     1.0000
   5 F= -.10810090E+04 E0= -.10810090E+04  d E =-.108101E+04  mag=     1.0000
   6 F= -.10810742E+04 E0= -.10810742E+04  d E =-.108107E+04  mag=     1.0000
   7 F= -.10810804E+04 E0= -.10810804E+04  d E =-.108108E+04  mag=     1.0000
   8 F= -.10810909E+04 E0= -.10810909E+04  d E =-.108109E+04  mag=     1.0000
   9 F= -.10810865E+04 E0= -.10810865E+04  d E =-.108109E+04  mag=     1.0000
  10 F= -.10811054E+04 E0= -.10811054E+04  d E =-.108111E+04  mag=     1.0000
  11 F= -.10810944E+04 E0= -.10810944E+04  d E =-.108109E+04  mag=     1.0000
  12 F= -.10811186E+04 E0= -.10811186E+04  d E =-.108112E+04  mag=     1.0000
  13 F= -.10810935E+04 E0= -.10810935E+04  d E =-.108109E+04  mag=     1.0000
  14 F= -.10811328E+04 E0= -.10811328E+04  d E =-.108113E+04  mag=     1.0000
  15 F= -.10811323E+04 E0= -.10811323E+04  d E =-.108113E+04  mag=     1.0000
  16 F= -.10811428E+04 E0= -.10811428E+04  d E =-.108114E+04  mag=     1.0000
  17 F= -.10811419E+04 E0= -.10811419E+04  d E =-.108114E+04  mag=     1.0000
  18 F= -.10811544E+04 E0= -.10811544E+04  d E =-.108115E+04  mag=     1.0000
  19 F= -.10811397E+04 E0= -.10811397E+04  d E =-.108114E+04  mag=     1.0000
  20 F= -.10811669E+04 E0= -.10811669E+04  d E =-.108117E+04  mag=     1.0000
  21 F= -.10811563E+04 E0= -.10811563E+04  d E =-.108116E+04  mag=     1.0000
  22 F= -.10811844E+04 E0= -.10811844E+04  d E =-.108118E+04  mag=     1.0000
  23 F= -.10811596E+04 E0= -.10811596E+04  d E =-.108116E+04  mag=     1.0000
  24 F= -.10811976E+04 E0= -.10811976E+04  d E =-.108120E+04  mag=     1.0000
  25 F= -.10812184E+04 E0= -.10812184E+04  d E =-.108122E+04  mag=     1.0000
  26 F= -.10812560E+04 E0= -.10812560E+04  d E =-.108126E+04  mag=     1.0000
  27 F= -.10812662E+04 E0= -.10812662E+04  d E =-.108127E+04  mag=     1.0000
  28 F= -.10812660E+04 E0= -.10812660E+04  d E =-.108127E+04  mag=     1.0000
  29 F= -.10813017E+04 E0= -.10813017E+04  d E =-.108130E+04  mag=     1.0000
  30 F= -.10813063E+04 E0= -.10813063E+04  d E =-.108131E+04  mag=     1.0000
  31 F= -.10813527E+04 E0= -.10813527E+04  d E =-.108135E+04  mag=     1.0000
  32 F= -.10813284E+04 E0= -.10813284E+04  d E =-.108133E+04  mag=     1.0000
  33 F= -.10813788E+04 E0= -.10813788E+04  d E =-.108138E+04  mag=     1.0000
  34 F= -.10814101E+04 E0= -.10814101E+04  d E =-.108141E+04  mag=     1.0000
  35 F= -.10814295E+04 E0= -.10814295E+04  d E =-.108143E+04  mag=     1.0000
  36 F= -.10814459E+04 E0= -.10814459E+04  d E =-.108145E+04  mag=     1.0000
  37 F= -.10814344E+04 E0= -.10814344E+04  d E =-.108143E+04  mag=     1.0000
  38 F= -.10814581E+04 E0= -.10814581E+04  d E =-.108146E+04  mag=     1.0000
  39 F= -.10814407E+04 E0= -.10814407E+04  d E =-.108144E+04  mag=     1.0000
  40 F= -.10814706E+04 E0= -.10814706E+04  d E =-.108147E+04  mag=     1.0000
  41 F= -.10814548E+04 E0= -.10814548E+04  d E =-.108145E+04  mag=     1.0000
  42 F= -.10814841E+04 E0= -.10814841E+04  d E =-.108148E+04  mag=     1.0000
  43 F= -.10814717E+04 E0= -.10814717E+04  d E =-.108147E+04  mag=     1.0000
  44 F= -.10814893E+04 E0= -.10814893E+04  d E =-.108149E+04  mag=     1.0000
  45 F= -.10814734E+04 E0= -.10814734E+04  d E =-.108147E+04  mag=     1.0000
  46 F= -.10814920E+04 E0= -.10814920E+04  d E =-.108149E+04  mag=     1.0000
  47 F= -.10814117E+04 E0= -.10814117E+04  d E =-.108141E+04  mag=     1.0000
  48 F= -.10814932E+04 E0= -.10814932E+04  d E =-.108149E+04  mag=     1.0000
  49 F= -.10814863E+04 E0= -.10814863E+04  d E =-.108149E+04  mag=     1.0000
  50 F= -.10814963E+04 E0= -.10814963E+04  d E =-.108150E+04  mag=     1.0000
  51 F= -.10814832E+04 E0= -.10814832E+04  d E =-.108148E+04  mag=     1.0000
  52 F= -.10814986E+04 E0= -.10814986E+04  d E =-.108150E+04  mag=     1.0000
  53 F= -.10814535E+04 E0= -.10814535E+04  d E =-.108145E+04  mag=     1.0000
  54 F= -.10814970E+04 E0= -.10814970E+04  d E =-.108150E+04  mag=     1.0000
  55 F= -.10814856E+04 E0= -.10814856E+04  d E =-.108149E+04  mag=     1.0000
   1 F= -.10814867E+04 E0= -.10814867E+04  d E =-.136307E-13  mag=     1.0000

       N       E                     dE             d eps       ncg     rms          rms(c)
DAV:   1    -0.108148664880E+04   -0.10815E+04   -0.41808E-05   800   0.133E-02    0.834E-03
DAV:   2    -0.108148665010E+04   -0.12948E-05   -0.96113E-06   752   0.871E-03    0.852E-03
DAV:   3    -0.108148665043E+04   -0.33526E-06   -0.43039E-06   752   0.498E-03
   1 F= -.10814867E+04 E0= -.10814867E+04  d E =-.136307E-13  mag=     1.0000

  free  energy   TOTEN  =     -1081.48665043 eV
  energy  without entropy=    -1081.48665043  energy(sigma->0) =    -1081.48665043
```

It has 1 hole more than the nominal charges would give. It started from the perfect crystal's positions, with the bonds round one or two ions bent to hold the extra charge, slightly shaken. In 105 steps F fell by 6.12 eV, E0 ended at −1081.4867 eV, and the largest force ended at 0.304 eV/Å. The cell's moment is 1.00 μB. The last 57 of those steps, a run of their own, and the second sampling of k took 207 min of wall time on 16 CPU cores.

Its atoms are O 1 to 48, F 49 to 56, K 57 to 80, Ca 81 to 84, Se 85 to 99 and Pb 100 to 103. These are the relaxed atoms nearest to the defect, and any others that moved far or hold much spin, with the moments that VASP found in their spheres.

| Atom | From the defect (Å) | Offset x, y, z (Å) | Moved (Å) | Moment (μB) |
|---|---|---|---|---|
| O18 | 1.73 | 1.46 0.62 0.70 | 0.21 | 0.17 |
| O23 | 1.95 | −1.16 0.27 1.54 | 0.32 | 0.56 |
| O16 | 2.27 | −1.48 0.62 −1.61 | 1.59 | 0.05 |
| K63 | 2.73 | 1.13 1.93 −1.57 | 1.11 | 0.00 |
| Pb100 | 2.78 | −2.77 0.19 0.03 | 0.83 | 0.01 |
| O41 | 3.09 | 2.30 −0.66 −1.97 | 0.08 | 0.00 |
| K80 | 3.27 | 1.30 −2.91 −0.76 | 0.28 | 0.00 |
| Pb102 | 3.43 | 3.42 0.01 0.32 | 0.38 | 0.03 |
| K67 | 3.51 | 0.77 0.72 3.35 | 0.21 | −0.01 |
| K58 | 3.61 | −1.33 −2.38 2.37 | 0.12 | 0.00 |
| K64 | 3.62 | −0.20 −0.49 −3.58 | 0.07 | 0.00 |
| K74 | 3.78 | −1.50 3.18 1.38 | 0.21 | 0.00 |
| Se91 | 3.86 | −2.25 −2.83 −1.34 | 0.23 | 0.00 |
| O20 | 3.97 | −1.39 −3.72 −0.19 | 0.30 | 0.00 |
| Ca84 | 4.14 | −2.18 2.51 −2.47 | 0.39 | 0.00 |
| O25 | 4.20 | 1.13 −3.52 2.01 | 0.32 | 0.00 |
| O43 | 4.28 | −0.77 3.99 −1.34 | 0.60 | 0.00 |
| O34 | 4.41 | 3.43 0.80 2.67 | 0.31 | 0.00 |
| O10 | 4.87 | −3.74 1.70 2.63 | 0.81 | 0.00 |
| O12 | 4.97 | −1.71 1.83 4.30 | 0.70 | 0.00 |
| O46 | 5.23 | 2.66 −0.16 −4.50 | 0.33 | 0.00 |
| Se90 | 5.32 | −4.06 −0.38 −3.42 | 0.36 | 0.00 |
| O38 | 5.48 | 1.79 −4.04 −3.23 | 0.91 | 0.00 |
| O24 | 5.50 | −3.74 1.29 −3.82 | 1.65 | 0.00 |

VASP's levels round the last filled one were these, in eV.

```
 spin component 1
 k-point     1 :       0.2300   -0.2300    0.3330
  band No.  band energies     occupation
    346      -0.3802      1.00000
    347      -0.1979      1.00000
    348      -0.1683      1.00000
    349      -0.0252      1.00000
    350       0.1737      1.00000
    351       0.2299      1.00000
    352       3.6360      0.00000
    353       3.8886      0.00000
    354       3.9434      0.00000
    355       4.0035      0.00000
    356       4.0524      0.00000
    357       4.1085      0.00000
 spin component 2
 k-point     1 :       0.2300   -0.2300    0.3330
  band No.  band energies     occupation
    345      -0.3704      1.00000
    346      -0.2350      1.00000
    347      -0.0071      1.00000
    348       0.2436      1.00000
    349       0.2647      1.00000
    350       0.3538      1.00000
    351       1.4084      0.00000
    352       3.6388      0.00000
    353       3.8920      0.00000
    354       3.9443      0.00000
    355       4.0071      0.00000
    356       4.0702      0.00000
```

The mean potential at the atoms differs from the perfect cell's so that +0.099 eV is added to each, and the perfect cell's highest filled level, −0.549 eV, is taken away. The shares are from VASP's projections on the atoms.

| Spin | Band | Level (eV) | Filling | Atoms spanned | Largest shares |
|---|---|---|---|---|---|
| up | 346 | 0.27 | 1.00 | 2 | O16 71%, Ca84 6%, O23 3% |
| up | 347 | 0.45 | 1.00 | 2.4 | O16 64%, Pb100 8%, O23 5% |
| up | 348 | 0.48 | 1.00 | 1.7 | O18 77%, Pb102 5%, K78 4% |
| up | 349 | 0.62 | 1.00 | 7.3 | O18 26%, O16 16%, Pb102 15% |
| up | 350 | 0.82 | 1.00 | 1.6 | O18 78%, K63 3%, K67 3% |
| up | 351 | 0.88 | 1.00 | 7 | O16 24%, O18 20%, Pb100 13% |
| up | 352 | 4.28 | 0.00 | 17.7 | Pb101 15%, Se89 12%, Pb103 7% |
| down | 345 | 0.28 | 1.00 | 2.4 | O16 63%, O23 6%, Pb100 6% |
| down | 346 | 0.41 | 1.00 | 2.7 | O16 60%, O23 10%, Pb100 4% |
| down | 347 | 0.64 | 1.00 | 2.1 | O18 67%, Pb102 10%, O23 5% |
| down | 348 | 0.89 | 1.00 | 3.8 | O18 48%, O23 13%, Pb102 11% |
| down | 349 | 0.91 | 1.00 | 5.2 | O16 33%, O23 23%, Pb100 14% |
| down | 350 | 1.00 | 1.00 | 2.3 | O18 65%, O16 6%, Pb102 5% |
| down | 351 | 2.06 | 0.00 | 3 | O23 55%, O18 16%, O16 6% |
| down | 352 | 4.29 | 0.00 | 17.4 | Pb101 15%, Se89 12%, Pb103 8% |

VASP's potentials at the atoms were these, in eV.

```
       1 -77.6490       2 -77.7988       3 -78.0990       4 -78.2588       5 -77.6213
       6 -78.0885       7 -78.1945       8 -78.2982       9 -78.0419      10 -77.6706
      11 -78.3888      12 -77.8508      13 -78.4293      14 -78.1389      15 -77.5965
      16 -75.7725      17 -77.4962      18 -75.6666      19 -78.1674      20 -77.9516
      21 -78.0873      22 -77.4869      23 -76.7962      24 -77.6977      25 -77.8613
      26 -78.1257      27 -78.1661      28 -78.1819      29 -77.7525      30 -78.0386
      31 -78.2480      32 -78.3067      33 -78.0348      34 -77.9323      35 -78.3298
      36 -78.0017      37 -78.3822      38 -78.2055      39 -78.1643      40 -77.8198
      41 -78.0070      42 -77.4424      43 -77.9214      44 -77.8484      45 -78.0260
      46 -77.8663      47 -77.5685      48 -78.0522      49 -82.3730      50 -82.3538
      51 -82.3140      52 -82.5742      53 -82.3505      54 -82.2698      55 -82.2002
      56 -82.6447      57 -15.7127      58 -15.2302      59 -15.7257      60 -15.4719
      61 -15.3355      62 -15.5167      63 -15.4356      64 -15.3888      65 -15.2911
      66 -15.0489      67 -14.9072      68 -15.5521      69 -15.7863      70 -15.5426
      71 -15.9025      72 -15.5234      73 -15.2513      74 -15.6937      75 -15.6178
      76 -15.6681      77 -15.1748      78 -14.9312      79 -15.4318      80 -15.4854
      81 -50.8116      82 -50.9853      83 -50.7211      84 -50.3006      85 -64.6137
      86 -64.0986      87 -64.1879      88 -64.5920      89 -64.6041      90 -64.0165
      91 -64.4734      92 -64.5523      93 -64.4147      94 -64.3249      95 -64.6063
      96 -64.6274      97 -64.4134      98 -64.3433      99 -64.0675     100-101.3143
     101-102.3986     102-101.4366     103-102.4970
```

The point-charge model gives +1.143 eV for the images. Beyond 4.92 Å the 73 far atoms' potentials differ from the model's by +0.080 V, with a scatter of 0.209 V. So E_corr = 1.143 − (−3)(0.080) = +1.384 eV.

E_defect − E_perfect = −1081.4867 − (−1104.6211) = 23.134 eV.

With the second sampling of k the same atoms gave this.

```
   1 F= -.10814686E+04 E0= -.10814686E+04  d E =-.188663E-13  mag=     1.0000
```

There the difference is −1081.4686 − (−1104.6315) = 23.163 eV. The error bar is √(0.028² + 0.626² + 0.018²), which is rounded to 0.63 eV.

Against the pure elements, with E_F = 0, E_f = 23.134 + (1.384) + (−14.159) + (−3)(−1.049) = 13.51 ± 0.63 eV. It becomes 13.51 + (−0.34) = 13.17 eV when F-rich and 13.51 + (−0.25) = 13.26 eV when F-poor.

##### Charge −4

VASP printed this energy after each step of the relaxation, in eV, and then these last iterations.

```
   1 F= -.10714690E+04 E0= -.10714671E+04  d E =-.396133E-02
   1 F= -.10750493E+04 E0= -.10750483E+04  d E =-.107505E+04
   2 F= -.10770061E+04 E0= -.10770061E+04  d E =-.107701E+04
   3 F= -.10780583E+04 E0= -.10780583E+04  d E =-.107806E+04
   4 F= -.10786161E+04 E0= -.10786161E+04  d E =-.107862E+04
   5 F= -.10790111E+04 E0= -.10790111E+04  d E =-.107901E+04
   6 F= -.10792461E+04 E0= -.10792461E+04  d E =-.107925E+04
   7 F= -.10780728E+04 E0= -.10780728E+04  d E =-.107807E+04
   8 F= -.10794593E+04 E0= -.10794593E+04  d E =-.107946E+04
   9 F= -.10795103E+04 E0= -.10795103E+04  d E =-.107951E+04
  10 F= -.10795782E+04 E0= -.10795782E+04  d E =-.107958E+04
  11 F= -.10796160E+04 E0= -.10796160E+04  d E =-.107962E+04
  12 F= -.10797095E+04 E0= -.10797095E+04  d E =-.107971E+04
  13 F= -.10797017E+04 E0= -.10797017E+04  d E =-.107970E+04
  14 F= -.10797587E+04 E0= -.10797587E+04  d E =-.107976E+04
  15 F= -.10797265E+04 E0= -.10797265E+04  d E =-.107973E+04
  16 F= -.10798304E+04 E0= -.10798304E+04  d E =-.107983E+04
  17 F= -.10798111E+04 E0= -.10798111E+04  d E =-.107981E+04
  18 F= -.10798587E+04 E0= -.10798587E+04  d E =-.107986E+04
  19 F= -.10798333E+04 E0= -.10798333E+04  d E =-.107983E+04
  20 F= -.10798939E+04 E0= -.10798939E+04  d E =-.107989E+04
  21 F= -.10799108E+04 E0= -.10799108E+04  d E =-.107991E+04
  22 F= -.10799201E+04 E0= -.10799201E+04  d E =-.107992E+04
  23 F= -.10799523E+04 E0= -.10799523E+04  d E =-.107995E+04
  24 F= -.10799663E+04 E0= -.10799663E+04  d E =-.107997E+04
  25 F= -.10800135E+04 E0= -.10800135E+04  d E =-.108001E+04
  26 F= -.10800261E+04 E0= -.10800261E+04  d E =-.108003E+04
  27 F= -.10800943E+04 E0= -.10800943E+04  d E =-.108009E+04
  28 F= -.10800637E+04 E0= -.10800637E+04  d E =-.108006E+04
   1 F= -.10800956E+04 E0= -.10800956E+04  d E =-.157832E-21
   1 F= -.10800955E+04 E0= -.10800955E+04  d E =-.893496E-36
   1 F= -.10799749E+04 E0= -.10799749E+04  d E =-.107997E+04
   2 F= -.10801264E+04 E0= -.10801264E+04  d E =-.108013E+04
   3 F= -.10801701E+04 E0= -.10801701E+04  d E =-.108017E+04
   4 F= -.10802438E+04 E0= -.10802438E+04  d E =-.108024E+04
   5 F= -.10803388E+04 E0= -.10803388E+04  d E =-.108034E+04
   6 F= -.10803929E+04 E0= -.10803929E+04  d E =-.108039E+04
   7 F= -.10804798E+04 E0= -.10804798E+04  d E =-.108048E+04
   8 F= -.10805860E+04 E0= -.10805860E+04  d E =-.108059E+04
   9 F= -.10805899E+04 E0= -.10805899E+04  d E =-.108059E+04
  10 F= -.10808349E+04 E0= -.10808349E+04  d E =-.108083E+04
  11 F= -.10806808E+04 E0= -.10806808E+04  d E =-.108068E+04
  12 F= -.10811192E+04 E0= -.10811192E+04  d E =-.108112E+04
  13 F= -.10813191E+04 E0= -.10813191E+04  d E =-.108132E+04
  14 F= -.10812393E+04 E0= -.10812393E+04  d E =-.108124E+04
  15 F= -.10814277E+04 E0= -.10814277E+04  d E =-.108143E+04
  16 F= -.10815042E+04 E0= -.10815042E+04  d E =-.108150E+04
  17 F= -.10814818E+04 E0= -.10814818E+04  d E =-.108148E+04
  18 F= -.10815744E+04 E0= -.10815744E+04  d E =-.108157E+04
  19 F= -.10816171E+04 E0= -.10816171E+04  d E =-.108162E+04
  20 F= -.10816389E+04 E0= -.10816389E+04  d E =-.108164E+04
  21 F= -.10816747E+04 E0= -.10816747E+04  d E =-.108167E+04
  22 F= -.10816506E+04 E0= -.10816506E+04  d E =-.108165E+04
  23 F= -.10817046E+04 E0= -.10817046E+04  d E =-.108170E+04
  24 F= -.10817275E+04 E0= -.10817275E+04  d E =-.108173E+04
  25 F= -.10817306E+04 E0= -.10817306E+04  d E =-.108173E+04
  26 F= -.10817385E+04 E0= -.10817385E+04  d E =-.108174E+04
  27 F= -.10817271E+04 E0= -.10817271E+04  d E =-.108173E+04
  28 F= -.10817314E+04 E0= -.10817314E+04  d E =-.108173E+04
  29 F= -.10817147E+04 E0= -.10817147E+04  d E =-.108171E+04
  30 F= -.10817412E+04 E0= -.10817412E+04  d E =-.108174E+04
  31 F= -.10817161E+04 E0= -.10817161E+04  d E =-.108172E+04
  32 F= -.10817809E+04 E0= -.10817809E+04  d E =-.108178E+04
  33 F= -.10817880E+04 E0= -.10817880E+04  d E =-.108179E+04
  34 F= -.10818002E+04 E0= -.10818002E+04  d E =-.108180E+04
  35 F= -.10817962E+04 E0= -.10817962E+04  d E =-.108180E+04
  36 F= -.10818153E+04 E0= -.10818153E+04  d E =-.108182E+04
  37 F= -.10818132E+04 E0= -.10818132E+04  d E =-.108181E+04
  38 F= -.10818271E+04 E0= -.10818271E+04  d E =-.108183E+04
  39 F= -.10818157E+04 E0= -.10818157E+04  d E =-.108182E+04
  40 F= -.10818365E+04 E0= -.10818365E+04  d E =-.108184E+04
  41 F= -.10818175E+04 E0= -.10818175E+04  d E =-.108182E+04
  42 F= -.10818422E+04 E0= -.10818422E+04  d E =-.108184E+04
  43 F= -.10818201E+04 E0= -.10818201E+04  d E =-.108182E+04
  44 F= -.10818482E+04 E0= -.10818482E+04  d E =-.108185E+04
  45 F= -.10818478E+04 E0= -.10818478E+04  d E =-.108185E+04
  46 F= -.10818528E+04 E0= -.10818528E+04  d E =-.108185E+04
  47 F= -.10818510E+04 E0= -.10818510E+04  d E =-.108185E+04
  48 F= -.10818564E+04 E0= -.10818564E+04  d E =-.108186E+04
  49 F= -.10818527E+04 E0= -.10818527E+04  d E =-.108185E+04
  50 F= -.10818583E+04 E0= -.10818583E+04  d E =-.108186E+04
  51 F= -.10818543E+04 E0= -.10818543E+04  d E =-.108185E+04
  52 F= -.10818597E+04 E0= -.10818597E+04  d E =-.108186E+04
   1 F= -.10818572E+04 E0= -.10818572E+04  d E =-.493522E-20

       N       E                     dE             d eps       ncg     rms          rms(c)
...
DAV:   4    -0.108186263165E+04   -0.37363E-02   -0.15683E-01   904   0.881E-01    0.503E-01
DAV:   5    -0.108185864303E+04    0.39886E-02   -0.32758E-02   864   0.435E-01    0.179E-01
DAV:   6    -0.108185817311E+04    0.46991E-03   -0.54388E-03   816   0.189E-01    0.137E-01
DAV:   7    -0.108185733767E+04    0.83545E-03   -0.14683E-03   672   0.170E-01    0.630E-02
DAV:   8    -0.108185723784E+04    0.99824E-04   -0.23197E-03   856   0.140E-01    0.563E-02
DAV:   9    -0.108185720203E+04    0.35815E-04   -0.44554E-04   512   0.519E-02
   1 F= -.10818572E+04 E0= -.10818572E+04  d E =-.493522E-20

  free  energy   TOTEN  =     -1081.85720203 eV
  energy  without entropy=    -1081.85720203  energy(sigma->0) =    -1081.85720203
```

At this charge every ion could keep its nominal one. It started from the perfect crystal's positions, slightly shaken. In 84 steps F fell by 10.39 eV, E0 ended at −1081.8572 eV, and the largest force ended at 0.156 eV/Å. Its electrons are even in number, and this run had no unpaired spins. The last 54 of those steps, a run of their own, and the second sampling of k took 96 min of wall time on 16 CPU cores.

Its atoms are O 1 to 48, F 49 to 56, K 57 to 80, Ca 81 to 84, Se 85 to 99 and Pb 100 to 103. These are the relaxed atoms nearest to the defect, and any others that moved far.

| Atom | From the defect (Å) | Offset x, y, z (Å) | Moved (Å) |
|---|---|---|---|
| Pb100 | 0.50 | −0.49 −0.07 0.06 | 3.12 |
| O18 | 1.83 | 1.59 −0.02 0.91 | 0.47 |
| O16 | 2.08 | −0.30 1.89 −0.82 | 0.49 |
| O23 | 2.35 | −1.21 0.48 1.95 | 0.78 |
| O41 | 3.17 | 2.31 −0.49 −2.12 | 0.22 |
| K80 | 3.26 | 1.41 −2.83 −0.78 | 0.26 |
| K78 | 3.38 | 1.72 2.74 0.97 | 0.64 |
| K64 | 3.49 | −0.25 −0.49 −3.45 | 0.20 |
| Pb102 | 3.57 | 3.56 −0.04 0.22 | 0.17 |
| K67 | 3.67 | 0.84 0.68 3.51 | 0.06 |
| K58 | 3.67 | −1.53 −2.24 2.48 | 0.27 |
| K74 | 3.74 | −1.60 3.07 1.40 | 0.29 |
| Ca84 | 3.83 | −1.90 2.53 −2.15 | 0.15 |
| O25 | 3.83 | 1.05 −3.10 1.99 | 0.53 |
| F51 | 4.58 | −3.39 3.03 −0.62 | 0.40 |
| O34 | 4.60 | 3.63 1.45 2.42 | 0.56 |
| O15 | 4.87 | −3.92 −2.67 1.10 | 0.50 |
| O10 | 5.11 | −3.54 2.03 3.07 | 1.35 |
| O12 | 5.26 | −1.53 1.63 4.76 | 1.23 |
| O43 | 5.27 | −1.19 4.75 −1.95 | 0.48 |
| O26 | 5.84 | 3.06 −3.35 3.68 | 0.61 |
| Se86 | 6.05 | −5.04 −2.40 2.34 | 0.31 |
| O6 | 6.21 | 0.26 −1.06 −6.12 | 1.06 |
| K75 | 6.26 | −5.52 2.23 −1.93 | 0.43 |

Pb100 has moved to within 0.50 Å of the emptied site, so the defect has ended as Pb on the Se site. Its own old place is the empty one.

VASP's levels round the last filled one were these, in eV.

```
 k-point     1 :       0.2300   -0.2300    0.3330
  band No.  band energies     occupation
    346      -0.2471      2.00000
    347      -0.1550      2.00000
    348      -0.0095      2.00000
    349       0.6037      2.00000
    350       0.7357      2.00000
    351       0.9758      2.00000
    352       3.5426      0.00000
    353       3.8009      0.00000
    354       3.8753      0.00000
    355       3.9375      0.00000
    356       4.0145      0.00000
    357       4.0759      0.00000
```

The mean potential at the atoms differs from the perfect cell's so that +0.090 eV is added to each, and the perfect cell's highest filled level, −0.549 eV, is taken away. The shares are from VASP's projections on the atoms.

| Band | Level (eV) | Filling | Atoms spanned | Largest shares |
|---|---|---|---|---|
| 346 | 0.39 | 1.00 | 3.2 | O16 51%, O18 22%, Pb102 4% |
| 347 | 0.48 | 1.00 | 5.6 | O18 35%, O16 16%, O23 13% |
| 348 | 0.63 | 1.00 | 2.4 | O16 61%, O18 20%, Ca84 4% |
| 349 | 1.24 | 1.00 | 2 | O23 69%, O16 11%, K74 3% |
| 350 | 1.37 | 1.00 | 2.3 | O23 65%, O5 6%, O18 6% |
| 351 | 1.61 | 1.00 | 4.3 | O23 38%, O16 20%, Pb100 19% |
| 352 | 4.18 | 0.00 | 19.2 | Pb101 13%, Se89 11%, O13 7% |

VASP's potentials at the atoms were these, in eV.

```
       1 -77.6224       2 -77.8574       3 -78.2016       4 -78.2729       5 -77.0807
       6 -78.0467       7 -78.1841       8 -78.1810       9 -77.9631      10 -77.2750
      11 -78.3467      12 -77.4971      13 -78.5200      14 -78.3644      15 -77.5221
      16 -75.4294      17 -77.6895      18 -76.1549      19 -77.9507      20 -77.7720
      21 -78.0161      22 -77.7648      23 -75.0251      24 -77.8986      25 -77.7233
      26 -77.8356      27 -78.1841      28 -78.3573      29 -77.9591      30 -78.2253
      31 -78.2296      32 -78.3580      33 -78.0777      34 -78.0653      35 -78.4623
      36 -78.1289      37 -78.4959      38 -78.1684      39 -77.9823      40 -77.8594
      41 -78.1074      42 -77.4818      43 -78.0644      44 -77.8662      45 -78.0971
      46 -78.0001      47 -77.6218      48 -78.1566      49 -82.5119      50 -82.3598
      51 -81.9438      52 -82.7322      53 -82.4924      54 -82.2695      55 -82.4722
      56 -82.7692      57 -15.9847      58 -15.2076      59 -15.7482      60 -15.4243
      61 -15.1127      62 -15.6668      63 -15.5395      64 -15.8564      65 -15.4242
      66 -14.5938      67 -14.8426      68 -15.4564      69 -16.0635      70 -15.2582
      71 -15.8571      72 -15.7206      73 -15.5043      74 -14.9527      75 -15.6366
      76 -15.6807      77 -15.2926      78 -14.9964      79 -15.4645      80 -15.4459
      81 -50.8872      82 -50.9062      83 -50.8338      84 -50.2798      85 -64.6368
      86 -64.1373      87 -63.7647      88 -64.5073      89 -64.7871      90 -64.2695
      91 -64.2681      92 -64.7334      93 -64.2676      94 -64.5075      95 -64.6545
      96 -64.7016      97 -64.5134      98 -64.4099      99 -64.1326     100-100.3865
     101-102.4868     102-101.7530     103-102.4657
```

The point-charge model gives +2.033 eV for the images. Beyond 4.92 Å the 74 far atoms' potentials differ from the model's by +0.069 V, with a scatter of 0.236 V. So E_corr = 2.033 − (−4)(0.069) = +2.310 eV.

E_defect − E_perfect = −1081.8572 − (−1104.6211) = 22.764 eV.

With the second sampling of k the same atoms gave this.

```
   1 F= -.10818498E+04 E0= -.10818498E+04  d E =-.103533E-36
```

There the difference is −1081.8498 − (−1104.6315) = 22.782 eV. The error bar is √(0.018² + 0.942² + 0.006²), which is rounded to 0.94 eV.

Against the pure elements, with E_F = 0, E_f = 22.764 + (2.310) + (−14.159) + (−4)(−1.049) = 15.11 ± 0.94 eV. It becomes 15.11 + (−0.34) = 14.77 eV when F-rich and 15.11 + (−0.25) = 14.86 eV when F-poor.

##### Its transition levels

Its lowest states cross where E_F = (15.11 − (5.01))/4 = 2.52 eV, from 0 to −4.

#### The Se interstitial, from void 4

##### Charge +4

VASP printed this energy after each step of the relaxation, in eV, and then these last iterations.

```
   1 F= -.11137749E+04 E0= -.11137630E+04  d E =-.238252E-01
   1 F= -.11121240E+04 E0= -.11121188E+04  d E =-.111212E+04
   2 F= -.11143732E+04 E0= -.11143661E+04  d E =-.111437E+04
   3 F= -.11149519E+04 E0= -.11149472E+04  d E =-.111495E+04
   4 F= -.11153241E+04 E0= -.11153188E+04  d E =-.111532E+04
   5 F= -.11151552E+04 E0= -.11151481E+04  d E =-.111516E+04
   6 F= -.11156362E+04 E0= -.11156296E+04  d E =-.111564E+04
   7 F= -.11156184E+04 E0= -.11156112E+04  d E =-.111562E+04
   8 F= -.11154306E+04 E0= -.11154228E+04  d E =-.111543E+04
   9 F= -.11159383E+04 E0= -.11159316E+04  d E =-.111594E+04
  10 F= -.11161797E+04 E0= -.11161771E+04  d E =-.111618E+04
  11 F= -.11164091E+04 E0= -.11164091E+04  d E =-.111641E+04
  12 F= -.11164092E+04 E0= -.11164092E+04  d E =-.111641E+04
  13 F= -.11164800E+04 E0= -.11164800E+04  d E =-.111648E+04
  14 F= -.11162874E+04 E0= -.11162874E+04  d E =-.111629E+04
  15 F= -.11167634E+04 E0= -.11167634E+04  d E =-.111676E+04
  16 F= -.11167769E+04 E0= -.11167769E+04  d E =-.111678E+04
  17 F= -.11163007E+04 E0= -.11163007E+04  d E =-.111630E+04
  18 F= -.11170573E+04 E0= -.11170573E+04  d E =-.111706E+04
  19 F= -.11167979E+04 E0= -.11167979E+04  d E =-.111680E+04
  20 F= -.11171082E+04 E0= -.11171082E+04  d E =-.111711E+04
  21 F= -.11170691E+04 E0= -.11170691E+04  d E =-.111707E+04
  22 F= -.11171853E+04 E0= -.11171853E+04  d E =-.111719E+04
  23 F= -.11171615E+04 E0= -.11171615E+04  d E =-.111716E+04
  24 F= -.11172297E+04 E0= -.11172297E+04  d E =-.111723E+04
  25 F= -.11172232E+04 E0= -.11172232E+04  d E =-.111722E+04
  26 F= -.11172385E+04 E0= -.11172385E+04  d E =-.111724E+04
  27 F= -.11171899E+04 E0= -.11171899E+04  d E =-.111719E+04
  28 F= -.11172616E+04 E0= -.11172616E+04  d E =-.111726E+04
  29 F= -.11172285E+04 E0= -.11172285E+04  d E =-.111723E+04
  30 F= -.11172960E+04 E0= -.11172960E+04  d E =-.111730E+04
  31 F= -.11172734E+04 E0= -.11172734E+04  d E =-.111727E+04
  32 F= -.11173123E+04 E0= -.11173123E+04  d E =-.111731E+04
  33 F= -.11172976E+04 E0= -.11172976E+04  d E =-.111730E+04
  34 F= -.11173148E+04 E0= -.11173148E+04  d E =-.111731E+04
  35 F= -.11172976E+04 E0= -.11172976E+04  d E =-.111730E+04
  36 F= -.11173188E+04 E0= -.11173188E+04  d E =-.111732E+04
  37 F= -.11172831E+04 E0= -.11172831E+04  d E =-.111728E+04
  38 F= -.11173241E+04 E0= -.11173241E+04  d E =-.111732E+04
  39 F= -.11173146E+04 E0= -.11173146E+04  d E =-.111731E+04
  40 F= -.11173241E+04 E0= -.11173241E+04  d E =-.111732E+04
  41 F= -.11173093E+04 E0= -.11173093E+04  d E =-.111731E+04
  42 F= -.11173261E+04 E0= -.11173261E+04  d E =-.111733E+04
  43 F= -.11173062E+04 E0= -.11173062E+04  d E =-.111731E+04
  44 F= -.11173273E+04 E0= -.11173273E+04  d E =-.111733E+04
  45 F= -.11173147E+04 E0= -.11173147E+04  d E =-.111731E+04
   1 F= -.11173147E+04 E0= -.11173147E+04  d E =-.363839E-11

       N       E                     dE             d eps       ncg     rms          rms(c)
DAV:   1    -0.111731476460E+04   -0.11173E+04   -0.89750E-04   600   0.931E-02    0.492E-02
DAV:   2    -0.111731468627E+04    0.78333E-04   -0.31731E-04   440   0.577E-02    0.234E-02
DAV:   3    -0.111731470988E+04   -0.23614E-04   -0.47546E-04   504   0.457E-02    0.231E-02
DAV:   4    -0.111731470346E+04    0.64258E-05   -0.75130E-05   392   0.293E-02
   1 F= -.11173147E+04 E0= -.11173147E+04  d E =-.363839E-11

  free  energy   TOTEN  =     -1117.31470346 eV
  energy  without entropy=    -1117.31470346  energy(sigma->0) =    -1117.31470346
```

At this charge every ion could keep its nominal one. It started from PET-MAD's structure, slightly shaken. In 47 steps F fell by 3.54 eV, E0 ended at −1117.3147 eV, and the largest force ended at 0.409 eV/Å. Its electrons are even in number, and this run had no unpaired spins. The relaxation and the second sampling of k took 98 min of wall time on 16 CPU cores.

Its atoms are O 1 to 48, F 49 to 56, K 57 to 80, Ca 81 to 84, Se 85 to 101 and Pb 102 to 105. These are the relaxed atoms nearest to the defect, and any others that moved far.

| Atom | From the defect (Å) | Offset x, y, z (Å) | Moved (Å) |
|---|---|---|---|
| Se101 (the defect's) | 0.00 | 0.00 0.00 0.00 |  |
| Se89 | 2.33 | −1.23 −1.73 −0.95 | 0.81 |
| Se90 | 2.80 | 1.22 2.30 1.04 | 0.76 |
| Pb103 | 2.81 | 2.46 −1.05 −0.84 | 0.29 |
| O3 | 3.18 | −0.49 −2.07 −2.37 | 1.04 |
| O17 | 3.28 | 0.15 2.19 2.43 | 0.71 |
| O14 | 3.29 | −1.17 −3.07 0.03 | 0.85 |
| O11 | 3.34 | 2.75 0.97 −1.62 | 0.21 |
| O13 | 3.34 | −2.80 −1.32 −1.27 | 0.30 |
| K76 | 3.40 | −2.93 1.69 0.27 | 0.35 |
| K61 | 3.42 | 0.03 1.16 −3.22 | 0.27 |
| K68 | 3.46 | −1.11 −0.61 3.22 | 0.16 |
| O21 | 3.51 | 3.29 −0.52 1.11 | 0.53 |
| O19 | 3.62 | 1.53 −1.80 2.74 | 0.54 |
| F52 | 3.67 | 1.96 −3.11 −0.07 | 0.62 |
| O22 | 3.70 | 0.67 3.64 0.21 | 1.44 |
| O30 | 4.08 | −2.52 2.04 −2.49 | 0.42 |
| O24 | 4.24 | 2.62 2.80 1.81 | 0.98 |
| K77 | 4.67 | −1.29 4.15 −1.70 | 0.36 |
| K69 | 5.11 | 0.07 −4.72 −1.94 | 0.46 |
| O40 | 5.25 | −2.83 3.56 2.61 | 0.64 |
| O20 | 5.28 | 3.73 −0.71 3.66 | 0.51 |
| K57 | 5.29 | 2.45 4.27 −1.95 | 0.33 |
| F51 | 6.06 | 1.30 4.77 3.49 | 0.45 |

These pairs are much closer than any of their kind in the perfect crystal: Se–Se at 2.33 Å, Se–Se at 2.80 Å and Pb–Se at 2.81 Å.

VASP's levels round the last filled one were these, in eV.

```
 k-point     1 :       0.2300   -0.2300    0.3330
  band No.  band energies     occupation
    348      -0.6276      2.00000
    349      -0.6068      2.00000
    350      -0.5860      2.00000
    351      -0.5350      2.00000
    352      -0.3968      2.00000
    353      -0.3087      2.00000
    354       0.8616      0.00000
    355       1.2105      0.00000
    356       2.3439      0.00000
    357       3.9538      0.00000
    358       3.9986      0.00000
    359       4.0520      0.00000
```

The mean potential at the atoms differs from the perfect cell's so that +0.001 eV is added to each, and the perfect cell's highest filled level, −0.549 eV, is taken away. The shares are from VASP's projections on the atoms.

| Band | Level (eV) | Filling | Atoms spanned | Largest shares |
|---|---|---|---|---|
| 352 | 0.15 | 1.00 | 12.2 | O44 14%, O46 14%, Se99 11% |
| 353 | 0.24 | 1.00 | 14.9 | O41 11%, O46 10%, O48 10% |
| 354 | 1.41 | 0.00 | 6.7 | Pb103 32%, Se101 12%, O8 11% |
| 355 | 1.76 | 0.00 | 6.5 | Pb102 34%, O23 10%, O17 10% |
| 356 | 2.89 | 0.00 | 5.9 | Se101 31%, Se89 21%, O13 10% |

VASP's potentials at the atoms were these, in eV.

```
       1 -77.8492       2 -77.9755       3 -78.5890       4 -77.9564       5 -77.7790
       6 -77.8203       7 -77.8025       8 -78.6040       9 -77.7144      10 -78.5966
      11 -78.6650      12 -77.9334      13 -78.8339      14 -78.8342      15 -78.5777
      16 -77.8951      17 -79.0048      18 -77.9286      19 -77.9339      20 -77.9825
      21 -78.6156      22 -78.2955      23 -78.6330      24 -78.4435      25 -77.3739
      26 -77.4705      27 -78.0843      28 -77.4292      29 -77.4305      30 -77.4097
      31 -77.5354      32 -77.6805      33 -77.3905      34 -77.7822      35 -77.6430
      36 -77.5757      37 -78.6196      38 -78.0678      39 -77.7423      40 -78.0355
      41 -77.3925      42 -78.5267      43 -77.4121      44 -77.1969      45 -77.3128
      46 -77.2206      47 -78.0930      48 -77.4737      49 -81.6044      50 -81.6101
      51 -83.1713      52 -83.3237      53 -81.6864      54 -81.6394      55 -82.0729
      56 -82.1859      57 -15.1419      58 -14.9937      59 -15.0298      60 -14.7045
      61 -15.2554      62 -15.1295      63 -14.9837      64 -15.0579      65 -14.6786
      66 -14.7879      67 -14.7202      68 -15.1440      69 -14.8723      70 -14.6391
      71 -15.0438      72 -14.8583      73 -14.7004      74 -15.0640      75 -15.1947
      76 -15.2899      77 -15.0406      78 -14.6727      79 -14.8325      80 -14.9288
      81 -50.1805      82 -50.8159      83 -50.1990      84 -50.7183      85 -64.3458
      86 -64.3361      87 -64.3488      88 -64.2698      89 -65.7201      90 -64.8509
      91 -64.4032      92 -64.2733      93 -63.8133      94 -63.8205      95 -63.9410
      96 -63.8874      97 -64.4727      98 -63.7368      99 -63.6948     100 -64.4575
     101 -62.6472     102-102.8471     103-102.9687     104-101.8632     105-101.7980
```

The point-charge model gives +2.033 eV for the images. Beyond 4.92 Å the 79 far atoms' potentials differ from the model's by +0.033 V, with a scatter of 0.342 V. So E_corr = 2.033 − (+4)(0.033) = +1.901 eV.

E_defect − E_perfect = −1117.3147 − (−1104.6211) = −12.694 eV.

With the second sampling of k the same atoms gave this.

```
   1 F= -.11172721E+04 E0= -.11172721E+04  d E =-.177162E-38
```

There the difference is −1117.2721 − (−1104.6315) = −12.641 eV. The error bar is √(0.053² + 1.366² + 0.019²), which is rounded to 1.37 eV.

Against the pure elements, with E_F = 0, E_f = −12.694 + (1.901) − (−14.159) + (+4)(−1.049) = −0.83 ± 1.37 eV. It becomes −0.83 − (−0.34) = −0.49 eV when F-rich and −0.83 − (−0.25) = −0.58 eV when F-poor.

##### Charge +3

VASP printed this energy after each step of the relaxation, in eV, and then these last iterations.

```
   1 F= -.11145692E+04 E0= -.11145633E+04  d E =-.117850E-01  mag=     3.0000
   1 F= -.11135667E+04 E0= -.11135659E+04  d E =-.111357E+04  mag=     3.0000
   2 F= -.11151604E+04 E0= -.11151591E+04  d E =-.111516E+04  mag=     3.0000
   3 F= -.11149485E+04 E0= -.11149454E+04  d E =-.111495E+04  mag=     2.7312
   4 F= -.11154063E+04 E0= -.11154051E+04  d E =-.111541E+04  mag=     3.0000
   5 F= -.11155742E+04 E0= -.11155742E+04  d E =-.111557E+04  mag=     1.0000
   6 F= -.11150129E+04 E0= -.11150080E+04  d E =-.111501E+04  mag=     0.4026
   7 F= -.11156336E+04 E0= -.11156311E+04  d E =-.111563E+04  mag=     0.8031
   8 F= -.11157846E+04 E0= -.11157840E+04  d E =-.111578E+04  mag=     0.9977
   9 F= -.11159742E+04 E0= -.11159740E+04  d E =-.111597E+04  mag=     1.0000
  10 F= -.11157831E+04 E0= -.11157831E+04  d E =-.111578E+04  mag=     1.0000
  11 F= -.11163135E+04 E0= -.11163135E+04  d E =-.111631E+04  mag=     1.0000
  12 F= -.11162344E+04 E0= -.11162344E+04  d E =-.111623E+04  mag=     1.0000
  13 F= -.11164348E+04 E0= -.11164348E+04  d E =-.111643E+04  mag=     1.0000
  14 F= -.11164093E+04 E0= -.11164093E+04  d E =-.111641E+04  mag=     1.0000
  15 F= -.11165432E+04 E0= -.11165432E+04  d E =-.111654E+04  mag=     1.0000
  16 F= -.11166050E+04 E0= -.11166050E+04  d E =-.111660E+04  mag=     1.0000
  17 F= -.11165413E+04 E0= -.11165413E+04  d E =-.111654E+04  mag=     1.0000
  18 F= -.11166465E+04 E0= -.11166465E+04  d E =-.111665E+04  mag=     1.0000
  19 F= -.11166811E+04 E0= -.11166811E+04  d E =-.111668E+04  mag=     1.0000
  20 F= -.11166428E+04 E0= -.11166428E+04  d E =-.111664E+04  mag=     1.0000
  21 F= -.11166996E+04 E0= -.11166996E+04  d E =-.111670E+04  mag=     1.0000
  22 F= -.11167201E+04 E0= -.11167201E+04  d E =-.111672E+04  mag=     1.0000
  23 F= -.11167236E+04 E0= -.11167236E+04  d E =-.111672E+04  mag=     1.0000
  24 F= -.11167478E+04 E0= -.11167478E+04  d E =-.111675E+04  mag=     1.0000
  25 F= -.11167694E+04 E0= -.11167694E+04  d E =-.111677E+04  mag=     1.0000
  26 F= -.11168203E+04 E0= -.11168203E+04  d E =-.111682E+04  mag=     1.0000
  27 F= -.11168617E+04 E0= -.11168617E+04  d E =-.111686E+04  mag=     1.0000
  28 F= -.11168654E+04 E0= -.11168654E+04  d E =-.111687E+04  mag=     1.0000
  29 F= -.11168763E+04 E0= -.11168763E+04  d E =-.111688E+04  mag=     1.0000
  30 F= -.11168357E+04 E0= -.11168357E+04  d E =-.111684E+04  mag=     1.0000
  31 F= -.11169386E+04 E0= -.11169386E+04  d E =-.111694E+04  mag=     1.0000
  32 F= -.11168358E+04 E0= -.11168358E+04  d E =-.111684E+04  mag=     1.0000
  33 F= -.11169837E+04 E0= -.11169837E+04  d E =-.111698E+04  mag=     1.0000
  34 F= -.11169302E+04 E0= -.11169302E+04  d E =-.111693E+04  mag=     1.0000
  35 F= -.11170075E+04 E0= -.11170075E+04  d E =-.111701E+04  mag=     1.0000
  36 F= -.11170211E+04 E0= -.11170211E+04  d E =-.111702E+04  mag=     1.0000
  37 F= -.11170157E+04 E0= -.11170157E+04  d E =-.111702E+04  mag=     1.0000
  38 F= -.11170303E+04 E0= -.11170303E+04  d E =-.111703E+04  mag=     1.0000
  39 F= -.11170184E+04 E0= -.11170184E+04  d E =-.111702E+04  mag=     1.0000
  40 F= -.11170386E+04 E0= -.11170386E+04  d E =-.111704E+04  mag=     1.0000
  41 F= -.11170258E+04 E0= -.11170258E+04  d E =-.111703E+04  mag=     1.0000
  42 F= -.11170437E+04 E0= -.11170437E+04  d E =-.111704E+04  mag=     1.0000
  43 F= -.11170190E+04 E0= -.11170190E+04  d E =-.111702E+04  mag=     1.0000
  44 F= -.11170487E+04 E0= -.11170487E+04  d E =-.111705E+04  mag=     1.0000
  45 F= -.11170421E+04 E0= -.11170421E+04  d E =-.111704E+04  mag=     1.0000
  46 F= -.11170504E+04 E0= -.11170504E+04  d E =-.111705E+04  mag=     1.0000
  47 F= -.11170374E+04 E0= -.11170374E+04  d E =-.111704E+04  mag=     1.0000
   1 F= -.11170377E+04 E0= -.11170377E+04  d E =-.326133E-31  mag=     1.0000
   1 F= -.11170377E+04 E0= -.11170377E+04  d E =-.936601E-19  mag=     1.0000
   1 F= -.11169126E+04 E0= -.11169126E+04  d E =-.111691E+04  mag=     1.0000
   2 F= -.11170477E+04 E0= -.11170477E+04  d E =-.111705E+04  mag=     1.0000
   3 F= -.11170390E+04 E0= -.11170390E+04  d E =-.111704E+04  mag=     1.0000
   4 F= -.11170507E+04 E0= -.11170507E+04  d E =-.111705E+04  mag=     1.0000
   5 F= -.11170210E+04 E0= -.11170210E+04  d E =-.111702E+04  mag=     1.0000
   6 F= -.11170501E+04 E0= -.11170501E+04  d E =-.111705E+04  mag=     1.0000
   7 F= -.11170403E+04 E0= -.11170403E+04  d E =-.111704E+04  mag=     1.0000
   8 F= -.11170492E+04 E0= -.11170492E+04  d E =-.111705E+04  mag=     1.0000
   9 F= -.11170408E+04 E0= -.11170408E+04  d E =-.111704E+04  mag=     1.0000
  10 F= -.11170515E+04 E0= -.11170515E+04  d E =-.111705E+04  mag=     1.0000
  11 F= -.11170387E+04 E0= -.11170387E+04  d E =-.111704E+04  mag=     1.0000
  12 F= -.11170535E+04 E0= -.11170535E+04  d E =-.111705E+04  mag=     1.0000
   1 F= -.11170542E+04 E0= -.11170542E+04  d E =-.822601E-27  mag=     1.0000

       N       E                     dE             d eps       ncg     rms          rms(c)
DAV:   1    -0.111705417783E+04   -0.11171E+04   -0.18841E-05   784   0.738E-03    0.274E-03
DAV:   2    -0.111705417810E+04   -0.27433E-06   -0.46562E-06   784   0.505E-03    0.247E-03
DAV:   3    -0.111705417834E+04   -0.24356E-06   -0.19334E-06   784   0.361E-03
   1 F= -.11170542E+04 E0= -.11170542E+04  d E =-.822601E-27  mag=     1.0000

  free  energy   TOTEN  =     -1117.05417834 eV
  energy  without entropy=    -1117.05417834  energy(sigma->0) =    -1117.05417834
```

It has 1 electron more than the nominal charges would give. It started from PET-MAD's structure, with the bonds round one or two ions bent to hold the extra charge, slightly shaken. In 63 steps F fell by 2.49 eV, E0 ended at −1117.0542 eV, and the largest force ended at 0.132 eV/Å. The cell's moment is 1.00 μB. The last 14 of those steps, a run of their own, and the second sampling of k took 53 min of wall time on 16 CPU cores.

Its atoms are O 1 to 48, F 49 to 56, K 57 to 80, Ca 81 to 84, Se 85 to 101 and Pb 102 to 105. These are the relaxed atoms nearest to the defect, and any others that moved far or hold much spin, with the moments that VASP found in their spheres.

| Atom | From the defect (Å) | Offset x, y, z (Å) | Moved (Å) | Moment (μB) |
|---|---|---|---|---|
| Se101 (the defect's) | 0.00 | 0.00 0.00 0.00 |  | 0.14 |
| Se89 | 2.30 | −1.03 −1.81 −0.99 | 0.67 | 0.00 |
| Se90 | 2.77 | 1.45 2.14 1.01 | 0.83 | 0.00 |
| Pb103 | 3.08 | 2.59 −1.39 −0.93 | 0.25 | 0.20 |
| O3 | 3.15 | −0.18 −2.06 −2.38 | 0.79 | 0.00 |
| O17 | 3.18 | 0.35 2.08 2.39 | 0.76 | 0.00 |
| K76 | 3.27 | −2.81 1.65 0.21 | 0.26 | 0.01 |
| O14 | 3.28 | −0.89 −3.16 −0.02 | 0.70 | 0.00 |
| K68 | 3.34 | −0.89 −0.81 3.11 | 0.12 | 0.00 |
| O13 | 3.39 | −2.62 −1.62 −1.41 | 0.24 | 0.00 |
| K61 | 3.41 | 0.29 0.89 −3.28 | 0.30 | 0.00 |
| O11 | 3.48 | 2.92 0.75 −1.74 | 0.16 | 0.07 |
| O19 | 3.67 | 1.71 −1.96 2.58 | 0.43 | 0.01 |
| O22 | 3.73 | 1.08 3.57 0.23 | 1.70 | 0.01 |
| O21 | 3.76 | 3.54 −0.68 1.09 | 0.47 | 0.10 |
| O30 | 3.93 | −2.30 1.86 −2.59 | 0.37 | 0.00 |
| O24 | 4.24 | 2.87 2.52 1.84 | 1.08 | 0.00 |
| K77 | 4.34 | −0.95 3.87 −1.71 | 0.49 | 0.00 |
| O8 | 4.79 | 2.82 −2.44 −3.00 | 0.33 | 0.14 |
| O40 | 5.13 | −2.63 3.46 2.72 | 0.42 | 0.00 |
| K69 | 5.23 | 0.35 −4.80 −2.04 | 0.38 | 0.00 |
| K57 | 5.29 | 2.72 4.05 −2.06 | 0.39 | 0.00 |
| O37 | 5.33 | 4.78 −2.07 −1.13 | 0.31 | 0.05 |
| K75 | 5.39 | −0.69 5.08 1.67 | 0.34 | 0.00 |

These pairs are much closer than any of their kind in the perfect crystal: Se–Se at 2.30 Å and Se–Se at 2.77 Å.

VASP's levels round the last filled one were these, in eV.

```
 spin component 1
 k-point     1 :       0.2300   -0.2300    0.3330
  band No.  band energies     occupation
    349      -0.6652      1.00000
    350      -0.6497      1.00000
    351      -0.5991      1.00000
    352      -0.4914      1.00000
    353      -0.3839      1.00000
    354      -0.1924      1.00000
    355       1.1110      0.00000
    356       2.4485      0.00000
    357       3.9812      0.00000
    358       4.0425      0.00000
    359       4.0730      0.00000
    360       4.1528      0.00000
 spin component 2
 k-point     1 :       0.2300   -0.2300    0.3330
  band No.  band energies     occupation
    348      -0.6709      1.00000
    349      -0.6560      1.00000
    350      -0.6459      1.00000
    351      -0.5883      1.00000
    352      -0.4820      1.00000
    353      -0.3774      1.00000
    354       0.2951      0.00000
    355       1.1191      0.00000
    356       2.5072      0.00000
    357       4.0060      0.00000
    358       4.0598      0.00000
    359       4.0848      0.00000
```

The mean potential at the atoms differs from the perfect cell's so that −0.015 eV is added to each, and the perfect cell's highest filled level, −0.549 eV, is taken away. The shares are from VASP's projections on the atoms.

| Spin | Band | Level (eV) | Filling | Atoms spanned | Largest shares |
|---|---|---|---|---|---|
| up | 353 | 0.15 | 1.00 | 13.7 | O45 14%, O43 12%, O44 11% |
| up | 354 | 0.34 | 1.00 | 9.1 | Pb103 24%, Se101 15%, O8 10% |
| up | 355 | 1.65 | 0.00 | 6.1 | Pb102 35%, O23 11%, O17 10% |
| up | 356 | 2.98 | 0.00 | 6.1 | Se101 31%, Se89 19%, O13 9% |
| down | 353 | 0.16 | 1.00 | 14 | O45 14%, O43 11%, O44 11% |
| down | 354 | 0.83 | 0.00 | 7.5 | Pb103 27%, Se101 14%, O8 14% |
| down | 355 | 1.65 | 0.00 | 6.1 | Pb102 35%, O23 11%, O17 10% |
| down | 356 | 3.04 | 0.00 | 6.1 | Se101 31%, Se89 19%, O13 9% |

VASP's potentials at the atoms were these, in eV.

```
       1 -77.9077       2 -78.0060       3 -78.5092       4 -77.8018       5 -77.8819
       6 -77.6805       7 -77.6502       8 -78.1703       9 -77.5529      10 -78.6981
      11 -78.2039      12 -78.0108      13 -78.7707      14 -78.7434      15 -78.6299
      16 -77.8640      17 -79.0846      18 -77.9806      19 -77.7912      20 -77.7347
      21 -78.1239      22 -78.3709      23 -78.6695      24 -78.4768      25 -77.3980
      26 -77.5140      27 -77.9510      28 -77.5645      29 -77.4627      30 -77.4909
      31 -77.6028      32 -77.7335      33 -77.4693      34 -77.8309      35 -77.8132
      36 -77.6245      37 -78.2537      38 -77.8735      39 -77.7615      40 -78.0090
      41 -77.4955      42 -78.4684      43 -77.4383      44 -77.2565      45 -77.4046
      46 -77.3498      47 -78.0661      48 -77.5683      49 -81.7111      50 -81.7099
      51 -83.1860      52 -82.4668      53 -81.7318      54 -81.7056      55 -82.0692
      56 -82.2011      57 -15.1914      58 -14.9604      59 -15.1413      60 -14.8204
      61 -15.2554      62 -15.2625      63 -15.1201      64 -15.0440      65 -14.6968
      66 -14.8021      67 -14.7474      68 -15.1376      69 -15.0533      70 -14.7334
      71 -15.1766      72 -14.8408      73 -14.8045      74 -15.1396      75 -15.1849
      76 -15.2884      77 -14.9386      78 -14.7131      79 -14.9139      80 -14.9336
      81 -50.2075      82 -50.6438      83 -50.1887      84 -50.7610      85 -64.1413
      86 -64.4005      87 -64.4604      88 -64.0856      89 -65.6341      90 -64.9163
      91 -64.1544      92 -64.3106      93 -63.9356      94 -63.8550      95 -63.9925
      96 -63.9779      97 -64.3104      98 -63.8556      99 -63.7621     100 -64.4545
     101 -62.1247     102-102.9257     103-102.1805     104-101.9337     105-101.8591
```

The point-charge model gives +1.143 eV for the images. Beyond 4.92 Å the 80 far atoms' potentials differ from the model's by +0.018 V, with a scatter of 0.311 V. So E_corr = 1.143 − (+3)(0.018) = +1.088 eV.

E_defect − E_perfect = −1117.0542 − (−1104.6211) = −12.433 eV.

With the second sampling of k the same atoms gave this.

```
   1 F= -.11170161E+04 E0= -.11170161E+04  d E =-.632723E-28  mag=     1.0000
```

There the difference is −1117.0161 − (−1104.6315) = −12.385 eV. The error bar is √(0.048² + 0.933² + 0.006²), which is rounded to 0.94 eV.

Against the pure elements, with E_F = 0, E_f = −12.433 + (1.088) − (−14.159) + (+3)(−1.049) = −0.33 ± 0.94 eV. It becomes −0.33 − (−0.34) = 0.00 eV when F-rich and −0.33 − (−0.25) = −0.09 eV when F-poor.

##### Charge +2

VASP printed this energy after each step of the relaxation, in eV, and then these last iterations.

```
   1 F= -.11151509E+04 E0= -.11151473E+04  d E =-.717291E-02
   1 F= -.11143156E+04 E0= -.11143104E+04  d E =-.111432E+04
   2 F= -.11154520E+04 E0= -.11154484E+04  d E =-.111545E+04
   3 F= -.11152054E+04 E0= -.11152019E+04  d E =-.111521E+04
   4 F= -.11156681E+04 E0= -.11156657E+04  d E =-.111567E+04
   5 F= -.11159140E+04 E0= -.11159139E+04  d E =-.111591E+04
   6 F= -.11161141E+04 E0= -.11161141E+04  d E =-.111611E+04
   7 F= -.11162320E+04 E0= -.11162320E+04  d E =-.111623E+04
   8 F= -.11158573E+04 E0= -.11158573E+04  d E =-.111586E+04
   9 F= -.11165977E+04 E0= -.11165977E+04  d E =-.111660E+04
  10 F= -.11164790E+04 E0= -.11164790E+04  d E =-.111648E+04
  11 F= -.11167092E+04 E0= -.11167092E+04  d E =-.111671E+04
  12 F= -.11166794E+04 E0= -.11166794E+04  d E =-.111668E+04
  13 F= -.11168014E+04 E0= -.11168014E+04  d E =-.111680E+04
  14 F= -.11168050E+04 E0= -.11168050E+04  d E =-.111680E+04
  15 F= -.11168279E+04 E0= -.11168279E+04  d E =-.111683E+04
  16 F= -.11168239E+04 E0= -.11168239E+04  d E =-.111682E+04
  17 F= -.11168357E+04 E0= -.11168357E+04  d E =-.111684E+04
  18 F= -.11168111E+04 E0= -.11168111E+04  d E =-.111681E+04
  19 F= -.11168990E+04 E0= -.11168990E+04  d E =-.111690E+04
  20 F= -.11168932E+04 E0= -.11168932E+04  d E =-.111689E+04
  21 F= -.11168949E+04 E0= -.11168949E+04  d E =-.111689E+04
  22 F= -.11168706E+04 E0= -.11168706E+04  d E =-.111687E+04
  23 F= -.11169364E+04 E0= -.11169364E+04  d E =-.111694E+04
  24 F= -.11169349E+04 E0= -.11169349E+04  d E =-.111693E+04
  25 F= -.11169488E+04 E0= -.11169488E+04  d E =-.111695E+04
  26 F= -.11169412E+04 E0= -.11169412E+04  d E =-.111694E+04
  27 F= -.11169549E+04 E0= -.11169549E+04  d E =-.111695E+04
  28 F= -.11169469E+04 E0= -.11169469E+04  d E =-.111695E+04
  29 F= -.11169629E+04 E0= -.11169629E+04  d E =-.111696E+04
  30 F= -.11169529E+04 E0= -.11169529E+04  d E =-.111695E+04
  31 F= -.11169670E+04 E0= -.11169670E+04  d E =-.111697E+04
  32 F= -.11169531E+04 E0= -.11169531E+04  d E =-.111695E+04
  33 F= -.11169702E+04 E0= -.11169702E+04  d E =-.111697E+04
  34 F= -.11169639E+04 E0= -.11169639E+04  d E =-.111696E+04
  35 F= -.11169724E+04 E0= -.11169724E+04  d E =-.111697E+04
  36 F= -.11169662E+04 E0= -.11169662E+04  d E =-.111697E+04
  37 F= -.11169740E+04 E0= -.11169740E+04  d E =-.111697E+04
  38 F= -.11169716E+04 E0= -.11169716E+04  d E =-.111697E+04
  39 F= -.11169752E+04 E0= -.11169752E+04  d E =-.111698E+04
   1 F= -.11169738E+04 E0= -.11169738E+04  d E =-.176031E-35

       N       E                     dE             d eps       ncg     rms          rms(c)
...
DAV:   3    -0.111697450424E+04    0.11589E+00   -0.29664E-01   784   0.171E+00    0.536E-01
DAV:   4    -0.111697786832E+04   -0.33641E-02   -0.15642E-01   920   0.898E-01    0.497E-01
DAV:   5    -0.111697467439E+04    0.31939E-02   -0.36873E-02   864   0.459E-01    0.173E-01
DAV:   6    -0.111697441067E+04    0.26372E-03   -0.54471E-03   784   0.200E-01    0.130E-01
DAV:   7    -0.111697382093E+04    0.58974E-03   -0.16107E-03   648   0.167E-01    0.528E-02
DAV:   8    -0.111697379654E+04    0.24385E-04   -0.18966E-03   856   0.129E-01
   1 F= -.11169738E+04 E0= -.11169738E+04  d E =-.176031E-35

  free  energy   TOTEN  =     -1116.97379654 eV
  energy  without entropy=    -1116.97379654  energy(sigma->0) =    -1116.97379654
```

It has 2 electrons more than the nominal charges would give. It started from PET-MAD's structure, slightly shaken. In 41 steps F fell by 1.82 eV, E0 ended at −1116.9738 eV, and the largest force ended at 0.091 eV/Å. Its electrons are even in number, and this run had no unpaired spins. The relaxation and the second sampling of k took 102 min of wall time on 16 CPU cores.

Its atoms are O 1 to 48, F 49 to 56, K 57 to 80, Ca 81 to 84, Se 85 to 101 and Pb 102 to 105. These are the relaxed atoms nearest to the defect, and any others that moved far.

| Atom | From the defect (Å) | Offset x, y, z (Å) | Moved (Å) |
|---|---|---|---|
| Se101 (the defect's) | 0.00 | 0.00 0.00 0.00 |  |
| Se89 | 2.25 | −0.55 −2.12 −0.50 | 0.43 |
| Se90 | 2.88 | 2.10 1.34 1.45 | 0.79 |
| O22 | 2.98 | 1.42 2.56 0.54 | 1.25 |
| K76 | 3.00 | −2.58 1.30 0.84 | 0.56 |
| O3 | 3.15 | 0.29 −2.51 −1.87 | 0.68 |
| K61 | 3.15 | 0.86 0.39 −3.01 | 0.39 |
| O14 | 3.22 | −0.09 −3.14 0.72 | 0.08 |
| O17 | 3.27 | 0.98 1.29 2.84 | 0.76 |
| O13 | 3.37 | −2.15 −2.46 −0.82 | 0.13 |
| K68 | 3.56 | −0.34 −1.30 3.30 | 0.13 |
| K77 | 3.59 | −0.46 3.30 −1.32 | 0.47 |
| Pb103 | 3.63 | 3.03 −1.96 −0.38 | 0.16 |
| O11 | 3.64 | 3.37 0.19 −1.36 | 0.12 |
| O24 | 4.59 | 3.37 2.10 2.29 | 1.06 |
| O40 | 4.87 | −2.10 2.99 3.23 | 0.31 |
| O8 | 5.16 | 3.28 −3.06 −2.55 | 0.39 |
| O48 | 5.60 | −4.86 2.31 1.55 | 0.32 |
| O37 | 5.86 | 0.20 5.81 −0.73 | 0.30 |
| F51 | 5.97 | 2.11 4.03 3.87 | 0.43 |
| O38 | 6.16 | 2.16 5.67 1.07 | 0.48 |
| O43 | 6.38 | −5.21 −2.11 3.00 | 0.33 |
| O23 | 6.86 | 4.01 1.87 5.25 | 0.56 |
| O16 | 7.42 | −4.21 −4.89 3.67 | 0.48 |

These pairs are much closer than any of their kind in the perfect crystal: Se–Se at 2.25 Å and Se–Se at 2.88 Å.

VASP's levels round the last filled one were these, in eV.

```
 k-point     1 :       0.2300   -0.2300    0.3330
  band No.  band energies     occupation
    349      -0.6594      2.00000
    350      -0.6282      2.00000
    351      -0.5903      2.00000
    352      -0.5221      2.00000
    353      -0.4687      2.00000
    354      -0.3973      2.00000
    355       1.1180      0.00000
    356       2.7518      0.00000
    357       3.8749      0.00000
    358       4.0444      0.00000
    359       4.1122      0.00000
    360       4.1589      0.00000
```

The mean potential at the atoms differs from the perfect cell's so that −0.030 eV is added to each, and the perfect cell's highest filled level, −0.549 eV, is taken away. The shares are from VASP's projections on the atoms.

| Band | Level (eV) | Filling | Atoms spanned | Largest shares |
|---|---|---|---|---|
| 354 | 0.12 | 1.00 | 13.1 | Se101 21%, Pb103 9%, O8 8% |
| 355 | 1.64 | 0.00 | 5.9 | Pb102 36%, O17 12%, O23 10% |
| 356 | 3.27 | 0.00 | 5.7 | Se101 32%, Se89 21%, O13 11% |

VASP's potentials at the atoms were these, in eV.

```
       1 -77.8488       2 -77.9727       3 -78.4062       4 -77.6699       5 -77.9475
       6 -77.5175       7 -77.4994       8 -77.6259       9 -77.3499      10 -78.7482
      11 -77.8484      12 -78.1097      13 -78.6674      14 -78.6277      15 -78.5816
      16 -78.0279      17 -79.0226      18 -78.1270      19 -77.6807      20 -77.5574
      21 -77.6095      22 -78.1958      23 -78.7682      24 -78.2845      25 -77.5248
      26 -77.6495      27 -77.8042      28 -77.5512      29 -77.4723      30 -77.3880
      31 -77.6425      32 -77.7745      33 -77.4839      34 -77.8729      35 -77.8310
      36 -77.6230      37 -78.0330      38 -77.8461      39 -77.8463      40 -78.0953
      41 -77.6444      42 -78.4509      43 -77.5786      44 -77.3517      45 -77.5000
      46 -77.5422      47 -78.0608      48 -77.7390      49 -81.7528      50 -81.8273
      51 -83.1983      52 -82.1421      53 -81.8460      54 -81.7989      55 -82.0031
      56 -82.2152      57 -15.3453      58 -15.0486      59 -15.1285      60 -14.9069
      61 -15.2235      62 -15.3337      63 -15.2290      64 -15.0550      65 -14.6442
      66 -14.7022      67 -14.8792      68 -15.1304      69 -15.1320      70 -14.7698
      71 -15.1914      72 -14.9013      73 -14.8108      74 -15.3051      75 -15.2406
      76 -15.0941      77 -14.7372      78 -14.7005      79 -14.9550      80 -15.1018
      81 -50.2998      82 -50.4983      83 -50.2134      84 -50.6878      85 -63.9815
      86 -64.3634      87 -64.5599      88 -63.8893      89 -65.6229      90 -64.6558
      91 -63.9422      92 -64.4590      93 -63.9189      94 -63.9686      95 -64.0150
      96 -64.0052      97 -64.2238      98 -64.0575      99 -63.8760     100 -64.4980
     101 -61.5080     102-102.9648     103-101.8067     104-102.0179     105-101.9044
```

The point-charge model gives +0.508 eV for the images. Beyond 4.92 Å the 76 far atoms' potentials differ from the model's by +0.012 V, with a scatter of 0.304 V. So E_corr = 0.508 − (+2)(0.012) = +0.484 eV.

E_defect − E_perfect = −1116.9738 − (−1104.6211) = −12.353 eV.

With the second sampling of k the same atoms gave this.

```
   1 F= -.11169518E+04 E0= -.11169518E+04  d E =-.221626E-12
```

There the difference is −1116.9518 − (−1104.6315) = −12.320 eV. The error bar is √(0.032² + 0.608² + 0.004²), which is rounded to 0.61 eV.

Against the pure elements, with E_F = 0, E_f = −12.353 + (0.484) − (−14.159) + (+2)(−1.049) = 0.19 ± 0.61 eV. It becomes 0.19 − (−0.34) = 0.53 eV when F-rich and 0.19 − (−0.25) = 0.44 eV when F-poor.

##### Its transition levels

Its lowest states cross where E_F = (−0.33 − (−0.83))/1 = 0.50 eV, from +4 to +3 and E_F = (0.19 − (−0.33))/1 = 0.53 eV, from +3 to +2.

#### The Se-on-K antisite, on site K8

##### Charge +3

VASP printed this energy after each step of the relaxation, in eV, and then these last iterations.

```
   1 F= -.11047640E+04 E0= -.11047579E+04  d E =-.122826E-01
   1 F= -.11053036E+04 E0= -.11053014E+04  d E =-.110530E+04
   2 F= -.11062467E+04 E0= -.11062467E+04  d E =-.110625E+04
   3 F= -.11059614E+04 E0= -.11059614E+04  d E =-.110596E+04
   4 F= -.11068480E+04 E0= -.11068480E+04  d E =-.110685E+04
   5 F= -.11071185E+04 E0= -.11071185E+04  d E =-.110712E+04
   6 F= -.11074139E+04 E0= -.11074139E+04  d E =-.110741E+04
   7 F= -.11078145E+04 E0= -.11078145E+04  d E =-.110781E+04
   8 F= -.11077204E+04 E0= -.11077204E+04  d E =-.110772E+04
   9 F= -.11083819E+04 E0= -.11083819E+04  d E =-.110838E+04
  10 F= -.11082273E+04 E0= -.11082273E+04  d E =-.110823E+04
  11 F= -.11086202E+04 E0= -.11086202E+04  d E =-.110862E+04
  12 F= -.11087141E+04 E0= -.11087141E+04  d E =-.110871E+04
  13 F= -.11085782E+04 E0= -.11085782E+04  d E =-.110858E+04
  14 F= -.11088765E+04 E0= -.11088765E+04  d E =-.110888E+04
  15 F= -.11089673E+04 E0= -.11089673E+04  d E =-.110897E+04
  16 F= -.11085930E+04 E0= -.11085930E+04  d E =-.110859E+04
  17 F= -.11090785E+04 E0= -.11090785E+04  d E =-.110908E+04
  18 F= -.11089434E+04 E0= -.11089434E+04  d E =-.110894E+04
  19 F= -.11091885E+04 E0= -.11091885E+04  d E =-.110919E+04
  20 F= -.11091300E+04 E0= -.11091300E+04  d E =-.110913E+04
  21 F= -.11092397E+04 E0= -.11092397E+04  d E =-.110924E+04
  22 F= -.11092662E+04 E0= -.11092662E+04  d E =-.110927E+04
  23 F= -.11092457E+04 E0= -.11092457E+04  d E =-.110925E+04
  24 F= -.11092947E+04 E0= -.11092947E+04  d E =-.110929E+04
  25 F= -.11093075E+04 E0= -.11093075E+04  d E =-.110931E+04
  26 F= -.11093069E+04 E0= -.11093069E+04  d E =-.110931E+04
  27 F= -.11093183E+04 E0= -.11093183E+04  d E =-.110932E+04
  28 F= -.11093090E+04 E0= -.11093090E+04  d E =-.110931E+04
  29 F= -.11093268E+04 E0= -.11093268E+04  d E =-.110933E+04
  30 F= -.11093128E+04 E0= -.11093128E+04  d E =-.110931E+04
  31 F= -.11093265E+04 E0= -.11093265E+04  d E =-.110933E+04
  32 F= -.11092921E+04 E0= -.11092921E+04  d E =-.110929E+04
  33 F= -.11093351E+04 E0= -.11093351E+04  d E =-.110934E+04
  34 F= -.11093279E+04 E0= -.11093279E+04  d E =-.110933E+04
  35 F= -.11093367E+04 E0= -.11093367E+04  d E =-.110934E+04
  36 F= -.11093265E+04 E0= -.11093265E+04  d E =-.110933E+04
  37 F= -.11093385E+04 E0= -.11093385E+04  d E =-.110934E+04
  38 F= -.11093292E+04 E0= -.11093292E+04  d E =-.110933E+04
  39 F= -.11093398E+04 E0= -.11093398E+04  d E =-.110934E+04
  40 F= -.11093319E+04 E0= -.11093319E+04  d E =-.110933E+04
   1 F= -.11093319E+04 E0= -.11093319E+04  d E =-.325322E-59

       N       E                     dE             d eps       ncg     rms          rms(c)
DAV:   1    -0.110933190543E+04   -0.11093E+04   -0.56122E-04   496   0.825E-02    0.355E-02
DAV:   2    -0.110933186966E+04    0.35771E-04   -0.18854E-04   400   0.468E-02    0.204E-02
DAV:   3    -0.110933187932E+04   -0.96601E-05   -0.31287E-04   464   0.391E-02    0.172E-02
DAV:   4    -0.110933186972E+04    0.96052E-05   -0.56958E-05   400   0.260E-02
   1 F= -.11093319E+04 E0= -.11093319E+04  d E =-.325322E-59

  free  energy   TOTEN  =     -1109.33186972 eV
  energy  without entropy=    -1109.33186972  energy(sigma->0) =    -1109.33186972
```

At this charge every ion could keep its nominal one. It started from the perfect crystal's positions, slightly shaken. In 42 steps F fell by 4.57 eV, E0 ended at −1109.3319 eV, and the largest force ended at 0.240 eV/Å. Its electrons are even in number, and this run had no unpaired spins. The relaxation and the second sampling of k took 83 min of wall time on 16 CPU cores.

Its atoms are O 1 to 48, F 49 to 56, K 57 to 79, Ca 80 to 83, Se 84 to 100 and Pb 101 to 104. These are the relaxed atoms nearest to the defect, and any others that moved far.

| Atom | From the defect (Å) | Offset x, y, z (Å) | Moved (Å) |
|---|---|---|---|
| Se84 (the defect's) | 0.00 | 0.00 0.00 0.00 | 0.72 |
| O24 | 1.83 | −1.62 0.68 0.48 | 0.48 |
| O21 | 1.84 | −0.41 −1.73 0.48 | 0.72 |
| F56 | 2.57 | 0.24 2.47 −0.65 | 0.28 |
| O11 | 3.19 | −1.53 −0.94 −2.64 | 0.23 |
| Se90 | 3.21 | −3.19 −0.12 −0.29 | 0.18 |
| Se91 | 3.23 | −1.30 −2.07 2.10 | 0.26 |
| Se92 | 3.34 | 0.83 0.68 3.17 | 0.12 |
| Ca83 | 3.43 | −1.03 3.10 1.05 | 0.18 |
| O16 | 3.44 | 0.58 2.23 2.56 | 0.38 |
| O46 | 3.72 | 3.49 0.93 −0.87 | 0.55 |
| O6 | 3.74 | 0.56 0.41 −3.68 | 0.25 |
| Se97 | 3.77 | 2.00 −2.92 −1.30 | 0.11 |
| K57 | 3.86 | −1.56 2.22 −2.75 | 0.29 |
| O41 | 3.89 | 3.49 0.23 1.71 | 0.72 |
| O22 | 4.08 | −3.71 1.10 −1.29 | 0.55 |
| O20 | 4.13 | −0.14 −2.95 2.88 | 0.42 |
| Se98 | 4.41 | 4.40 0.01 0.17 | 0.42 |
| O38 | 4.78 | 2.61 −4.00 −0.13 | 0.43 |
| O48 | 5.85 | 5.75 0.96 0.53 | 0.44 |
| F55 | 6.13 | 4.74 2.77 2.71 | 0.45 |
| O31 | 6.30 | −1.11 3.23 −5.29 | 0.32 |
| O14 | 6.34 | −4.81 −4.12 −0.14 | 0.34 |
| O40 | 6.77 | −1.62 −6.07 2.51 | 0.47 |

VASP's levels round the last filled one were these, in eV.

```
 k-point     1 :       0.2300   -0.2300    0.3330
  band No.  band energies     occupation
    345      -0.6195      2.00000
    346      -0.5948      2.00000
    347      -0.5316      2.00000
    348      -0.5032      2.00000
    349      -0.4511      2.00000
    350       0.2101      2.00000
    351       1.0287      0.00000
    352       2.5073      0.00000
    353       3.0751      0.00000
    354       3.5892      0.00000
    355       3.9123      0.00000
    356       4.0104      0.00000
```

The mean potential at the atoms differs from the perfect cell's so that +0.016 eV is added to each, and the perfect cell's highest filled level, −0.549 eV, is taken away. The shares are from VASP's projections on the atoms.

| Band | Level (eV) | Filling | Atoms spanned | Largest shares |
|---|---|---|---|---|
| 349 | 0.11 | 1.00 | 13.9 | O6 15%, O11 12%, Se85 11% |
| 350 | 0.78 | 1.00 | 3.5 | Se84 51%, O21 9%, O24 7% |
| 351 | 1.59 | 0.00 | 6.1 | Pb103 34%, O41 12%, O47 10% |
| 352 | 3.07 | 0.00 | 6.2 | Se84 27%, Se90 22%, O24 16% |
| 353 | 3.64 | 0.00 | 8.8 | Se91 22%, Se84 16%, O21 13% |
| 354 | 4.15 | 0.00 | 9.4 | Se84 21%, O24 17%, Se90 15% |

VASP's potentials at the atoms were these, in eV.

```
       1 -77.5313       2 -77.6628       3 -77.7282       4 -77.4022       5 -77.4738
       6 -77.2655       7 -77.5578       8 -77.7934       9 -77.4148      10 -78.0202
      11 -77.6363      12 -77.6359      13 -77.9152      14 -77.8675      15 -77.9348
      16 -78.0192      17 -78.5565      18 -78.5511      19 -78.5846      20 -78.4643
      21 -79.5513      22 -78.5426      23 -78.1352      24 -79.8236      25 -77.8556
      26 -77.9411      27 -77.6246      28 -77.6592      29 -77.8897      30 -77.5553
      31 -77.5120      32 -77.7164      33 -77.3579      34 -78.6652      35 -77.9337
      36 -78.0222      37 -77.7828      38 -77.7135      39 -78.5739      40 -78.2621
      41 -78.9375      42 -78.2597      43 -77.5370      44 -77.3924      45 -77.4578
      46 -78.0825      47 -78.8866      48 -78.1845      49 -81.6839      50 -81.7068
      51 -82.1863      52 -82.0753      53 -81.5958      54 -81.7913      55 -83.2356
      56 -82.2944      57 -15.0222      58 -14.9648      59 -15.0889      60 -14.7834
      61 -14.7727      62 -15.4097      63 -15.2319      64 -14.4462      65 -14.9511
      66 -14.7952      67 -15.3457      68 -15.3258      69 -14.8957      70 -15.0760
      71 -14.8666      72 -15.1115      73 -15.1912      74 -15.3262      75 -15.1641
      76 -14.5218      77 -14.7535      78 -14.8472      79 -15.2366      80 -50.1003
      81 -50.9198      82 -50.2324      83 -50.7554      84 -63.4219      85 -63.7166
      86 -63.9747      87 -64.0540      88 -63.9373      89 -64.2012      90 -64.9377
      91 -64.9193      92 -64.4627      93 -63.9930      94 -64.3236      95 -64.4646
      96 -63.8847      97 -64.0501      98 -64.6155      99 -63.8240     100 -64.6480
     101-102.0798     102-101.6954     103-102.9696     104-101.7713
```

The point-charge model gives +1.143 eV for the images. Beyond 4.92 Å the 73 far atoms' potentials differ from the model's by +0.054 V, with a scatter of 0.328 V. So E_corr = 1.143 − (+3)(0.054) = +0.982 eV.

E_defect − E_perfect = −1109.3319 − (−1104.6211) = −4.711 eV.

With the second sampling of k the same atoms gave this.

```
   1 F= -.11093017E+04 E0= -.11093017E+04  d E =-.341017E-15
```

There the difference is −1109.3017 − (−1104.6315) = −4.670 eV. The error bar is √(0.040² + 0.985² + 0.014²), which is rounded to 0.99 eV.

Against the pure elements, with E_F = 0, E_f = −4.711 + (0.982) + (−5.710) − (−14.159) + (+3)(−1.049) = 1.57 ± 0.99 eV. It becomes 1.57 + (−2.90) − (−0.34) = −0.99 eV when F-rich and 1.57 + (−2.45) − (−0.25) = −0.63 eV when F-poor.

##### Charge +2

VASP printed this energy after each step of the relaxation, in eV, and then these last iterations.

```
   1 F= -.11057133E+04 E0= -.11057105E+04  d E =-.568218E-02  mag=     1.0000
   1 F= -.11049286E+04 E0= -.11049286E+04  d E =-.110493E+04  mag=     1.0000
   2 F= -.11061492E+04 E0= -.11061491E+04  d E =-.110615E+04  mag=     1.0000
   3 F= -.11064011E+04 E0= -.11064011E+04  d E =-.110640E+04  mag=     1.0000
   4 F= -.11062361E+04 E0= -.11062361E+04  d E =-.110624E+04  mag=     1.0000
   5 F= -.11065726E+04 E0= -.11065726E+04  d E =-.110657E+04  mag=     1.0000
   6 F= -.11066678E+04 E0= -.11066678E+04  d E =-.110667E+04  mag=     1.0000
   7 F= -.11066904E+04 E0= -.11066904E+04  d E =-.110669E+04  mag=     1.0000
   8 F= -.11067204E+04 E0= -.11067204E+04  d E =-.110672E+04  mag=     1.0000
   9 F= -.11067353E+04 E0= -.11067353E+04  d E =-.110674E+04  mag=     1.0000
  10 F= -.11067541E+04 E0= -.11067541E+04  d E =-.110675E+04  mag=     1.0000
  11 F= -.11067566E+04 E0= -.11067566E+04  d E =-.110676E+04  mag=     1.0000
  12 F= -.11067765E+04 E0= -.11067765E+04  d E =-.110678E+04  mag=     1.0000
  13 F= -.11067766E+04 E0= -.11067766E+04  d E =-.110678E+04  mag=     1.0000
  14 F= -.11067914E+04 E0= -.11067914E+04  d E =-.110679E+04  mag=     1.0000
  15 F= -.11067881E+04 E0= -.11067881E+04  d E =-.110679E+04  mag=     1.0000
  16 F= -.11068008E+04 E0= -.11068008E+04  d E =-.110680E+04  mag=     1.0000
  17 F= -.11067970E+04 E0= -.11067970E+04  d E =-.110680E+04  mag=     1.0000
  18 F= -.11068099E+04 E0= -.11068099E+04  d E =-.110681E+04  mag=     1.0000
  19 F= -.11067996E+04 E0= -.11067996E+04  d E =-.110680E+04  mag=     1.0000
  20 F= -.11068166E+04 E0= -.11068166E+04  d E =-.110682E+04  mag=     1.0000
  21 F= -.11068051E+04 E0= -.11068051E+04  d E =-.110681E+04  mag=     1.0000
  22 F= -.11068205E+04 E0= -.11068205E+04  d E =-.110682E+04  mag=     1.0000
  23 F= -.11067926E+04 E0= -.11067926E+04  d E =-.110679E+04  mag=     1.0000
  24 F= -.11068269E+04 E0= -.11068269E+04  d E =-.110683E+04  mag=     1.0000
  25 F= -.11068298E+04 E0= -.11068298E+04  d E =-.110683E+04  mag=     1.0000
  26 F= -.11068309E+04 E0= -.11068309E+04  d E =-.110683E+04  mag=     1.0000
  27 F= -.11068275E+04 E0= -.11068275E+04  d E =-.110683E+04  mag=     1.0000
  28 F= -.11068339E+04 E0= -.11068339E+04  d E =-.110683E+04  mag=     1.0000
  29 F= -.11068070E+04 E0= -.11068070E+04  d E =-.110681E+04  mag=     1.0000
  30 F= -.11068356E+04 E0= -.11068356E+04  d E =-.110684E+04  mag=     1.0000
  31 F= -.11068335E+04 E0= -.11068335E+04  d E =-.110683E+04  mag=     1.0000
  32 F= -.11068349E+04 E0= -.11068349E+04  d E =-.110683E+04  mag=     1.0000
   1 F= -.11068352E+04 E0= -.11068352E+04  d E =-.264578E-18  mag=     1.0000

       N       E                     dE             d eps       ncg     rms          rms(c)
DAV:   1    -0.110683515818E+04   -0.11068E+04   -0.61271E-06   800   0.533E-03    0.196E-03
DAV:   2    -0.110683515849E+04   -0.30988E-06   -0.13317E-06   760   0.345E-03    0.202E-03
DAV:   3    -0.110683515851E+04   -0.18357E-07   -0.66121E-07   752   0.201E-03
   1 F= -.11068352E+04 E0= -.11068352E+04  d E =-.264578E-18  mag=     1.0000

  free  energy   TOTEN  =     -1106.83515851 eV
  energy  without entropy=    -1106.83515851  energy(sigma->0) =    -1106.83515851
```

It has 1 electron more than the nominal charges would give. It started from the perfect crystal's positions, with the bonds round one or two ions bent to hold the extra charge, slightly shaken. In 34 steps F fell by 1.12 eV, E0 ended at −1106.8352 eV, and the largest force ended at 0.117 eV/Å. The cell's moment is 1.00 μB. The relaxation and the second sampling of k took 148 min of wall time on 16 CPU cores.

Its atoms are O 1 to 48, F 49 to 56, K 57 to 79, Ca 80 to 83, Se 84 to 100 and Pb 101 to 104. These are the relaxed atoms nearest to the defect, and any others that moved far or hold much spin, with the moments that VASP found in their spheres.

| Atom | From the defect (Å) | Offset x, y, z (Å) | Moved (Å) | Moment (μB) |
|---|---|---|---|---|
| Se84 (the defect's) | 0.00 | 0.00 0.00 0.00 | 0.38 | 1.37 |
| O21 | 2.52 | −0.48 −2.22 1.08 | 0.07 | 0.24 |
| O24 | 2.56 | −2.17 1.07 0.85 | 0.18 | 0.21 |
| O11 | 2.70 | −1.56 −0.67 −2.10 | 0.10 | 0.15 |
| O6 | 3.34 | 0.47 0.58 −3.26 | 0.21 | 0.02 |
| F56 | 3.35 | 0.07 3.33 −0.38 | 0.39 | −0.04 |
| Se90 | 3.46 | −3.45 −0.01 0.34 | 0.10 | −0.01 |
| Se97 | 3.51 | 1.87 −2.88 −0.74 | 0.24 | 0.02 |
| O41 | 3.52 | 2.99 0.35 1.83 | 0.35 | −0.15 |
| Se91 | 3.54 | −1.59 −2.03 2.43 | 0.08 | −0.01 |
| O37 | 3.62 | 0.50 −3.13 −1.74 | 0.38 | −0.02 |
| Pb102 | 3.62 | −1.93 −2.83 −1.16 | 0.12 | −0.01 |
| O46 | 3.64 | 3.36 1.22 −0.69 | 0.53 | 0.01 |
| Se92 | 3.65 | 0.45 0.86 3.52 | 0.13 | 0.01 |
| O27 | 4.62 | 3.10 −2.81 −1.95 | 0.47 | −0.14 |
| O38 | 4.92 | 2.13 −4.43 −0.11 | 0.35 | 0.02 |
| O48 | 5.59 | 5.40 1.05 1.02 | 0.44 | −0.02 |
| Pb104 | 5.74 | 0.36 5.60 −1.21 | 0.17 | −0.23 |
| Pb103 | 5.75 | 4.17 0.80 3.88 | 0.12 | −0.21 |
| O45 | 6.43 | 1.54 6.19 0.82 | 0.29 | −0.15 |
| O42 | 7.23 | −5.60 0.91 4.47 | 0.38 | −0.03 |
| O47 | 8.00 | 6.47 0.78 4.63 | 0.43 | −0.14 |

VASP's levels round the last filled one were these, in eV.

```
 spin component 1
 k-point     1 :       0.2300   -0.2300    0.3330
  band No.  band energies     occupation
    346      -0.7439      1.00000
    347      -0.7109      1.00000
    348      -0.6632      1.00000
    349      -0.6261      1.00000
    350      -0.5471      1.00000
    351      -0.5261      1.00000
    352       0.2821      0.00000
    353       0.3466      0.00000
    354       3.9640      0.00000
    355       4.0563      0.00000
    356       4.1491      0.00000
    357       4.2386      0.00000
 spin component 2
 k-point     1 :       0.2300   -0.2300    0.3330
  band No.  band energies     occupation
    345      -0.7506      1.00000
    346      -0.7164      1.00000
    347      -0.6688      1.00000
    348      -0.6421      1.00000
    349      -0.2779      1.00000
    350      -0.2044      1.00000
    351       1.0000      0.00000
    352       1.3106      0.00000
    353       1.3901      0.00000
    354       3.9585      0.00000
    355       4.0560      0.00000
    356       4.1427      0.00000
```

The mean potential at the atoms differs from the perfect cell's so that −0.012 eV is added to each, and the perfect cell's highest filled level, −0.549 eV, is taken away. The shares are from VASP's projections on the atoms.

| Spin | Band | Level (eV) | Filling | Atoms spanned | Largest shares |
|---|---|---|---|---|---|
| up | 351 | 0.01 | 1.00 | 5.6 | Se84 35%, O21 20%, O24 10% |
| up | 352 | 0.82 | 0.00 | 13.4 | Pb103 18%, Pb104 10%, O41 9% |
| up | 353 | 0.88 | 0.00 | 12.8 | Pb104 20%, Pb103 10%, O45 8% |
| down | 349 | 0.26 | 1.00 | 16.7 | Pb104 15%, Pb103 11%, O27 7% |
| down | 350 | 0.33 | 1.00 | 17.2 | Pb103 14%, Pb104 12%, O41 6% |
| down | 351 | 1.54 | 0.00 | 2.1 | Se84 67%, O11 15%, O24 3% |
| down | 352 | 1.85 | 0.00 | 2.3 | Se84 63%, O24 20%, O11 3% |
| down | 353 | 1.93 | 0.00 | 2.4 | Se84 60%, O21 25% |

VASP's potentials at the atoms were these, in eV.

```
       1 -77.5535       2 -77.6692       3 -77.9655       4 -77.7552       5 -77.5080
       6 -77.6475       7 -77.6604       8 -77.8591       9 -77.4905      10 -77.8653
      11 -78.2395      12 -77.6452      13 -78.2188      14 -78.0080      15 -77.9248
      16 -77.9846      17 -77.9101      18 -78.2108      19 -77.8789      20 -77.7166
      21 -78.2716      22 -77.8039      23 -77.9768      24 -78.3365      25 -77.6637
      26 -77.8027      27 -78.3074      28 -77.8690      29 -77.6370      30 -77.7430
      31 -77.7682      32 -78.1510      33 -77.6611      34 -78.1212      35 -78.2729
      36 -77.7717      37 -78.1094      38 -77.9594      39 -78.1628      40 -78.0167
      41 -78.2768      42 -78.1384      43 -77.8828      44 -77.8147      45 -78.2289
      46 -77.8103      47 -78.3663      48 -77.9219      49 -81.7981      50 -81.8147
      51 -82.0026      52 -82.2261      53 -81.7780      54 -81.7393      55 -82.4463
      56 -82.6685      57 -15.2996      58 -14.8607      59 -15.1342      60 -14.9941
      61 -14.9000      62 -15.2647      63 -15.2365      64 -14.6128      65 -14.7825
      66 -14.9532      67 -15.3395      68 -15.3087      69 -14.9829      70 -15.1622
      71 -15.0128      72 -15.1599      73 -15.2830      74 -15.3365      75 -15.2495
      76 -14.7668      77 -14.7615      78 -14.9601      79 -15.1932      80 -50.2576
      81 -50.5807      82 -50.2773      83 -50.6159      84 -63.0384      85 -64.0957
      86 -64.0075      87 -64.0345      88 -64.0348      89 -64.3888      90 -64.3075
      91 -64.2323      92 -64.3582      93 -64.2175      94 -64.1435      95 -64.1723
      96 -64.1827      97 -64.3943      98 -64.2902      99 -64.2459     100 -64.4372
     101-101.8991     102-102.0245     103-102.1828     104-102.1853
```

The point-charge model gives +0.508 eV for the images. Beyond 4.92 Å the 74 far atoms' potentials differ from the model's by +0.039 V, with a scatter of 0.157 V. So E_corr = 0.508 − (+2)(0.039) = +0.429 eV.

E_defect − E_perfect = −1106.8352 − (−1104.6211) = −2.214 eV.

With the second sampling of k the same atoms gave this.

```
   1 F= -.11067799E+04 E0= -.11067799E+04  d E =-.108369E-12  mag=     1.0000
```

There the difference is −1106.7799 − (−1104.6315) = −2.148 eV. The error bar is √(0.066² + 0.313² + 0.006²), which is rounded to 0.32 eV.

Against the pure elements, with E_F = 0, E_f = −2.214 + (0.429) + (−5.710) − (−14.159) + (+2)(−1.049) = 4.57 ± 0.32 eV. It becomes 4.57 + (−2.90) − (−0.34) = 2.00 eV when F-rich and 4.57 + (−2.45) − (−0.25) = 2.36 eV when F-poor.

##### Charge +1

VASP printed this energy after each step of the relaxation, in eV, and then these last iterations.

```
   1 F= -.11057679E+04 E0= -.11057606E+04  d E =-.146396E-01
   1 F= -.11063059E+04 E0= -.11063059E+04  d E =-.110631E+04
   2 F= -.11068015E+04 E0= -.11068015E+04  d E =-.110680E+04
   3 F= -.11069641E+04 E0= -.11069641E+04  d E =-.110696E+04
   4 F= -.11073229E+04 E0= -.11073229E+04  d E =-.110732E+04
   5 F= -.11079326E+04 E0= -.11079326E+04  d E =-.110793E+04
   6 F= -.11083500E+04 E0= -.11083500E+04  d E =-.110835E+04
   7 F= -.11083348E+04 E0= -.11083348E+04  d E =-.110833E+04
   8 F= -.11085823E+04 E0= -.11085823E+04  d E =-.110858E+04
   9 F= -.11083268E+04 E0= -.11083268E+04  d E =-.110833E+04
  10 F= -.11088470E+04 E0= -.11088470E+04  d E =-.110885E+04
  11 F= -.11086906E+04 E0= -.11086906E+04  d E =-.110869E+04
  12 F= -.11089560E+04 E0= -.11089560E+04  d E =-.110896E+04
  13 F= -.11090106E+04 E0= -.11090106E+04  d E =-.110901E+04
  14 F= -.11089886E+04 E0= -.11089886E+04  d E =-.110899E+04
  15 F= -.11090487E+04 E0= -.11090487E+04  d E =-.110905E+04
  16 F= -.11090587E+04 E0= -.11090587E+04  d E =-.110906E+04
  17 F= -.11090694E+04 E0= -.11090694E+04  d E =-.110907E+04
  18 F= -.11090773E+04 E0= -.11090773E+04  d E =-.110908E+04
  19 F= -.11090887E+04 E0= -.11090887E+04  d E =-.110909E+04
  20 F= -.11090965E+04 E0= -.11090965E+04  d E =-.110910E+04
  21 F= -.11090969E+04 E0= -.11090969E+04  d E =-.110910E+04
  22 F= -.11091112E+04 E0= -.11091112E+04  d E =-.110911E+04
  23 F= -.11091124E+04 E0= -.11091124E+04  d E =-.110911E+04
  24 F= -.11091239E+04 E0= -.11091239E+04  d E =-.110912E+04
  25 F= -.11091178E+04 E0= -.11091178E+04  d E =-.110912E+04
  26 F= -.11091353E+04 E0= -.11091353E+04  d E =-.110914E+04
  27 F= -.11091286E+04 E0= -.11091286E+04  d E =-.110913E+04
  28 F= -.11091447E+04 E0= -.11091447E+04  d E =-.110914E+04
  29 F= -.11091347E+04 E0= -.11091347E+04  d E =-.110913E+04
  30 F= -.11091506E+04 E0= -.11091506E+04  d E =-.110915E+04
  31 F= -.11091374E+04 E0= -.11091374E+04  d E =-.110914E+04
  32 F= -.11091563E+04 E0= -.11091563E+04  d E =-.110916E+04
  33 F= -.11091468E+04 E0= -.11091468E+04  d E =-.110915E+04
  34 F= -.11091601E+04 E0= -.11091601E+04  d E =-.110916E+04
  35 F= -.11091516E+04 E0= -.11091516E+04  d E =-.110915E+04
  36 F= -.11091625E+04 E0= -.11091625E+04  d E =-.110916E+04
  37 F= -.11091565E+04 E0= -.11091565E+04  d E =-.110916E+04
  38 F= -.11091644E+04 E0= -.11091644E+04  d E =-.110916E+04
  39 F= -.11091613E+04 E0= -.11091613E+04  d E =-.110916E+04
  40 F= -.11091653E+04 E0= -.11091653E+04  d E =-.110917E+04
  41 F= -.11091620E+04 E0= -.11091620E+04  d E =-.110916E+04
   1 F= -.11091659E+04 E0= -.11091659E+04  d E =-.608598E-34

       N       E                     dE             d eps       ncg     rms          rms(c)
...
DAV:   2    -0.110921701603E+04    0.87993E-01   -0.43851E-01   780   0.157E+00    0.122E+00
DAV:   3    -0.110916501143E+04    0.52005E-01   -0.15399E-01   768   0.117E+00    0.397E-01
DAV:   4    -0.110916788147E+04   -0.28700E-02   -0.69466E-02   928   0.564E-01    0.383E-01
DAV:   5    -0.110916617500E+04    0.17065E-02   -0.18677E-02   848   0.311E-01    0.131E-01
DAV:   6    -0.110916605405E+04    0.12095E-03   -0.24746E-03   680   0.133E-01    0.878E-02
DAV:   7    -0.110916586185E+04    0.19219E-03   -0.66088E-04   528   0.962E-02
   1 F= -.11091659E+04 E0= -.11091659E+04  d E =-.608598E-34

  free  energy   TOTEN  =     -1109.16586185 eV
  energy  without entropy=    -1109.16586185  energy(sigma->0) =    -1109.16586185
```

It has 2 electrons more than the nominal charges would give. It started from the perfect crystal's positions, slightly shaken. In 43 steps F fell by 3.40 eV, E0 ended at −1109.1659 eV, and the largest force ended at 0.039 eV/Å. Its electrons are even in number, and this run had no unpaired spins. The relaxation and the second sampling of k took 85 min of wall time on 16 CPU cores.

Its atoms are O 1 to 48, F 49 to 56, K 57 to 79, Ca 80 to 83, Se 84 to 100 and Pb 101 to 104. These are the relaxed atoms nearest to the defect, and any others that moved far.

| Atom | From the defect (Å) | Offset x, y, z (Å) | Moved (Å) |
|---|---|---|---|
| Se84 (the defect's) | 0.00 | 0.00 0.00 0.00 | 0.72 |
| O21 | 1.83 | −0.43 −1.73 0.41 | 0.81 |
| O24 | 1.83 | −1.67 0.68 0.31 | 0.36 |
| F56 | 2.59 | 0.30 2.49 −0.63 | 0.20 |
| O11 | 3.17 | −1.56 −0.95 −2.60 | 0.24 |
| Se91 | 3.23 | −1.30 −2.15 2.04 | 0.22 |
| Se90 | 3.27 | −3.24 −0.19 −0.39 | 0.29 |
| Ca83 | 3.36 | −1.01 3.02 1.08 | 0.19 |
| Se92 | 3.39 | 0.80 0.60 3.23 | 0.11 |
| O41 | 3.39 | 3.13 0.01 1.30 | 0.15 |
| O16 | 3.44 | 0.55 2.17 2.61 | 0.39 |
| O46 | 3.73 | 3.45 0.66 −1.26 | 0.17 |
| O6 | 3.83 | 0.33 0.56 −3.78 | 0.56 |
| Se97 | 3.84 | 1.97 −3.03 −1.28 | 0.07 |
| O20 | 4.13 | −0.13 −3.07 2.76 | 0.51 |
| O22 | 4.20 | −3.84 1.00 −1.36 | 0.45 |
| O19 | 4.26 | −2.40 −3.23 1.40 | 0.35 |
| O38 | 4.92 | 2.60 −4.18 −0.18 | 0.31 |
| O4 | 5.45 | −1.56 −0.58 −5.19 | 0.36 |
| O31 | 6.30 | −1.14 3.22 −5.29 | 0.38 |
| O44 | 6.81 | 2.01 5.65 3.22 | 0.39 |
| O40 | 6.91 | −1.67 −6.22 2.52 | 0.38 |
| O30 | 7.30 | −6.54 0.05 −3.25 | 0.34 |
| K62 | 7.45 | −3.09 −4.87 4.72 | 0.39 |

VASP's levels round the last filled one were these, in eV.

```
 k-point     1 :       0.2300   -0.2300    0.3330
  band No.  band energies     occupation
    346      -0.6414      2.00000
    347      -0.6239      2.00000
    348      -0.5991      2.00000
    349      -0.5278      2.00000
    350      -0.4014      2.00000
    351       0.1541      2.00000
    352       2.4725      0.00000
    353       2.9808      0.00000
    354       3.5379      0.00000
    355       3.8959      0.00000
    356       4.0372      0.00000
    357       4.1281      0.00000
```

The mean potential at the atoms differs from the perfect cell's so that −0.040 eV is added to each, and the perfect cell's highest filled level, −0.549 eV, is taken away. The shares are from VASP's projections on the atoms.

| Band | Level (eV) | Filling | Atoms spanned | Largest shares |
|---|---|---|---|---|
| 350 | 0.11 | 1.00 | 15.6 | Pb103 15%, O47 11%, O41 8% |
| 351 | 0.66 | 1.00 | 3.6 | Se84 51%, O24 8%, O21 7% |
| 352 | 2.98 | 0.00 | 6.1 | Se84 27%, Se90 23%, O24 15% |
| 353 | 3.49 | 0.00 | 7.8 | Se91 27%, O21 14%, Se84 13% |
| 354 | 4.05 | 0.00 | 8.3 | Se84 23%, O24 18%, Se90 16% |

VASP's potentials at the atoms were these, in eV.

```
       1 -77.6096       2 -77.7627       3 -77.8518       4 -77.4748       5 -77.5174
       6 -77.3715       7 -77.6913       8 -77.9800       9 -77.5370      10 -77.9882
      11 -77.7694      12 -77.6480      13 -78.0672      14 -77.9297      15 -77.9773
      16 -77.8170      17 -78.5789      18 -77.9470      19 -78.6917      20 -78.6227
      21 -79.7348      22 -78.5961      23 -77.7725      24 -79.8214      25 -77.5417
      26 -77.6264      27 -77.7319      28 -77.7398      29 -77.4636      30 -77.6287
      31 -77.6031      32 -77.7528      33 -77.4600      34 -77.7452      35 -77.9958
      36 -77.6299      37 -77.9330      38 -77.8467      39 -77.8553      40 -77.9299
      41 -77.6165      42 -78.0089      43 -77.6806      44 -77.4559      45 -77.6152
      46 -77.4948      47 -77.7888      48 -77.6679      49 -81.8265      50 -81.7799
      51 -82.3213      52 -82.1585      53 -81.7780      54 -81.9209      55 -82.0871
      56 -82.4404      57 -15.1866      58 -15.0614      59 -15.2416      60 -14.9700
      61 -14.8191      62 -15.2683      63 -15.3608      64 -14.4885      65 -14.9433
      66 -14.7166      67 -15.2886      68 -15.3571      69 -14.8724      70 -15.1430
      71 -14.9748      72 -15.1366      73 -15.2436      74 -15.4740      75 -15.3594
      76 -14.7285      77 -14.6704      78 -14.9630      79 -15.1763      80 -50.2618
      81 -50.7350      82 -50.3285      83 -50.8446      84 -63.5018      85 -63.8493
      86 -64.0977      87 -64.0871      88 -64.0910      89 -64.3307      90 -65.0079
      91 -65.0625      92 -64.1753      93 -64.0889      94 -63.9990      95 -64.0094
      96 -63.9878      97 -64.1908      98 -63.9919      99 -63.9610     100 -64.2852
     101-101.9628     102-101.9306     103-101.7887     104-101.9184
```

The point-charge model gives +0.127 eV for the images. Beyond 4.92 Å the 74 far atoms' potentials differ from the model's by −0.092 V, with a scatter of 0.099 V. So E_corr = 0.127 − (+1)(−0.092) = +0.219 eV.

E_defect − E_perfect = −1109.1659 − (−1104.6211) = −4.545 eV.

With the second sampling of k the same atoms gave this.

```
   1 F= -.11091710E+04 E0= -.11091710E+04  d E =-.329216E-14
```

There the difference is −1109.1710 − (−1104.6315) = −4.540 eV. The error bar is √(0.005² + 0.099² + 0.002²), which is rounded to 0.10 eV.

Against the pure elements, with E_F = 0, E_f = −4.545 + (0.219) + (−5.710) − (−14.159) + (+1)(−1.049) = 3.07 ± 0.10 eV. It becomes 3.07 + (−2.90) − (−0.34) = 0.51 eV when F-rich and 3.07 + (−2.45) − (−0.25) = 0.87 eV when F-poor.

##### Charge 0

VASP printed this energy after each step of the relaxation, in eV, and then these last iterations.

```
   1 F= -.11070104E+04 E0= -.11070104E+04  d E =-.116052E-34  mag=     1.0000
   1 F= -.11073077E+04 E0= -.11073077E+04  d E =-.110731E+04  mag=     1.0000
   2 F= -.11075193E+04 E0= -.11075193E+04  d E =-.110752E+04  mag=     1.0000
   3 F= -.11073757E+04 E0= -.11073757E+04  d E =-.110738E+04  mag=     1.0000
   4 F= -.11077935E+04 E0= -.11077935E+04  d E =-.110779E+04  mag=     1.0000
   5 F= -.11076880E+04 E0= -.11076880E+04  d E =-.110769E+04  mag=     1.0000
   6 F= -.11078595E+04 E0= -.11078595E+04  d E =-.110786E+04  mag=     1.0000
   7 F= -.11078699E+04 E0= -.11078699E+04  d E =-.110787E+04  mag=     1.0000
   8 F= -.11079075E+04 E0= -.11079075E+04  d E =-.110791E+04  mag=     1.0000
   9 F= -.11079025E+04 E0= -.11079025E+04  d E =-.110790E+04  mag=     1.0000
  10 F= -.11079328E+04 E0= -.11079328E+04  d E =-.110793E+04  mag=     1.0000
  11 F= -.11079316E+04 E0= -.11079316E+04  d E =-.110793E+04  mag=     1.0000
  12 F= -.11079563E+04 E0= -.11079563E+04  d E =-.110796E+04  mag=     1.0000
  13 F= -.11079462E+04 E0= -.11079462E+04  d E =-.110795E+04  mag=     1.0000
  14 F= -.11079799E+04 E0= -.11079799E+04  d E =-.110798E+04  mag=     1.0000
  15 F= -.11079682E+04 E0= -.11079682E+04  d E =-.110797E+04  mag=     1.0000
  16 F= -.11080002E+04 E0= -.11080002E+04  d E =-.110800E+04  mag=     1.0000
  17 F= -.11079904E+04 E0= -.11079904E+04  d E =-.110799E+04  mag=     1.0000
  18 F= -.11080210E+04 E0= -.11080210E+04  d E =-.110802E+04  mag=     1.0000
  19 F= -.11080057E+04 E0= -.11080057E+04  d E =-.110801E+04  mag=     1.0000
  20 F= -.11080398E+04 E0= -.11080398E+04  d E =-.110804E+04  mag=     1.0000
  21 F= -.11080175E+04 E0= -.11080175E+04  d E =-.110802E+04  mag=     1.0000
  22 F= -.11080496E+04 E0= -.11080496E+04  d E =-.110805E+04  mag=     1.0000
  23 F= -.11080566E+04 E0= -.11080566E+04  d E =-.110806E+04  mag=     1.0000
  24 F= -.11080555E+04 E0= -.11080555E+04  d E =-.110806E+04  mag=     1.0000
  25 F= -.11080562E+04 E0= -.11080562E+04  d E =-.110806E+04  mag=     1.0000
  26 F= -.11080543E+04 E0= -.11080543E+04  d E =-.110805E+04  mag=     1.0000
  27 F= -.11080642E+04 E0= -.11080642E+04  d E =-.110806E+04  mag=     1.0000
  28 F= -.11080637E+04 E0= -.11080637E+04  d E =-.110806E+04  mag=     1.0000
  29 F= -.11080740E+04 E0= -.11080740E+04  d E =-.110807E+04  mag=     1.0000
  30 F= -.11080756E+04 E0= -.11080756E+04  d E =-.110808E+04  mag=     1.0000
  31 F= -.11080818E+04 E0= -.11080818E+04  d E =-.110808E+04  mag=     1.0000
  32 F= -.11080787E+04 E0= -.11080787E+04  d E =-.110808E+04  mag=     1.0000
  33 F= -.11080928E+04 E0= -.11080928E+04  d E =-.110809E+04  mag=     1.0000
  34 F= -.11080897E+04 E0= -.11080897E+04  d E =-.110809E+04  mag=     1.0000
  35 F= -.11080972E+04 E0= -.11080972E+04  d E =-.110810E+04  mag=     1.0000
  36 F= -.11080867E+04 E0= -.11080867E+04  d E =-.110809E+04  mag=     1.0000
  37 F= -.11081067E+04 E0= -.11081067E+04  d E =-.110811E+04  mag=     1.0000
  38 F= -.11080924E+04 E0= -.11080924E+04  d E =-.110809E+04  mag=     1.0000
  39 F= -.11081138E+04 E0= -.11081138E+04  d E =-.110811E+04  mag=     1.0000
  40 F= -.11080938E+04 E0= -.11080938E+04  d E =-.110809E+04  mag=     1.0000
  41 F= -.11081166E+04 E0= -.11081166E+04  d E =-.110812E+04  mag=     1.0000
  42 F= -.11080681E+04 E0= -.11080681E+04  d E =-.110807E+04  mag=     1.0000
  43 F= -.11081216E+04 E0= -.11081216E+04  d E =-.110812E+04  mag=     1.0000
  44 F= -.11081157E+04 E0= -.11081157E+04  d E =-.110812E+04  mag=     1.0000
  45 F= -.11081172E+04 E0= -.11081172E+04  d E =-.110812E+04  mag=     1.0000
  46 F= -.11081176E+04 E0= -.11081176E+04  d E =-.110812E+04  mag=     1.0000
  47 F= -.11081250E+04 E0= -.11081250E+04  d E =-.110812E+04  mag=     1.0000
  48 F= -.11081151E+04 E0= -.11081151E+04  d E =-.110812E+04  mag=     1.0000
  49 F= -.11081235E+04 E0= -.11081235E+04  d E =-.110812E+04  mag=     1.0000
  50 F= -.11081123E+04 E0= -.11081123E+04  d E =-.110811E+04  mag=     1.0000
   1 F= -.11081127E+04 E0= -.11081127E+04  d E =-.210114E-16  mag=     1.0000

       N       E                     dE             d eps       ncg     rms          rms(c)
DAV:   1    -0.110811268453E+04   -0.11081E+04   -0.12700E-05   800   0.645E-03    0.227E-03
DAV:   2    -0.110811268510E+04   -0.56689E-06   -0.33257E-06   752   0.548E-03    0.242E-03
DAV:   3    -0.110811268530E+04   -0.20011E-06   -0.17010E-06   752   0.311E-03
   1 F= -.11081127E+04 E0= -.11081127E+04  d E =-.210114E-16  mag=     1.0000

  free  energy   TOTEN  =     -1108.11268530 eV
  energy  without entropy=    -1108.11268530  energy(sigma->0) =    -1108.11268530
```

It has 3 electrons more than the nominal charges would give. It started from PET-MAD's structure, with the bonds round one or two ions bent to hold the extra charge, slightly shaken. In 52 steps F fell by 1.10 eV, E0 ended at −1108.1127 eV, and the largest force ended at 0.255 eV/Å. The cell's moment is 1.00 μB. The relaxation and the second sampling of k took 225 min of wall time on 16 CPU cores.

Its atoms are O 1 to 48, F 49 to 56, K 57 to 79, Ca 80 to 83, Se 84 to 100 and Pb 101 to 104. These are the relaxed atoms nearest to the defect, and any others that moved far or hold much spin, with the moments that VASP found in their spheres.

| Atom | From the defect (Å) | Offset x, y, z (Å) | Moved (Å) | Moment (μB) |
|---|---|---|---|---|
| Se84 (the defect's) | 0.00 | 0.00 0.00 0.00 | 0.67 | 0.48 |
| O21 | 1.82 | −0.26 −1.72 0.53 | 0.65 | 0.09 |
| F56 | 2.82 | 0.18 2.72 −0.72 | 0.09 | 0.00 |
| Se91 | 3.16 | −1.43 −1.97 2.01 | 0.28 | 0.00 |
| O11 | 3.22 | −1.52 −0.90 −2.69 | 0.21 | 0.02 |
| O41 | 3.29 | 3.05 0.20 1.23 | 0.21 | 0.03 |
| Se92 | 3.30 | 0.63 0.73 3.16 | 0.13 | 0.01 |
| Se90 | 3.35 | −3.34 0.14 −0.14 | 0.24 | 0.01 |
| O24 | 3.40 | −2.88 1.79 −0.19 | 1.22 | 0.01 |
| O16 | 3.41 | 0.35 2.28 2.51 | 0.32 | 0.00 |
| Ca83 | 3.49 | −1.27 3.12 0.93 | 0.09 | 0.00 |
| Se97 | 3.62 | 1.88 −2.76 −1.40 | 0.21 | 0.00 |
| O6 | 3.83 | 0.54 0.43 −3.77 | 0.28 | 0.00 |
| K57 | 3.85 | −1.63 2.18 −2.72 | 0.26 | 0.00 |
| O46 | 3.89 | 3.55 0.93 −1.30 | 0.42 | 0.00 |
| O20 | 4.07 | −0.34 −2.75 2.99 | 0.36 | 0.00 |
| O19 | 4.21 | −2.39 −3.18 1.38 | 0.35 | 0.00 |
| O38 | 4.42 | 2.48 −3.65 −0.08 | 0.71 | 0.00 |
| O22 | 4.59 | −4.34 0.03 −1.49 | 0.74 | 0.01 |
| K74 | 5.10 | 0.22 −5.02 0.84 | 0.37 | 0.00 |
| O48 | 5.59 | 5.47 1.02 0.52 | 0.30 | 0.00 |
| K77 | 6.20 | 2.72 3.62 4.24 | 0.31 | 0.00 |
| K76 | 6.23 | −5.22 2.32 −2.50 | 0.38 | 0.00 |
| O40 | 6.77 | −1.76 −6.03 2.54 | 0.47 | 0.00 |

VASP's levels round the last filled one were these, in eV.

```
 spin component 1
 k-point     1 :       0.2300   -0.2300    0.3330
  band No.  band energies     occupation
    347      -0.6640      1.00000
    348      -0.6075      1.00000
    349      -0.5847      1.00000
    350      -0.4479      1.00000
    351      -0.2968      1.00000
    352      -0.1268      1.00000
    353       2.7996      0.00000
    354       3.7074      0.00000
    355       3.9840      0.00000
    356       4.0450      0.00000
    357       4.1885      0.00000
    358       4.2383      0.00000
 spin component 2
 k-point     1 :       0.2300   -0.2300    0.3330
  band No.  band energies     occupation
    346      -0.6860      1.00000
    347      -0.6326      1.00000
    348      -0.5869      1.00000
    349      -0.5520      1.00000
    350      -0.4121      1.00000
    351       0.0311      1.00000
    352       1.1147      0.00000
    353       2.9203      0.00000
    354       3.8018      0.00000
    355       4.0467      0.00000
    356       4.0750      0.00000
    357       4.2110      0.00000
```

The mean potential at the atoms differs from the perfect cell's so that −0.050 eV is added to each, and the perfect cell's highest filled level, −0.549 eV, is taken away. The shares are from VASP's projections on the atoms.

| Spin | Band | Level (eV) | Filling | Atoms spanned | Largest shares |
|---|---|---|---|---|---|
| up | 351 | 0.20 | 1.00 | 8.6 | Se84 31%, O21 6%, O18 6% |
| up | 352 | 0.37 | 1.00 | 5.6 | Se84 40%, O22 5%, O17 5% |
| up | 353 | 3.30 | 0.00 | 5.7 | Se91 27%, Se84 22%, O21 21% |
| up | 354 | 4.21 | 0.00 | 15.3 | Se84 17%, Se91 13%, O21 8% |
| down | 351 | 0.53 | 1.00 | 3.8 | Se84 50%, O21 5%, O22 4% |
| down | 352 | 1.61 | 0.00 | 2.2 | Se84 67%, O21 12%, O41 3% |
| down | 353 | 3.42 | 0.00 | 5.6 | Se91 31%, O21 20%, Se84 16% |
| down | 354 | 4.30 | 0.00 | 24.2 | Se84 11%, Pb101 10%, Se91 7% |

E_defect − E_perfect = −1108.1127 − (−1104.6211) = −3.492 eV.

With the second sampling of k the same atoms gave this.

```
   1 F= -.11081277E+04 E0= -.11081277E+04  d E =-.347620E-11  mag=     1.0000
```

There the difference is −1108.1277 − (−1104.6315) = −3.496 eV. The error bar is √(0.005² + 0.018²), which is rounded to 0.02 eV.

Against the pure elements, with E_F = 0, E_f = −3.492 + (−5.710) − (−14.159) = 4.96 ± 0.02 eV. It becomes 4.96 + (−2.90) − (−0.34) = 2.39 eV when F-rich and 4.96 + (−2.45) − (−0.25) = 2.76 eV when F-poor.

##### Charge −1

VASP printed this energy after each step of the relaxation, in eV, and then these last iterations.

```
   1 F= -.11043709E+04 E0= -.11043621E+04  d E =-.176163E-01
   1 F= -.11053039E+04 E0= -.11052968E+04  d E =-.110530E+04
   2 F= -.11055093E+04 E0= -.11055093E+04  d E =-.110551E+04
   3 F= -.11059923E+04 E0= -.11059923E+04  d E =-.110599E+04
   4 F= -.11061857E+04 E0= -.11061857E+04  d E =-.110619E+04
   5 F= -.11064710E+04 E0= -.11064710E+04  d E =-.110647E+04
   6 F= -.11065314E+04 E0= -.11065314E+04  d E =-.110653E+04
   7 F= -.11067456E+04 E0= -.11067456E+04  d E =-.110675E+04
   8 F= -.11064618E+04 E0= -.11064618E+04  d E =-.110646E+04
   9 F= -.11068843E+04 E0= -.11068843E+04  d E =-.110688E+04
  10 F= -.11068371E+04 E0= -.11068371E+04  d E =-.110684E+04
  11 F= -.11069584E+04 E0= -.11069584E+04  d E =-.110696E+04
  12 F= -.11069803E+04 E0= -.11069803E+04  d E =-.110698E+04
  13 F= -.11070076E+04 E0= -.11070076E+04  d E =-.110701E+04
  14 F= -.11070273E+04 E0= -.11070273E+04  d E =-.110703E+04
  15 F= -.11070554E+04 E0= -.11070554E+04  d E =-.110706E+04
  16 F= -.11070709E+04 E0= -.11070709E+04  d E =-.110707E+04
  17 F= -.11071039E+04 E0= -.11071039E+04  d E =-.110710E+04
  18 F= -.11071163E+04 E0= -.11071163E+04  d E =-.110712E+04
  19 F= -.11071140E+04 E0= -.11071140E+04  d E =-.110711E+04
  20 F= -.11071224E+04 E0= -.11071224E+04  d E =-.110712E+04
  21 F= -.11071322E+04 E0= -.11071322E+04  d E =-.110713E+04
  22 F= -.11071299E+04 E0= -.11071299E+04  d E =-.110713E+04
  23 F= -.11071451E+04 E0= -.11071451E+04  d E =-.110715E+04
  24 F= -.11071597E+04 E0= -.11071597E+04  d E =-.110716E+04
  25 F= -.11071665E+04 E0= -.11071665E+04  d E =-.110717E+04
  26 F= -.11071598E+04 E0= -.11071598E+04  d E =-.110716E+04
  27 F= -.11071752E+04 E0= -.11071752E+04  d E =-.110718E+04
  28 F= -.11071816E+04 E0= -.11071816E+04  d E =-.110718E+04
  29 F= -.11071983E+04 E0= -.11071983E+04  d E =-.110720E+04
  30 F= -.11071984E+04 E0= -.11071984E+04  d E =-.110720E+04
  31 F= -.11072347E+04 E0= -.11072347E+04  d E =-.110723E+04
  32 F= -.11072018E+04 E0= -.11072018E+04  d E =-.110720E+04
  33 F= -.11072631E+04 E0= -.11072631E+04  d E =-.110726E+04
  34 F= -.11072670E+04 E0= -.11072670E+04  d E =-.110727E+04
  35 F= -.11072655E+04 E0= -.11072655E+04  d E =-.110727E+04
  36 F= -.11072670E+04 E0= -.11072670E+04  d E =-.110727E+04
  37 F= -.11072728E+04 E0= -.11072728E+04  d E =-.110727E+04
  38 F= -.11072758E+04 E0= -.11072758E+04  d E =-.110728E+04
  39 F= -.11072754E+04 E0= -.11072754E+04  d E =-.110728E+04
  40 F= -.11072783E+04 E0= -.11072783E+04  d E =-.110728E+04
  41 F= -.11072802E+04 E0= -.11072802E+04  d E =-.110728E+04
  42 F= -.11072828E+04 E0= -.11072828E+04  d E =-.110728E+04
  43 F= -.11072816E+04 E0= -.11072816E+04  d E =-.110728E+04
  44 F= -.11072848E+04 E0= -.11072848E+04  d E =-.110728E+04
  45 F= -.11072836E+04 E0= -.11072836E+04  d E =-.110728E+04
  46 F= -.11072865E+04 E0= -.11072865E+04  d E =-.110729E+04
  47 F= -.11072844E+04 E0= -.11072844E+04  d E =-.110728E+04
  48 F= -.11072882E+04 E0= -.11072882E+04  d E =-.110729E+04
  49 F= -.11072859E+04 E0= -.11072859E+04  d E =-.110729E+04
   1 F= -.11072888E+04 E0= -.11072888E+04  d E =-.634111E-28

       N       E                     dE             d eps       ncg     rms          rms(c)
...
DAV:   3    -0.110728934517E+04    0.53710E-01   -0.15631E-01   784   0.120E+00    0.422E-01
DAV:   4    -0.110729089337E+04   -0.15482E-02   -0.72142E-02   912   0.618E-01    0.374E-01
DAV:   5    -0.110728922329E+04    0.16701E-02   -0.16734E-02   852   0.309E-01    0.134E-01
DAV:   6    -0.110728906282E+04    0.16047E-03   -0.22329E-03   696   0.130E-01    0.875E-02
DAV:   7    -0.110728880032E+04    0.26250E-03   -0.58336E-04   496   0.114E-01    0.309E-02
DAV:   8    -0.110728879128E+04    0.90407E-05   -0.49994E-04   432   0.667E-02
   1 F= -.11072888E+04 E0= -.11072888E+04  d E =-.634111E-28

  free  energy   TOTEN  =     -1107.28879128 eV
  energy  without entropy=    -1107.28879128  energy(sigma->0) =    -1107.28879128
```

It has 4 electrons more than the nominal charges would give. It started from the perfect crystal's positions, slightly shaken. In 51 steps F fell by 2.92 eV, E0 ended at −1107.2888 eV, and the largest force ended at 0.068 eV/Å. Its electrons are even in number, and this run had no unpaired spins. The relaxation and the second sampling of k took 112 min of wall time on 16 CPU cores.

Its atoms are O 1 to 48, F 49 to 56, K 57 to 79, Ca 80 to 83, Se 84 to 100 and Pb 101 to 104. These are the relaxed atoms nearest to the defect, and any others that moved far.

| Atom | From the defect (Å) | Offset x, y, z (Å) | Moved (Å) |
|---|---|---|---|
| Se84 (the defect's) | 0.00 | 0.00 0.00 0.00 | 1.18 |
| O46 | 1.97 | 1.76 0.86 0.20 | 0.41 |
| O11 | 2.78 | −2.44 −0.63 −1.18 | 0.24 |
| K64 | 3.02 | 0.48 2.54 −1.56 | 0.52 |
| Se97 | 3.18 | 0.94 −3.02 0.34 | 0.25 |
| Se98 | 3.18 | 2.89 0.05 1.33 | 0.14 |
| Se85 | 3.24 | −1.64 −0.60 −2.73 | 0.42 |
| K72 | 3.34 | 2.30 −0.57 −2.35 | 0.11 |
| O37 | 3.38 | −0.49 −3.30 −0.58 | 0.17 |
| F56 | 3.42 | −0.85 3.25 0.62 | 0.38 |
| O6 | 3.43 | −1.32 1.05 −2.99 | 1.45 |
| O41 | 3.45 | 2.05 0.15 2.77 | 0.14 |
| K57 | 3.67 | −2.81 2.17 −0.93 | 0.18 |
| O27 | 3.75 | 2.06 −2.98 −0.95 | 0.25 |
| O21 | 3.82 | −1.40 −2.78 2.21 | 0.55 |
| K63 | 3.97 | 1.43 3.09 2.04 | 0.35 |
| O24 | 3.99 | −3.21 1.12 2.09 | 0.33 |
| O48 | 4.46 | 4.03 1.29 1.41 | 0.49 |
| O16 | 4.62 | −0.51 2.39 3.92 | 0.31 |
| O38 | 4.84 | 1.18 −4.59 0.98 | 0.48 |
| O4 | 4.87 | −2.98 −0.68 −3.79 | 0.80 |
| O13 | 4.98 | 1.70 4.66 −0.46 | 0.35 |
| K70 | 5.33 | 0.41 1.70 −5.03 | 0.35 |
| O31 | 5.63 | −2.27 3.60 −3.68 | 0.46 |

VASP's levels round the last filled one were these, in eV.

```
 k-point     1 :       0.2300   -0.2300    0.3330
  band No.  band energies     occupation
    347      -0.5896      2.00000
    348      -0.5669      2.00000
    349      -0.5123      2.00000
    350      -0.3589      2.00000
    351       0.5671      2.00000
    352       0.6803      2.00000
    353       3.2341      0.00000
    354       3.8953      0.00000
    355       3.9766      0.00000
    356       4.1197      0.00000
    357       4.1911      0.00000
    358       4.2896      0.00000
```

The mean potential at the atoms differs from the perfect cell's so that −0.037 eV is added to each, and the perfect cell's highest filled level, −0.549 eV, is taken away. The shares are from VASP's projections on the atoms.

| Band | Level (eV) | Filling | Atoms spanned | Largest shares |
|---|---|---|---|---|
| 350 | 0.15 | 1.00 | 15.7 | Pb104 14%, O27 13%, O35 7% |
| 351 | 1.08 | 1.00 | 2 | Se84 70%, O46 7%, O6 4% |
| 352 | 1.19 | 1.00 | 2.2 | Se84 66%, O46 8%, O38 6% |
| 353 | 3.75 | 0.00 | 5.2 | Se84 35%, O46 20%, Se98 13% |

VASP's potentials at the atoms were these, in eV.

```
       1 -77.7755       2 -77.9439       3 -77.6931       4 -77.5280       5 -77.5444
       6 -77.5891       7 -77.6423       8 -77.7680       9 -77.4547      10 -77.8351
      11 -77.9574      12 -77.6324      13 -77.8891      14 -77.8711      15 -78.0724
      16 -77.9447      17 -77.6696      18 -78.0182      19 -77.6418      20 -77.4886
      21 -77.5657      22 -77.6180      23 -77.8691      24 -77.7229      25 -77.6144
      26 -77.6811      27 -77.6444      28 -77.8065      29 -77.7303      30 -77.6270
      31 -77.6418      32 -77.8902      33 -77.6216      34 -78.0426      35 -77.8382
      36 -77.8986      37 -77.9276      38 -77.5295      39 -77.9236      40 -78.0334
      41 -78.2414      42 -78.0812      43 -77.8513      44 -77.6896      45 -77.7584
      46 -79.1218      47 -77.9024      48 -78.3322      49 -82.0824      50 -82.1090
      51 -82.1500      52 -82.2271      53 -81.9571      54 -81.9872      55 -82.3303
      56 -82.2850      57 -15.1577      58 -15.0884      59 -15.3071      60 -15.2705
      61 -14.8420      62 -15.4950      63 -15.3424      64 -14.8377      65 -14.7563
      66 -15.1337      67 -15.0925      68 -15.3922      69 -15.1000      70 -15.3607
      71 -15.1643      72 -15.4093      73 -15.4620      74 -15.3030      75 -15.3629
      76 -14.7748      77 -14.9701      78 -15.1644      79 -15.4060      80 -50.6339
      81 -50.6524      82 -50.4696      83 -50.6613      84 -60.6945      85 -64.0629
      86 -64.2808      87 -64.0750      88 -63.9711      89 -64.2232      90 -64.0998
      91 -63.9913      92 -64.3165      93 -64.1145      94 -64.0997      95 -64.2879
      96 -64.1279      97 -64.0097      98 -64.7438      99 -64.1767     100 -64.3836
     101-102.0035     102-101.9424     103-101.9965     104-101.7997
```

The point-charge model gives +0.127 eV for the images. Beyond 4.92 Å the 75 far atoms' potentials differ from the model's by −0.095 V, with a scatter of 0.096 V. So E_corr = 0.127 − (−1)(−0.095) = +0.032 eV.

E_defect − E_perfect = −1107.2888 − (−1104.6211) = −2.668 eV.

With the second sampling of k the same atoms gave this.

```
   1 F= -.11072953E+04 E0= -.11072953E+04  d E =-.286662E-44
```

There the difference is −1107.2953 − (−1104.6315) = −2.664 eV. The error bar is √(0.004² + 0.096² + 0.002²), which is rounded to 0.10 eV.

Against the pure elements, with E_F = 0, E_f = −2.668 + (0.032) + (−5.710) − (−14.159) + (−1)(−1.049) = 6.86 ± 0.10 eV. It becomes 6.86 + (−2.90) − (−0.34) = 4.30 eV when F-rich and 6.86 + (−2.45) − (−0.25) = 4.66 eV when F-poor.

##### Its transition levels

Its lowest states cross where E_F = (3.07 − (1.57))/2 = 0.75 eV, from +3 to +1, E_F = (4.96 − (3.07))/1 = 1.88 eV, from +1 to 0 and E_F = (6.86 − (4.96))/1 = 1.90 eV, from 0 to −1.

#### The Se-on-Ca antisite, on site Ca1

##### Charge +2

VASP printed this energy after each step of the relaxation, in eV, and then these last iterations.

```
   1 F= -.11020004E+04 E0= -.11020004E+04  d E =-.108409E-07
   1 F= -.11041239E+04 E0= -.11041239E+04  d E =-.110412E+04
   2 F= -.11038867E+04 E0= -.11038867E+04  d E =-.110389E+04
   3 F= -.11045854E+04 E0= -.11045854E+04  d E =-.110459E+04
   4 F= -.11044148E+04 E0= -.11044148E+04  d E =-.110441E+04
   5 F= -.11047472E+04 E0= -.11047472E+04  d E =-.110475E+04
   6 F= -.11046560E+04 E0= -.11046560E+04  d E =-.110466E+04
   7 F= -.11048189E+04 E0= -.11048189E+04  d E =-.110482E+04
   8 F= -.11047519E+04 E0= -.11047519E+04  d E =-.110475E+04
   9 F= -.11048664E+04 E0= -.11048664E+04  d E =-.110487E+04
  10 F= -.11048187E+04 E0= -.11048187E+04  d E =-.110482E+04
  11 F= -.11048967E+04 E0= -.11048967E+04  d E =-.110490E+04
  12 F= -.11049353E+04 E0= -.11049353E+04  d E =-.110494E+04
  13 F= -.11049240E+04 E0= -.11049240E+04  d E =-.110492E+04
  14 F= -.11049799E+04 E0= -.11049799E+04  d E =-.110498E+04
  15 F= -.11049652E+04 E0= -.11049652E+04  d E =-.110497E+04
  16 F= -.11050245E+04 E0= -.11050245E+04  d E =-.110502E+04
  17 F= -.11049890E+04 E0= -.11049890E+04  d E =-.110499E+04
  18 F= -.11050454E+04 E0= -.11050454E+04  d E =-.110505E+04
  19 F= -.11050479E+04 E0= -.11050479E+04  d E =-.110505E+04
  20 F= -.11050514E+04 E0= -.11050514E+04  d E =-.110505E+04
  21 F= -.11050500E+04 E0= -.11050500E+04  d E =-.110505E+04
  22 F= -.11050566E+04 E0= -.11050566E+04  d E =-.110506E+04
  23 F= -.11050530E+04 E0= -.11050530E+04  d E =-.110505E+04
  24 F= -.11050619E+04 E0= -.11050619E+04  d E =-.110506E+04
  25 F= -.11050570E+04 E0= -.11050570E+04  d E =-.110506E+04
  26 F= -.11050661E+04 E0= -.11050661E+04  d E =-.110507E+04
  27 F= -.11050585E+04 E0= -.11050585E+04  d E =-.110506E+04
  28 F= -.11050707E+04 E0= -.11050707E+04  d E =-.110507E+04
  29 F= -.11050623E+04 E0= -.11050623E+04  d E =-.110506E+04
  30 F= -.11050724E+04 E0= -.11050724E+04  d E =-.110507E+04
  31 F= -.11050638E+04 E0= -.11050638E+04  d E =-.110506E+04
  32 F= -.11050743E+04 E0= -.11050743E+04  d E =-.110507E+04
  33 F= -.11050690E+04 E0= -.11050690E+04  d E =-.110507E+04
  34 F= -.11050752E+04 E0= -.11050752E+04  d E =-.110508E+04
  35 F= -.11050718E+04 E0= -.11050718E+04  d E =-.110507E+04
   1 F= -.11050718E+04 E0= -.11050718E+04  d E =-.136299E-33

       N       E                     dE             d eps       ncg     rms          rms(c)
DAV:   1    -0.110507182900E+04   -0.11051E+04   -0.79383E-04   552   0.891E-02    0.445E-02
DAV:   2    -0.110507175460E+04    0.74400E-04   -0.23578E-04   416   0.519E-02    0.225E-02
DAV:   3    -0.110507178868E+04   -0.34079E-04   -0.59556E-04   520   0.483E-02    0.283E-02
DAV:   4    -0.110507177426E+04    0.14421E-04   -0.97796E-05   400   0.328E-02
   1 F= -.11050718E+04 E0= -.11050718E+04  d E =-.136299E-33

  free  energy   TOTEN  =     -1105.07177426 eV
  energy  without entropy=    -1105.07177426  energy(sigma->0) =    -1105.07177426
```

At this charge every ion could keep its nominal one. It started from the perfect crystal's positions, slightly shaken. In 37 steps F fell by 3.07 eV, E0 ended at −1105.0718 eV, and the largest force ended at 0.175 eV/Å. Its electrons are even in number, and this run had no unpaired spins. The relaxation and the second sampling of k took 67 min of wall time on 16 CPU cores.

Its atoms are O 1 to 48, F 49 to 56, K 57 to 80, Ca 81 to 83, Se 84 to 100 and Pb 101 to 104. These are the relaxed atoms nearest to the defect, and any others that moved far.

| Atom | From the defect (Å) | Offset x, y, z (Å) | Moved (Å) |
|---|---|---|---|
| Se84 (the defect's) | 0.00 | 0.00 0.00 0.00 | 0.27 |
| O26 | 1.76 | −0.53 1.49 −0.77 | 0.36 |
| O12 | 1.77 | −1.18 −1.00 −0.87 | 0.64 |
| F53 | 2.00 | −1.28 0.27 1.51 | 0.27 |
| F50 | 2.04 | 1.35 −0.38 −1.47 | 0.30 |
| O31 | 2.38 | 1.44 1.49 1.18 | 0.17 |
| O4 | 2.50 | 0.81 −2.06 1.17 | 0.36 |
| Se87 | 3.48 | −1.73 −2.89 −0.87 | 0.32 |
| Se94 | 3.57 | −1.76 2.28 −2.11 | 0.09 |
| K70 | 3.70 | 1.93 2.21 −2.26 | 0.10 |
| K72 | 3.70 | −1.38 3.08 1.54 | 0.13 |
| K74 | 3.73 | −0.45 −0.65 −3.65 | 0.19 |
| K59 | 3.73 | −3.73 −0.10 0.21 | 0.28 |
| K71 | 3.82 | 3.82 −0.02 0.15 | 0.09 |
| O5 | 4.03 | −2.77 −2.90 0.41 | 0.33 |
| O6 | 4.09 | 2.96 −1.15 2.59 | 0.39 |
| O10 | 4.41 | −2.72 −2.70 −2.18 | 0.35 |

VASP's levels round the last filled one were these, in eV.

```
 k-point     1 :       0.2300   -0.2300    0.3330
  band No.  band energies     occupation
    344      -0.6757      2.00000
    345      -0.6325      2.00000
    346      -0.5925      2.00000
    347      -0.5351      2.00000
    348      -0.5124      2.00000
    349      -0.4452      2.00000
    350       2.0726      0.00000
    351       2.3712      0.00000
    352       3.1000      0.00000
    353       3.8515      0.00000
    354       4.0752      0.00000
    355       4.1674      0.00000
```

The mean potential at the atoms differs from the perfect cell's so that +0.028 eV is added to each, and the perfect cell's highest filled level, −0.549 eV, is taken away. The shares are from VASP's projections on the atoms.

| Band | Level (eV) | Filling | Atoms spanned | Largest shares |
|---|---|---|---|---|
| 349 | 0.13 | 1.00 | 31.7 | Pb104 8%, O45 6%, Pb102 5% |
| 350 | 2.65 | 0.00 | 4.9 | Se94 38%, Se84 18%, O25 10% |
| 351 | 2.95 | 0.00 | 4.5 | Se87 41%, O12 16%, O10 11% |
| 352 | 3.68 | 0.00 | 3.1 | Se84 53%, F53 14%, F50 13% |

VASP's potentials at the atoms were these, in eV.

```
       1 -77.6152       2 -77.7256       3 -77.6526       4 -77.8154       5 -78.7192
       6 -77.6049       7 -77.6334       8 -77.7968       9 -77.5126      10 -78.7849
      11 -77.9177      12 -79.7104      13 -77.9091      14 -77.7943      15 -77.8833
      16 -77.8645      17 -77.9031      18 -78.0268      19 -77.6493      20 -77.4999
      21 -77.6123      22 -77.7292      23 -77.7053      24 -77.8675      25 -78.8830
      26 -79.6876      27 -77.6882      28 -77.7363      29 -77.4976      30 -77.6165
      31 -77.6629      32 -77.7755      33 -77.4847      34 -77.7968      35 -77.9174
      36 -77.6658      37 -77.9385      38 -77.8142      39 -78.9027      40 -77.8857
      41 -77.6592      42 -78.0765      43 -77.6565      44 -77.5034      45 -77.5977
      46 -77.5426      47 -77.7679      48 -77.7102      49 -81.8666      50 -83.7346
      51 -82.1986      52 -82.1572      53 -83.9045      54 -81.9120      55 -82.5123
      56 -82.1583      57 -15.4357      58 -14.9873      59 -15.3559      60 -15.1023
      61 -15.0024      62 -15.3175      63 -15.2037      64 -15.2804      65 -14.5454
      66 -14.7518      67 -15.2346      68 -15.1758      69 -15.2837      70 -15.1401
      71 -15.2619      72 -15.1972      73 -15.0158      74 -15.4892      75 -15.2371
      76 -15.2130      77 -14.9562      78 -15.0983      79 -15.2311      80 -15.3295
      81 -50.5360      82 -50.3001      83 -50.5112      84 -65.9485      85 -64.0605
      86 -64.0462      87 -65.2065      88 -64.0342      89 -64.1521      90 -64.1926
      91 -63.9585      92 -64.2161      93 -64.0719      94 -65.2715      95 -64.0312
      96 -63.9862      97 -64.1821      98 -64.0042      99 -63.9725     100 -64.2488
     101-102.0138     102-101.8056     103-102.0439     104-101.7688
```

The point-charge model gives +0.508 eV for the images. Beyond 4.92 Å the 75 far atoms' potentials differ from the model's by −0.046 V, with a scatter of 0.094 V. So E_corr = 0.508 − (+2)(−0.046) = +0.601 eV.

E_defect − E_perfect = −1105.0718 − (−1104.6211) = −0.451 eV.

With the second sampling of k the same atoms gave this.

```
   1 F= -.11050790E+04 E0= -.11050790E+04  d E =-.223836E-15
```

There the difference is −1105.0790 − (−1104.6315) = −0.448 eV. The error bar is √(0.003² + 0.189² + 0.009²), which is rounded to 0.19 eV.

Against the pure elements, with E_F = 0, E_f = −0.451 + (0.601) + (−6.749) − (−14.159) + (+2)(−1.049) = 5.46 ± 0.19 eV. It becomes 5.46 + (−6.93) − (−0.34) = −1.13 eV when F-rich and 5.46 + (−5.68) − (−0.25) = 0.03 eV when F-poor.

##### Charge +1

VASP printed this energy after each step of the relaxation, in eV, and then these last iterations.

```
   1 F= -.11001319E+04 E0= -.11001319E+04  d E =-.409212E-17  mag=     1.0000
   1 F= -.11025467E+04 E0= -.11025467E+04  d E =-.110255E+04  mag=     1.0000
   2 F= -.11030133E+04 E0= -.11030133E+04  d E =-.110301E+04  mag=     1.0000
   3 F= -.11032715E+04 E0= -.11032715E+04  d E =-.110327E+04  mag=     1.0000
   4 F= -.11032068E+04 E0= -.11032068E+04  d E =-.110321E+04  mag=     1.0000
   5 F= -.11035285E+04 E0= -.11035285E+04  d E =-.110353E+04  mag=     1.0000
   6 F= -.11033003E+04 E0= -.11033003E+04  d E =-.110330E+04  mag=     1.0000
   7 F= -.11036034E+04 E0= -.11036034E+04  d E =-.110360E+04  mag=     1.0000
   8 F= -.11035455E+04 E0= -.11035455E+04  d E =-.110355E+04  mag=     1.0000
   9 F= -.11036320E+04 E0= -.11036320E+04  d E =-.110363E+04  mag=     1.0000
  10 F= -.11036251E+04 E0= -.11036251E+04  d E =-.110363E+04  mag=     1.0000
  11 F= -.11036461E+04 E0= -.11036461E+04  d E =-.110365E+04  mag=     1.0000
  12 F= -.11036447E+04 E0= -.11036447E+04  d E =-.110364E+04  mag=     1.0000
  13 F= -.11036729E+04 E0= -.11036729E+04  d E =-.110367E+04  mag=     1.0000
  14 F= -.11036757E+04 E0= -.11036757E+04  d E =-.110368E+04  mag=     1.0000
  15 F= -.11037067E+04 E0= -.11037067E+04  d E =-.110371E+04  mag=     1.0000
  16 F= -.11036950E+04 E0= -.11036950E+04  d E =-.110370E+04  mag=     1.0000
  17 F= -.11037240E+04 E0= -.11037240E+04  d E =-.110372E+04  mag=     1.0000
  18 F= -.11036551E+04 E0= -.11036551E+04  d E =-.110366E+04  mag=     1.0000
  19 F= -.11037343E+04 E0= -.11037343E+04  d E =-.110373E+04  mag=     1.0000
  20 F= -.11037486E+04 E0= -.11037486E+04  d E =-.110375E+04  mag=     1.0000
  21 F= -.11037547E+04 E0= -.11037547E+04  d E =-.110375E+04  mag=     1.0000
  22 F= -.11037572E+04 E0= -.11037572E+04  d E =-.110376E+04  mag=     1.0000
  23 F= -.11037682E+04 E0= -.11037682E+04  d E =-.110377E+04  mag=     1.0000
  24 F= -.11037687E+04 E0= -.11037687E+04  d E =-.110377E+04  mag=     1.0000
  25 F= -.11037775E+04 E0= -.11037775E+04  d E =-.110378E+04  mag=     1.0000
  26 F= -.11037808E+04 E0= -.11037808E+04  d E =-.110378E+04  mag=     1.0000
  27 F= -.11037901E+04 E0= -.11037901E+04  d E =-.110379E+04  mag=     1.0000
  28 F= -.11037891E+04 E0= -.11037891E+04  d E =-.110379E+04  mag=     1.0000
  29 F= -.11037979E+04 E0= -.11037979E+04  d E =-.110380E+04  mag=     1.0000
  30 F= -.11037921E+04 E0= -.11037921E+04  d E =-.110379E+04  mag=     1.0000
  31 F= -.11038080E+04 E0= -.11038080E+04  d E =-.110381E+04  mag=     1.0000
  32 F= -.11037982E+04 E0= -.11037982E+04  d E =-.110380E+04  mag=     1.0000
  33 F= -.11038124E+04 E0= -.11038124E+04  d E =-.110381E+04  mag=     1.0000
  34 F= -.11037958E+04 E0= -.11037958E+04  d E =-.110380E+04  mag=     1.0000
  35 F= -.11038163E+04 E0= -.11038163E+04  d E =-.110382E+04  mag=     1.0000
  36 F= -.11037616E+04 E0= -.11037616E+04  d E =-.110376E+04  mag=     1.0000
  37 F= -.11038212E+04 E0= -.11038212E+04  d E =-.110382E+04  mag=     1.0000
  38 F= -.11038116E+04 E0= -.11038116E+04  d E =-.110381E+04  mag=     1.0000
  39 F= -.11038208E+04 E0= -.11038208E+04  d E =-.110382E+04  mag=     1.0000
  40 F= -.11038115E+04 E0= -.11038115E+04  d E =-.110381E+04  mag=     1.0000
  41 F= -.11038257E+04 E0= -.11038257E+04  d E =-.110383E+04  mag=     1.0000
  42 F= -.11038142E+04 E0= -.11038142E+04  d E =-.110381E+04  mag=     1.0000
  43 F= -.11038277E+04 E0= -.11038277E+04  d E =-.110383E+04  mag=     1.0000
  44 F= -.11037900E+04 E0= -.11037900E+04  d E =-.110379E+04  mag=     1.0000
  45 F= -.11038276E+04 E0= -.11038276E+04  d E =-.110383E+04  mag=     1.0000
  46 F= -.11038228E+04 E0= -.11038228E+04  d E =-.110382E+04  mag=     1.0000
  47 F= -.11038180E+04 E0= -.11038180E+04  d E =-.110382E+04  mag=     1.0000
  48 F= -.11038199E+04 E0= -.11038199E+04  d E =-.110382E+04  mag=     1.0000
   1 F= -.11038203E+04 E0= -.11038203E+04  d E =-.259592E-24  mag=     1.0000

       N       E                     dE             d eps       ncg     rms          rms(c)
DAV:   1    -0.110382032601E+04   -0.11038E+04   -0.16019E-05   800   0.691E-03    0.266E-03
DAV:   2    -0.110382032598E+04    0.35019E-07   -0.33657E-06   776   0.549E-03    0.282E-03
DAV:   3    -0.110382032610E+04   -0.11924E-06   -0.16503E-06   752   0.302E-03
   1 F= -.11038203E+04 E0= -.11038203E+04  d E =-.259592E-24  mag=     1.0000

  free  energy   TOTEN  =     -1103.82032610 eV
  energy  without entropy=    -1103.82032610  energy(sigma->0) =    -1103.82032610
```

It has 1 electron more than the nominal charges would give. It started from the perfect crystal's positions, with the bonds round one or two ions bent to hold the extra charge, slightly shaken. In 50 steps F fell by 3.69 eV, E0 ended at −1103.8203 eV, and the largest force ended at 0.230 eV/Å. The cell's moment is 1.00 μB. The relaxation and the second sampling of k took 205 min of wall time on 16 CPU cores.

Its atoms are O 1 to 48, F 49 to 56, K 57 to 80, Ca 81 to 83, Se 84 to 100 and Pb 101 to 104. These are the relaxed atoms nearest to the defect, and any others that moved far or hold much spin, with the moments that VASP found in their spheres.

| Atom | From the defect (Å) | Offset x, y, z (Å) | Moved (Å) | Moment (μB) |
|---|---|---|---|---|
| Se84 (the defect's) | 0.00 | 0.00 0.00 0.00 | 0.17 | 0.42 |
| O12 | 1.74 | −1.12 −0.99 −0.88 | 0.49 | 0.01 |
| F50 | 2.00 | 1.39 −0.27 −1.42 | 0.21 | 0.01 |
| F53 | 2.01 | −1.32 0.32 1.48 | 0.27 | 0.01 |
| O31 | 2.41 | 1.27 1.79 1.01 | 0.36 | 0.01 |
| O4 | 2.63 | 0.95 −2.12 1.23 | 0.39 | 0.10 |
| O26 | 2.64 | −0.93 2.19 −1.14 | 0.36 | 0.08 |
| Se87 | 3.56 | −1.84 −2.88 −0.99 | 0.18 | 0.04 |
| K59 | 3.64 | −3.64 0.13 −0.09 | 0.18 | 0.00 |
| K70 | 3.67 | 1.67 2.43 −2.18 | 0.19 | 0.00 |
| K74 | 3.69 | −0.57 −0.46 −3.62 | 0.11 | 0.00 |
| K67 | 3.72 | 1.80 −3.03 −1.20 | 0.16 | 0.00 |
| K72 | 3.72 | −1.41 3.17 1.35 | 0.09 | 0.00 |
| K61 | 3.74 | −1.49 −2.22 2.61 | 0.18 | 0.00 |
| O6 | 4.05 | 2.91 −0.89 2.67 | 0.33 | 0.01 |
| O10 | 4.40 | −2.77 −2.52 −2.30 | 0.36 | 0.01 |
| K78 | 4.62 | 3.26 −0.62 −3.22 | 0.34 | 0.00 |
| O18 | 5.59 | 2.34 −2.88 −4.17 | 0.44 | 0.00 |
| O16 | 6.35 | 0.26 −2.61 −5.78 | 0.41 | 0.00 |

VASP's levels round the last filled one were these, in eV.

```
 spin component 1
 k-point     1 :       0.2300   -0.2300    0.3330
  band No.  band energies     occupation
    345      -0.6864      1.00000
    346      -0.6475      1.00000
    347      -0.6081      1.00000
    348      -0.5484      1.00000
    349      -0.4914      1.00000
    350       0.2993      1.00000
    351       2.1524      0.00000
    352       3.1650      0.00000
    353       3.8255      0.00000
    354       4.0500      0.00000
    355       4.1458      0.00000
    356       4.2012      0.00000
 spin component 2
 k-point     1 :       0.2300   -0.2300    0.3330
  band No.  band energies     occupation
    344      -0.6847      1.00000
    345      -0.6545      1.00000
    346      -0.6220      1.00000
    347      -0.5965      1.00000
    348      -0.5319      1.00000
    349      -0.4880      1.00000
    350       1.2240      0.00000
    351       2.4192      0.00000
    352       3.4701      0.00000
    353       3.8441      0.00000
    354       4.0627      0.00000
    355       4.1759      0.00000
```

The mean potential at the atoms differs from the perfect cell's so that +0.017 eV is added to each, and the perfect cell's highest filled level, −0.549 eV, is taken away. The shares are from VASP's projections on the atoms.

| Spin | Band | Level (eV) | Filling | Atoms spanned | Largest shares |
|---|---|---|---|---|---|
| up | 350 | 0.87 | 1.00 | 5.4 | Se84 38%, O4 12%, O26 12% |
| up | 351 | 2.72 | 0.00 | 4.6 | Se87 38%, O12 18%, Se84 13% |
| up | 352 | 3.73 | 0.00 | 2.9 | Se84 54%, F53 15%, F50 15% |
| down | 349 | 0.08 | 1.00 | 27.7 | Pb102 9%, O3 8%, Pb104 6% |
| down | 350 | 1.79 | 0.00 | 4.3 | Se84 44%, Se87 12%, O4 9% |
| down | 351 | 2.99 | 0.00 | 5.2 | Se87 33%, O12 18%, Se84 18% |
| down | 352 | 4.04 | 0.00 | 3 | Se84 54%, F53 14%, F50 14% |

VASP's potentials at the atoms were these, in eV.

```
       1 -77.6678       2 -77.8070       3 -77.7594       4 -77.8130       5 -78.7767
       6 -77.6248       7 -77.6253       8 -77.8165       9 -77.4977      10 -78.8558
      11 -77.9486      12 -79.7167      13 -77.9938      14 -77.8898      15 -77.9336
      16 -77.8853      17 -77.9935      18 -78.0090      19 -77.7795      20 -77.6320
      21 -77.7232      22 -77.7828      23 -77.7684      24 -77.9010      25 -77.5578
      26 -77.6956      27 -77.7560      28 -77.7799      29 -77.5127      30 -77.6436
      31 -77.7088      32 -77.8270      33 -77.5558      34 -77.8037      35 -77.9345
      36 -77.6771      37 -77.9835      38 -77.8776      39 -77.8864      40 -77.9462
      41 -77.7140      42 -78.1559      43 -77.7011      44 -77.5655      45 -77.6468
      46 -77.5999      47 -77.8224      48 -77.7921      49 -82.0003      50 -83.8477
      51 -82.3376      52 -82.1665      53 -83.7788      54 -82.0394      55 -82.2071
      56 -82.2800      57 -15.4991      58 -14.9894      59 -15.4193      60 -15.2095
      61 -15.1423      62 -15.3867      63 -15.3280      64 -15.2039      65 -14.7396
      66 -14.7865      67 -15.0786      68 -15.3633      69 -15.3500      70 -15.1837
      71 -15.3312      72 -15.0725      73 -15.0222      74 -15.4930      75 -15.2974
      76 -15.3549      77 -14.9981      78 -14.9949      79 -15.3592      80 -15.1565
      81 -50.6799      82 -50.4098      83 -50.4844      84 -64.7558      85 -64.0707
      86 -64.1197      87 -65.1397      88 -64.0260      89 -64.2512      90 -64.2585
      91 -64.1286      92 -64.2517      93 -64.0985      94 -63.9929      95 -64.0429
      96 -64.0425      97 -64.2318      98 -64.0867      99 -64.0169     100 -64.3308
     101-102.1349     102-101.8524     103-101.8599     104-101.9082
```

The point-charge model gives +0.127 eV for the images. Beyond 4.92 Å the 75 far atoms' potentials differ from the model's by −0.034 V, with a scatter of 0.087 V. So E_corr = 0.127 − (+1)(−0.034) = +0.161 eV.

E_defect − E_perfect = −1103.8203 − (−1104.6211) = 0.801 eV.

With the second sampling of k the same atoms gave this.

```
   1 F= -.11038241E+04 E0= -.11038241E+04  d E =-.118878E-14  mag=     1.0000
```

There the difference is −1103.8240 − (−1104.6315) = 0.807 eV. The error bar is √(0.007² + 0.087² + 0.013²), which is rounded to 0.09 eV.

Against the pure elements, with E_F = 0, E_f = 0.801 + (0.161) + (−6.749) − (−14.159) + (+1)(−1.049) = 7.32 ± 0.09 eV. It becomes 7.32 + (−6.93) − (−0.34) = 0.73 eV when F-rich and 7.32 + (−5.68) − (−0.25) = 1.89 eV when F-poor.

##### Charge 0

VASP printed this energy after each step of the relaxation, in eV, and then these last iterations.

```
   1 F= -.11026158E+04 E0= -.11026158E+04  d E =-.218436E-15
   1 F= -.11022024E+04 E0= -.11022024E+04  d E =-.110220E+04
   2 F= -.11027679E+04 E0= -.11027679E+04  d E =-.110277E+04
   3 F= -.11028653E+04 E0= -.11028653E+04  d E =-.110287E+04
   4 F= -.11027554E+04 E0= -.11027554E+04  d E =-.110276E+04
   5 F= -.11029259E+04 E0= -.11029259E+04  d E =-.110293E+04
   6 F= -.11029083E+04 E0= -.11029083E+04  d E =-.110291E+04
   7 F= -.11029533E+04 E0= -.11029533E+04  d E =-.110295E+04
   8 F= -.11029183E+04 E0= -.11029183E+04  d E =-.110292E+04
   9 F= -.11029736E+04 E0= -.11029736E+04  d E =-.110297E+04
  10 F= -.11029887E+04 E0= -.11029887E+04  d E =-.110299E+04
  11 F= -.11029928E+04 E0= -.11029928E+04  d E =-.110299E+04
  12 F= -.11030078E+04 E0= -.11030078E+04  d E =-.110301E+04
  13 F= -.11030116E+04 E0= -.11030116E+04  d E =-.110301E+04
  14 F= -.11030224E+04 E0= -.11030224E+04  d E =-.110302E+04
  15 F= -.11030203E+04 E0= -.11030203E+04  d E =-.110302E+04
  16 F= -.11030288E+04 E0= -.11030288E+04  d E =-.110303E+04
  17 F= -.11030238E+04 E0= -.11030238E+04  d E =-.110302E+04
  18 F= -.11030342E+04 E0= -.11030342E+04  d E =-.110303E+04
  19 F= -.11030242E+04 E0= -.11030242E+04  d E =-.110302E+04
  20 F= -.11030403E+04 E0= -.11030403E+04  d E =-.110304E+04
  21 F= -.11030319E+04 E0= -.11030319E+04  d E =-.110303E+04
  22 F= -.11030428E+04 E0= -.11030428E+04  d E =-.110304E+04
  23 F= -.11030222E+04 E0= -.11030222E+04  d E =-.110302E+04
  24 F= -.11030468E+04 E0= -.11030468E+04  d E =-.110305E+04
  25 F= -.11030434E+04 E0= -.11030434E+04  d E =-.110304E+04
  26 F= -.11030476E+04 E0= -.11030476E+04  d E =-.110305E+04
  27 F= -.11030439E+04 E0= -.11030439E+04  d E =-.110304E+04
  28 F= -.11030499E+04 E0= -.11030499E+04  d E =-.110305E+04
  29 F= -.11030453E+04 E0= -.11030453E+04  d E =-.110305E+04
  30 F= -.11030506E+04 E0= -.11030506E+04  d E =-.110305E+04
  31 F= -.11030465E+04 E0= -.11030465E+04  d E =-.110305E+04
   1 F= -.11030464E+04 E0= -.11030464E+04  d E =-.382623E-13

       N       E                     dE             d eps       ncg     rms          rms(c)
DAV:   1    -0.110304646190E+04   -0.11030E+04   -0.30091E-04   440   0.611E-02    0.235E-02
DAV:   2    -0.110304645101E+04    0.10896E-04   -0.10771E-04   400   0.362E-02    0.148E-02
DAV:   3    -0.110304644556E+04    0.54502E-05   -0.11042E-04   416   0.300E-02    0.808E-03
DAV:   4    -0.110304644482E+04    0.73249E-06   -0.33437E-05   400   0.183E-02
   1 F= -.11030464E+04 E0= -.11030464E+04  d E =-.382623E-13

  free  energy   TOTEN  =     -1103.04644482 eV
  energy  without entropy=    -1103.04644482  energy(sigma->0) =    -1103.04644482
```

It has 2 electrons more than the nominal charges would give. It started from PET-MAD's structure, slightly shaken. In 33 steps F fell by 0.43 eV, E0 ended at −1103.0464 eV, and the largest force ended at 0.202 eV/Å. Its electrons are even in number, and this run had no unpaired spins. The relaxation and the second sampling of k took 64 min of wall time on 16 CPU cores.

Its atoms are O 1 to 48, F 49 to 56, K 57 to 80, Ca 81 to 83, Se 84 to 100 and Pb 101 to 104. These are the relaxed atoms nearest to the defect, and any others that moved far.

| Atom | From the defect (Å) | Offset x, y, z (Å) | Moved (Å) |
|---|---|---|---|
| Se84 (the defect's) | 0.00 | 0.00 0.00 0.00 | 0.37 |
| O31 | 1.80 | 1.19 0.97 0.94 | 0.36 |
| F50 | 2.04 | 1.27 −0.36 −1.55 | 0.35 |
| F53 | 2.05 | −1.45 0.28 1.42 | 0.29 |
| O12 | 2.59 | −1.42 −1.87 −1.09 | 0.29 |
| O26 | 3.08 | −1.36 2.31 −1.52 | 0.73 |
| O4 | 3.17 | 0.88 −2.83 1.11 | 0.90 |
| Se96 | 3.40 | 1.69 2.82 0.85 | 0.12 |
| K57 | 3.53 | 0.39 0.34 3.50 | 0.13 |
| K71 | 3.54 | 3.53 −0.21 −0.09 | 0.20 |
| K61 | 3.59 | −1.71 −2.47 1.96 | 0.30 |
| K70 | 3.64 | 1.18 2.17 −2.67 | 0.24 |
| K72 | 3.67 | −1.95 2.94 1.00 | 0.16 |
| K67 | 3.71 | 1.25 −3.18 −1.44 | 0.12 |
| Se85 | 4.16 | 1.97 −2.79 2.37 | 0.42 |
| Se94 | 4.43 | −2.48 2.44 −2.75 | 0.36 |
| K78 | 4.63 | 2.86 −0.85 −3.55 | 0.33 |
| O11 | 4.73 | 0.89 −2.75 3.75 | 0.35 |
| O39 | 5.02 | −1.41 2.44 −4.15 | 0.33 |
| O22 | 5.11 | −2.09 −1.31 4.47 | 0.32 |
| O1 | 5.18 | 4.00 1.33 −3.00 | 0.34 |
| O37 | 5.55 | −2.49 2.75 4.13 | 0.41 |
| O18 | 5.78 | 1.91 −3.05 −4.52 | 0.52 |
| O24 | 6.11 | −0.10 −0.63 6.07 | 0.30 |

VASP's levels round the last filled one were these, in eV.

```
 k-point     1 :       0.2300   -0.2300    0.3330
  band No.  band energies     occupation
    345      -0.6427      2.00000
    346      -0.6214      2.00000
    347      -0.5602      2.00000
    348      -0.5265      2.00000
    349      -0.4389      2.00000
    350       0.4871      2.00000
    351       2.8444      0.00000
    352       3.4604      0.00000
    353       3.7852      0.00000
    354       4.0142      0.00000
    355       4.0971      0.00000
    356       4.1620      0.00000
```

The mean potential at the atoms differs from the perfect cell's so that +0.012 eV is added to each, and the perfect cell's highest filled level, −0.549 eV, is taken away. The shares are from VASP's projections on the atoms.

| Band | Level (eV) | Filling | Atoms spanned | Largest shares |
|---|---|---|---|---|
| 349 | 0.12 | 1.00 | 8.3 | O4 22%, O6 18%, Se85 16% |
| 350 | 1.05 | 1.00 | 3.4 | Se84 52%, O26 8%, O4 8% |
| 351 | 3.40 | 0.00 | 4.8 | Se96 35%, O31 21%, Se84 15% |
| 352 | 4.02 | 0.00 | 2.9 | Se84 55%, F50 14%, F53 14% |

E_defect − E_perfect = −1103.0464 − (−1104.6211) = 1.575 eV.

With the second sampling of k the same atoms gave this.

```
   1 F= -.11030518E+04 E0= -.11030518E+04  d E =-.176559E-36
```

There the difference is −1103.0518 − (−1104.6315) = 1.580 eV. The error bar is √(0.005² + 0.010²), which is rounded to 0.01 eV.

Against the pure elements, with E_F = 0, E_f = 1.575 + (−6.749) − (−14.159) = 8.98 ± 0.01 eV. It becomes 8.98 + (−6.93) − (−0.34) = 2.39 eV when F-rich and 8.98 + (−5.68) − (−0.25) = 3.55 eV when F-poor.

##### Its transition levels

Its lowest states cross where E_F = (8.98 − (5.46))/2 = 1.76 eV, from +2 to 0.

#### The Se-on-Pb antisite, on site Pb2

##### Charge +2

VASP printed this energy after each step of the relaxation, in eV, and then these last iterations.

```
   1 F= -.10561670E+04 E0= -.10561598E+04  d E =-.144763E-01
   1 F= -.10577248E+04 E0= -.10577235E+04  d E =-.105772E+04
   2 F= -.10591700E+04 E0= -.10591700E+04  d E =-.105917E+04
   3 F= -.10594958E+04 E0= -.10594958E+04  d E =-.105950E+04
   4 F= -.10598347E+04 E0= -.10598347E+04  d E =-.105983E+04
   5 F= -.10601516E+04 E0= -.10601516E+04  d E =-.106015E+04
   6 F= -.10599797E+04 E0= -.10599797E+04  d E =-.105998E+04
   7 F= -.10604829E+04 E0= -.10604829E+04  d E =-.106048E+04
   8 F= -.10605361E+04 E0= -.10605361E+04  d E =-.106054E+04
   9 F= -.10604423E+04 E0= -.10604423E+04  d E =-.106044E+04
  10 F= -.10607666E+04 E0= -.10607666E+04  d E =-.106077E+04
  11 F= -.10607525E+04 E0= -.10607525E+04  d E =-.106075E+04
  12 F= -.10608278E+04 E0= -.10608278E+04  d E =-.106083E+04
  13 F= -.10607913E+04 E0= -.10607913E+04  d E =-.106079E+04
  14 F= -.10609099E+04 E0= -.10609099E+04  d E =-.106091E+04
  15 F= -.10608544E+04 E0= -.10608544E+04  d E =-.106085E+04
  16 F= -.10609396E+04 E0= -.10609396E+04  d E =-.106094E+04
  17 F= -.10609308E+04 E0= -.10609308E+04  d E =-.106093E+04
  18 F= -.10609496E+04 E0= -.10609496E+04  d E =-.106095E+04
  19 F= -.10609383E+04 E0= -.10609383E+04  d E =-.106094E+04
  20 F= -.10609629E+04 E0= -.10609629E+04  d E =-.106096E+04
  21 F= -.10609550E+04 E0= -.10609550E+04  d E =-.106095E+04
  22 F= -.10609739E+04 E0= -.10609739E+04  d E =-.106097E+04
  23 F= -.10609586E+04 E0= -.10609586E+04  d E =-.106096E+04
  24 F= -.10609873E+04 E0= -.10609873E+04  d E =-.106099E+04
  25 F= -.10609677E+04 E0= -.10609677E+04  d E =-.106097E+04
  26 F= -.10609991E+04 E0= -.10609991E+04  d E =-.106100E+04
  27 F= -.10609780E+04 E0= -.10609780E+04  d E =-.106098E+04
  28 F= -.10610091E+04 E0= -.10610091E+04  d E =-.106101E+04
  29 F= -.10610204E+04 E0= -.10610204E+04  d E =-.106102E+04
  30 F= -.10610237E+04 E0= -.10610237E+04  d E =-.106102E+04
  31 F= -.10610317E+04 E0= -.10610317E+04  d E =-.106103E+04
  32 F= -.10610300E+04 E0= -.10610300E+04  d E =-.106103E+04
  33 F= -.10610409E+04 E0= -.10610409E+04  d E =-.106104E+04
  34 F= -.10610252E+04 E0= -.10610252E+04  d E =-.106103E+04
  35 F= -.10610435E+04 E0= -.10610435E+04  d E =-.106104E+04
  36 F= -.10610271E+04 E0= -.10610271E+04  d E =-.106103E+04
  37 F= -.10610473E+04 E0= -.10610473E+04  d E =-.106105E+04
  38 F= -.10610192E+04 E0= -.10610192E+04  d E =-.106102E+04
  39 F= -.10610472E+04 E0= -.10610472E+04  d E =-.106105E+04
  40 F= -.10610453E+04 E0= -.10610453E+04  d E =-.106105E+04
  41 F= -.10610489E+04 E0= -.10610489E+04  d E =-.106105E+04
  42 F= -.10610346E+04 E0= -.10610346E+04  d E =-.106103E+04
   1 F= -.10610355E+04 E0= -.10610355E+04  d E =-.113488E-13

       N       E                     dE             d eps       ncg     rms          rms(c)
DAV:   1    -0.106103547057E+04   -0.10610E+04   -0.30626E-05   384   0.944E-03    0.356E-03
DAV:   2    -0.106103547186E+04   -0.12902E-05   -0.71324E-06   384   0.787E-03    0.377E-03
DAV:   3    -0.106103547217E+04   -0.30425E-06   -0.35107E-06   384   0.474E-03
   1 F= -.10610355E+04 E0= -.10610355E+04  d E =-.113488E-13

  free  energy   TOTEN  =     -1061.03547217 eV
  energy  without entropy=    -1061.03547217  energy(sigma->0) =    -1061.03547217
```

At this charge every ion could keep its nominal one. It started from the perfect crystal's positions, slightly shaken. In 44 steps F fell by 4.87 eV, E0 ended at −1061.0355 eV, and the largest force ended at 0.300 eV/Å. Its electrons are even in number, and this run had no unpaired spins. The relaxation and the second sampling of k took 107 min of wall time on 16 CPU cores.

Its atoms are O 1 to 48, F 49 to 56, K 57 to 80, Ca 81 to 84, Se 85 to 101 and Pb 102 to 104. These are the relaxed atoms nearest to the defect, and any others that moved far.

| Atom | From the defect (Å) | Offset x, y, z (Å) | Moved (Å) |
|---|---|---|---|
| Se93 (the defect's) | 0.00 | 0.00 0.00 0.00 | 0.54 |
| O11 | 1.73 | 0.21 1.65 −0.50 | 0.55 |
| O37 | 1.79 | 1.63 −0.69 −0.20 | 0.21 |
| O21 | 2.01 | 0.73 0.49 1.81 | 0.70 |
| O8 | 2.02 | −0.04 −0.61 −1.93 | 0.33 |
| O3 | 2.96 | −2.84 −0.25 −0.80 | 0.21 |
| F52 | 3.01 | −0.65 −2.76 1.01 | 0.07 |
| Se98 | 3.27 | 3.23 0.11 0.46 | 0.14 |
| Se85 | 3.27 | 1.21 2.09 −2.20 | 0.30 |
| K77 | 3.39 | 0.76 −3.12 −1.10 | 0.32 |
| Se91 | 3.42 | −0.20 0.70 3.35 | 0.46 |
| O19 | 3.45 | −1.50 −0.33 3.09 | 0.41 |
| Se88 | 3.57 | −1.25 −0.83 −3.23 | 0.07 |
| Se90 | 3.82 | −1.97 2.91 1.52 | 0.18 |
| O7 | 4.27 | −1.64 −2.47 −3.08 | 0.34 |
| O14 | 4.37 | −3.82 −1.76 1.18 | 0.53 |
| O20 | 4.45 | 0.86 −0.08 4.37 | 0.60 |
| O24 | 4.50 | −0.73 4.05 1.81 | 0.32 |
| O13 | 5.44 | −5.42 −0.28 −0.33 | 0.36 |
| O46 | 5.71 | 4.59 3.36 0.51 | 0.33 |
| O16 | 6.26 | 1.56 4.64 3.91 | 0.44 |
| O12 | 6.37 | −2.15 2.78 −5.31 | 0.33 |
| K65 | 6.56 | 3.59 5.46 −0.61 | 0.45 |
| K66 | 6.56 | 1.79 −1.91 6.02 | 0.38 |

VASP's levels round the last filled one were these, in eV.

```
 k-point     1 :       0.2300   -0.2300    0.3330
  band No.  band energies     occupation
    342      -0.7984      2.00000
    343      -0.7793      2.00000
    344      -0.7622      2.00000
    345      -0.6919      2.00000
    346      -0.6071      2.00000
    347      -0.5616      2.00000
    348       2.0896      0.00000
    349       2.6552      0.00000
    350       3.2432      0.00000
    351       3.4134      0.00000
    352       3.7152      0.00000
    353       3.8697      0.00000
```

The mean potential at the atoms differs from the perfect cell's so that +0.126 eV is added to each, and the perfect cell's highest filled level, −0.549 eV, is taken away. The shares are from VASP's projections on the atoms.

| Band | Level (eV) | Filling | Atoms spanned | Largest shares |
|---|---|---|---|---|
| 347 | 0.11 | 1.00 | 29.1 | O47 8%, Pb103 8%, O41 6% |
| 348 | 2.77 | 0.00 | 8.5 | Se93 22%, Se85 18%, Se98 14% |
| 349 | 3.33 | 0.00 | 7.7 | Se85 24%, Se98 21%, O37 10% |
| 350 | 3.92 | 0.00 | 6.5 | Se93 32%, Se91 17%, O21 9% |
| 351 | 4.09 | 0.00 | 10.7 | Se93 21%, Se98 11%, O37 10% |

VASP's potentials at the atoms were these, in eV.

```
       1 -77.6747       2 -77.7950       3 -77.6975       4 -79.0353       5 -77.5639
       6 -78.8898       7 -78.2527       8 -78.9585       9 -78.1094      10 -77.8714
      11 -79.9803      12 -77.7686      13 -78.0195      14 -77.8541      15 -77.9375
      16 -77.9593      17 -77.6328      18 -78.0767      19 -78.3045      20 -78.2400
      21 -79.0503      22 -77.5397      23 -77.8197      24 -77.7320      25 -77.7833
      26 -77.9461      27 -78.8956      28 -77.7569      29 -77.8486      30 -77.6009
      31 -77.7707      32 -77.8682      33 -77.5946      34 -78.0001      35 -77.9258
      36 -77.8907      37 -80.1739      38 -79.0436      39 -78.0912      40 -77.8799
      41 -77.8007      42 -78.0292      43 -77.7544      44 -77.6075      45 -77.7642
      46 -77.6791      47 -77.7739      48 -77.8474      49 -82.0003      50 -81.9688
      51 -82.3075      52 -81.9921      53 -82.0116      54 -82.0596      55 -82.1026
      56 -82.3827      57 -15.6611      58 -15.1409      59 -15.4739      60 -15.1194
      61 -15.0963      62 -15.5027      63 -15.3608      64 -15.4703      65 -14.9499
      66 -14.9641      67 -15.0810      68 -15.3181      69 -15.3413      70 -15.1158
      71 -15.3311      72 -15.3918      73 -15.1134      74 -15.4814      75 -15.3529
      76 -15.2818      77 -14.8753      78 -14.7059      79 -15.0667      80 -15.2605
      81 -50.5963      82 -50.6224      83 -50.5829      84 -50.7225      85 -65.3371
      86 -64.1266      87 -64.0802      88 -64.6989      89 -64.1744      90 -63.9806
      91 -64.7609      92 -64.3120      93 -65.9719      94 -64.0620      95 -64.2513
      96 -64.3064      97 -64.1176      98 -65.4594      99 -64.1359     100 -64.0841
     101 -64.2495     102-101.9655     103-101.9295     104-101.9615
```

The point-charge model gives +0.508 eV for the images. Beyond 4.92 Å the 73 far atoms' potentials differ from the model's by +0.064 V, with a scatter of 0.100 V. So E_corr = 0.508 − (+2)(0.064) = +0.379 eV.

E_defect − E_perfect = −1061.0355 − (−1104.6211) = 43.586 eV.

With the second sampling of k the same atoms gave this.

```
   1 F= -.10610435E+04 E0= -.10610435E+04  d E =-.921380E-26
```

There the difference is −1061.0435 − (−1104.6315) = 43.588 eV. The error bar is √(0.002² + 0.200² + 0.019²), which is rounded to 0.20 eV.

Against the pure elements, with E_F = 0, E_f = 43.586 + (0.379) + (−55.900) − (−14.159) + (+2)(−1.049) = 0.13 ± 0.20 eV. It becomes 0.13 + (−1.86) − (−0.34) = −1.39 eV when F-rich and 0.13 + (−1.06) − (−0.25) = −0.69 eV when F-poor.

##### Charge +1

VASP printed this energy after each step of the relaxation, in eV, and then these last iterations.

```
   1 F= -.10560130E+04 E0= -.10560080E+04  d E =-.996047E-02  mag=     1.0000
   1 F= -.10574784E+04 E0= -.10574784E+04  d E =-.105748E+04  mag=     1.0000
   2 F= -.10585905E+04 E0= -.10585905E+04  d E =-.105859E+04  mag=     1.0000
   3 F= -.10586850E+04 E0= -.10586850E+04  d E =-.105869E+04  mag=     1.0000
   4 F= -.10588694E+04 E0= -.10588694E+04  d E =-.105887E+04  mag=     1.0000
   5 F= -.10588096E+04 E0= -.10588096E+04  d E =-.105881E+04  mag=     1.0000
   6 F= -.10595046E+04 E0= -.10595046E+04  d E =-.105950E+04  mag=     1.0000
   7 F= -.10582078E+04 E0= -.10582078E+04  d E =-.105821E+04  mag=     1.0000
   8 F= -.10594729E+04 E0= -.10594729E+04  d E =-.105947E+04  mag=     1.0000
   9 F= -.10595989E+04 E0= -.10595989E+04  d E =-.105960E+04  mag=     1.0000
  10 F= -.10596734E+04 E0= -.10596734E+04  d E =-.105967E+04  mag=     1.0000
  11 F= -.10596810E+04 E0= -.10596810E+04  d E =-.105968E+04  mag=     1.0000
  12 F= -.10597075E+04 E0= -.10597075E+04  d E =-.105971E+04  mag=     1.0000
  13 F= -.10596814E+04 E0= -.10596814E+04  d E =-.105968E+04  mag=     1.0000
  14 F= -.10597305E+04 E0= -.10597305E+04  d E =-.105973E+04  mag=     1.0000
  15 F= -.10597279E+04 E0= -.10597279E+04  d E =-.105973E+04  mag=     1.0000
  16 F= -.10597372E+04 E0= -.10597372E+04  d E =-.105974E+04  mag=     1.0000
  17 F= -.10597392E+04 E0= -.10597392E+04  d E =-.105974E+04  mag=     1.0000
  18 F= -.10597484E+04 E0= -.10597484E+04  d E =-.105975E+04  mag=     1.0000
  19 F= -.10597496E+04 E0= -.10597496E+04  d E =-.105975E+04  mag=     1.0000
  20 F= -.10597569E+04 E0= -.10597569E+04  d E =-.105976E+04  mag=     1.0000
  21 F= -.10597570E+04 E0= -.10597570E+04  d E =-.105976E+04  mag=     1.0000
  22 F= -.10597667E+04 E0= -.10597667E+04  d E =-.105977E+04  mag=     1.0000
  23 F= -.10597659E+04 E0= -.10597659E+04  d E =-.105977E+04  mag=     1.0000
  24 F= -.10597762E+04 E0= -.10597762E+04  d E =-.105978E+04  mag=     1.0000
  25 F= -.10597731E+04 E0= -.10597731E+04  d E =-.105977E+04  mag=     1.0000
  26 F= -.10597851E+04 E0= -.10597851E+04  d E =-.105979E+04  mag=     1.0000
  27 F= -.10597774E+04 E0= -.10597774E+04  d E =-.105978E+04  mag=     1.0000
  28 F= -.10597934E+04 E0= -.10597934E+04  d E =-.105979E+04  mag=     1.0000
  29 F= -.10597672E+04 E0= -.10597672E+04  d E =-.105977E+04  mag=     1.0000
  30 F= -.10598015E+04 E0= -.10598015E+04  d E =-.105980E+04  mag=     1.0000
  31 F= -.10598090E+04 E0= -.10598090E+04  d E =-.105981E+04  mag=     1.0000
  32 F= -.10598107E+04 E0= -.10598107E+04  d E =-.105981E+04  mag=     1.0000
  33 F= -.10598129E+04 E0= -.10598129E+04  d E =-.105981E+04  mag=     1.0000
  34 F= -.10598316E+04 E0= -.10598316E+04  d E =-.105983E+04  mag=     1.0000
  35 F= -.10598379E+04 E0= -.10598379E+04  d E =-.105984E+04  mag=     1.0000
  36 F= -.10598453E+04 E0= -.10598453E+04  d E =-.105985E+04  mag=     1.0000
  37 F= -.10598473E+04 E0= -.10598473E+04  d E =-.105985E+04  mag=     1.0000
  38 F= -.10598438E+04 E0= -.10598438E+04  d E =-.105984E+04  mag=     1.0000
  39 F= -.10598457E+04 E0= -.10598457E+04  d E =-.105985E+04  mag=     1.0000
  40 F= -.10598535E+04 E0= -.10598535E+04  d E =-.105985E+04  mag=     1.0000
  41 F= -.10598535E+04 E0= -.10598535E+04  d E =-.105985E+04  mag=     1.0000
  42 F= -.10598639E+04 E0= -.10598639E+04  d E =-.105986E+04  mag=     1.0000
  43 F= -.10598573E+04 E0= -.10598573E+04  d E =-.105986E+04  mag=     1.0000
  44 F= -.10598739E+04 E0= -.10598739E+04  d E =-.105987E+04  mag=     1.0000
  45 F= -.10598613E+04 E0= -.10598613E+04  d E =-.105986E+04  mag=     1.0000
  46 F= -.10598852E+04 E0= -.10598852E+04  d E =-.105989E+04  mag=     1.0000
  47 F= -.10598742E+04 E0= -.10598742E+04  d E =-.105987E+04  mag=     1.0000
  48 F= -.10598902E+04 E0= -.10598902E+04  d E =-.105989E+04  mag=     1.0000
  49 F= -.10598791E+04 E0= -.10598791E+04  d E =-.105988E+04  mag=     1.0000
  50 F= -.10598932E+04 E0= -.10598932E+04  d E =-.105989E+04  mag=     1.0000
  51 F= -.10598670E+04 E0= -.10598670E+04  d E =-.105987E+04  mag=     1.0000
  52 F= -.10598937E+04 E0= -.10598937E+04  d E =-.105989E+04  mag=     1.0000
  53 F= -.10598921E+04 E0= -.10598921E+04  d E =-.105989E+04  mag=     1.0000
  54 F= -.10598953E+04 E0= -.10598953E+04  d E =-.105990E+04  mag=     1.0000
  55 F= -.10598751E+04 E0= -.10598751E+04  d E =-.105988E+04  mag=     1.0000
   1 F= -.10598959E+04 E0= -.10598959E+04  d E =-.118547E-24  mag=     1.0000

       N       E                     dE             d eps       ncg     rms          rms(c)
DAV:   1    -0.105989586775E+04   -0.10599E+04   -0.63488E-04   752   0.506E-02    0.130E-02
DAV:   2    -0.105989588306E+04   -0.15309E-04   -0.17391E-04   816   0.338E-02    0.143E-02
DAV:   3    -0.105989589036E+04   -0.73032E-05   -0.71424E-05   784   0.227E-02
   1 F= -.10598959E+04 E0= -.10598959E+04  d E =-.118547E-24  mag=     1.0000

  free  energy   TOTEN  =     -1059.89589036 eV
  energy  without entropy=    -1059.89589036  energy(sigma->0) =    -1059.89589036
```

It has 1 electron more than the nominal charges would give. It started from the perfect crystal's positions, with the bonds round one or two ions bent to hold the extra charge, slightly shaken. In 57 steps F fell by 3.88 eV, E0 ended at −1059.8959 eV, and the largest force ended at 0.135 eV/Å. The cell's moment is 1.00 μB. The relaxation and the second sampling of k took 195 min of wall time on 16 CPU cores.

Its atoms are O 1 to 48, F 49 to 56, K 57 to 80, Ca 81 to 84, Se 85 to 101 and Pb 102 to 104. These are the relaxed atoms nearest to the defect, and any others that moved far or hold much spin, with the moments that VASP found in their spheres.

| Atom | From the defect (Å) | Offset x, y, z (Å) | Moved (Å) | Moment (μB) |
|---|---|---|---|---|
| Se93 (the defect's) | 0.00 | 0.00 0.00 0.00 | 0.17 | 0.43 |
| O11 | 1.76 | 0.19 1.58 −0.75 | 0.53 | 0.02 |
| O21 | 1.84 | 0.92 0.37 1.55 | 0.73 | 0.01 |
| O8 | 2.39 | 0.07 −0.86 −2.23 | 0.11 | 0.03 |
| O37 | 2.50 | 2.32 −0.53 −0.75 | 0.29 | 0.12 |
| F52 | 2.79 | −0.26 −2.65 0.84 | 0.16 | 0.00 |
| O3 | 3.07 | −2.77 −0.28 −1.30 | 0.15 | 0.02 |
| Se85 | 3.23 | 1.34 1.80 −2.32 | 0.27 | 0.02 |
| Se91 | 3.34 | 0.17 0.69 3.27 | 0.23 | 0.02 |
| K77 | 3.44 | 1.29 −2.96 −1.18 | 0.12 | 0.00 |
| O19 | 3.51 | −1.00 −0.47 3.33 | 0.29 | 0.00 |
| O14 | 3.55 | −3.13 −1.18 1.20 | 0.27 | 0.01 |
| Se90 | 3.57 | −1.63 2.84 1.40 | 0.06 | 0.01 |
| Se98 | 3.73 | 3.73 −0.05 0.10 | 0.14 | 0.00 |
| O6 | 4.04 | 2.39 2.85 −1.60 | 0.62 | 0.01 |
| O4 | 4.19 | 0.24 2.74 −3.16 | 0.40 | 0.00 |
| O20 | 4.37 | 1.46 0.10 4.12 | 0.62 | 0.00 |
| O13 | 5.27 | −5.16 −0.94 −0.45 | 0.31 | 0.00 |
| O12 | 6.41 | −1.80 2.70 −5.52 | 0.42 | 0.00 |
| K66 | 6.44 | 2.16 −1.88 5.77 | 0.31 | 0.00 |
| K62 | 6.52 | −1.49 −1.82 6.08 | 0.34 | 0.00 |
| O10 | 8.38 | −3.70 2.01 −7.24 | 0.38 | 0.00 |

VASP's levels round the last filled one were these, in eV.

```
 spin component 1
 k-point     1 :       0.2300   -0.2300    0.3330
  band No.  band energies     occupation
    343      -0.7835      1.00000
    344      -0.7612      1.00000
    345      -0.7198      1.00000
    346      -0.6185      1.00000
    347      -0.5410      1.00000
    348      -0.0770      1.00000
    349       2.5892      0.00000
    350       2.9669      0.00000
    351       3.7158      0.00000
    352       3.8606      0.00000
    353       3.9535      0.00000
    354       4.1479      0.00000
 spin component 2
 k-point     1 :       0.2300   -0.2300    0.3330
  band No.  band energies     occupation
    342      -0.8121      1.00000
    343      -0.7778      1.00000
    344      -0.7564      1.00000
    345      -0.7132      1.00000
    346      -0.6031      1.00000
    347      -0.5323      1.00000
    348       1.0066      0.00000
    349       2.7364      0.00000
    350       3.1159      0.00000
    351       3.7596      0.00000
    352       3.9361      0.00000
    353       4.0594      0.00000
```

The mean potential at the atoms differs from the perfect cell's so that +0.104 eV is added to each, and the perfect cell's highest filled level, −0.549 eV, is taken away. The shares are from VASP's projections on the atoms.

| Spin | Band | Level (eV) | Filling | Atoms spanned | Largest shares |
|---|---|---|---|---|---|
| up | 347 | 0.11 | 1.00 | 22.7 | O45 8%, Pb103 8%, O43 7% |
| up | 348 | 0.58 | 1.00 | 5.2 | Se93 40%, O37 14%, O8 5% |
| up | 349 | 3.24 | 0.00 | 8.8 | Se91 18%, Se85 17%, Se93 16% |
| up | 350 | 3.62 | 0.00 | 8.8 | Se85 23%, O11 13%, Se93 13% |
| down | 347 | 0.12 | 1.00 | 22.6 | O45 9%, Pb104 8%, O43 7% |
| down | 348 | 1.66 | 0.00 | 3.6 | Se93 50%, O37 13%, Se85 4% |
| down | 349 | 3.39 | 0.00 | 8.9 | Se91 19%, Se85 19%, Se93 13% |
| down | 350 | 3.77 | 0.00 | 9.3 | Se85 22%, O11 13%, Se93 13% |

VASP's potentials at the atoms were these, in eV.

```
       1 -77.7561       2 -77.8862       3 -77.6323       4 -78.7230       5 -77.6923
       6 -78.6197       7 -77.7946       8 -77.9034       9 -77.6325      10 -77.9929
      11 -79.9324      12 -77.8704      13 -77.9283      14 -77.8093      15 -78.0614
      16 -78.0406      17 -77.8965      18 -78.1669      19 -78.7317      20 -78.7180
      21 -79.7088      22 -77.8217      23 -77.9418      24 -77.9552      25 -77.8224
      26 -77.9530      27 -77.9597      28 -77.7928      29 -77.7810      30 -77.6125
      31 -77.8497      32 -77.8856      33 -77.6218      34 -78.0010      35 -77.9572
      36 -77.8989      37 -78.1734      38 -78.0410      39 -78.0575      40 -77.9908
      41 -77.7904      42 -78.1254      43 -77.7825      44 -77.5855      45 -77.6977
      46 -77.6629      47 -77.8594      48 -77.8573      49 -81.9768      50 -82.1023
      51 -82.3629      52 -82.1653      53 -82.0883      54 -82.0392      55 -82.2729
      56 -82.2624      57 -15.5781      58 -15.3340      59 -15.4555      60 -15.1044
      61 -15.1823      62 -15.4437      63 -15.3641      64 -15.6460      65 -14.8862
      66 -15.1216      67 -15.2097      68 -15.2326      69 -15.4009      70 -14.9839
      71 -15.4094      72 -15.3779      73 -15.1470      74 -15.5588      75 -15.4876
      76 -15.2832      77 -14.7861      78 -14.9118      79 -15.0348      80 -15.4211
      81 -50.7431      82 -50.5938      83 -50.4619      84 -50.7224      85 -65.0676
      86 -64.2372      87 -64.2318      88 -64.1373      89 -64.1639      90 -64.2484
      91 -65.1844      92 -64.4179      93 -64.7390      94 -64.0813      95 -64.2886
      96 -64.2781      97 -64.1701      98 -64.4093      99 -64.1546     100 -64.0742
     101 -64.3497     102-102.0408     103-102.0417     104-101.8288
```

The point-charge model gives +0.127 eV for the images. Beyond 4.92 Å the 74 far atoms' potentials differ from the model's by +0.060 V, with a scatter of 0.105 V. So E_corr = 0.127 − (+1)(0.060) = +0.067 eV.

E_defect − E_perfect = −1059.8959 − (−1104.6211) = 44.725 eV.

With the second sampling of k the same atoms gave this.

```
   1 F= -.10599123E+04 E0= -.10599123E+04  d E =-.122289E-12  mag=     1.0000
```

There the difference is −1059.9124 − (−1104.6315) = 44.719 eV. The error bar is √(0.006² + 0.105² + 0.006²), which is rounded to 0.11 eV.

Against the pure elements, with E_F = 0, E_f = 44.725 + (0.067) + (−55.900) − (−14.159) + (+1)(−1.049) = 2.00 ± 0.11 eV. It becomes 2.00 + (−1.86) − (−0.34) = 0.48 eV when F-rich and 2.00 + (−1.06) − (−0.25) = 1.19 eV when F-poor.

##### Charge 0

VASP printed this energy after each step of the relaxation, in eV, and then these last iterations.

```
   1 F= -.10588076E+04 E0= -.10588076E+04  d E =-.346225E-46
   1 F= -.10579781E+04 E0= -.10579781E+04  d E =-.105798E+04
   2 F= -.10590511E+04 E0= -.10590511E+04  d E =-.105905E+04
   3 F= -.10589553E+04 E0= -.10589553E+04  d E =-.105896E+04
   4 F= -.10591559E+04 E0= -.10591559E+04  d E =-.105916E+04
   5 F= -.10591011E+04 E0= -.10591011E+04  d E =-.105910E+04
   6 F= -.10591983E+04 E0= -.10591983E+04  d E =-.105920E+04
   7 F= -.10592256E+04 E0= -.10592256E+04  d E =-.105923E+04
   8 F= -.10592448E+04 E0= -.10592448E+04  d E =-.105924E+04
   9 F= -.10592726E+04 E0= -.10592726E+04  d E =-.105927E+04
  10 F= -.10592785E+04 E0= -.10592785E+04  d E =-.105928E+04
  11 F= -.10593289E+04 E0= -.10593289E+04  d E =-.105933E+04
  12 F= -.10593298E+04 E0= -.10593298E+04  d E =-.105933E+04
  13 F= -.10593667E+04 E0= -.10593667E+04  d E =-.105937E+04
  14 F= -.10593517E+04 E0= -.10593517E+04  d E =-.105935E+04
  15 F= -.10594027E+04 E0= -.10594027E+04  d E =-.105940E+04
  16 F= -.10593858E+04 E0= -.10593858E+04  d E =-.105939E+04
  17 F= -.10594226E+04 E0= -.10594226E+04  d E =-.105942E+04
  18 F= -.10593886E+04 E0= -.10593886E+04  d E =-.105939E+04
  19 F= -.10594493E+04 E0= -.10594493E+04  d E =-.105945E+04
  20 F= -.10594711E+04 E0= -.10594711E+04  d E =-.105947E+04
  21 F= -.10594776E+04 E0= -.10594776E+04  d E =-.105948E+04
  22 F= -.10594917E+04 E0= -.10594917E+04  d E =-.105949E+04
  23 F= -.10594966E+04 E0= -.10594966E+04  d E =-.105950E+04
  24 F= -.10595217E+04 E0= -.10595217E+04  d E =-.105952E+04
  25 F= -.10595012E+04 E0= -.10595012E+04  d E =-.105950E+04
  26 F= -.10595476E+04 E0= -.10595476E+04  d E =-.105955E+04
  27 F= -.10595647E+04 E0= -.10595647E+04  d E =-.105956E+04
  28 F= -.10595591E+04 E0= -.10595591E+04  d E =-.105956E+04
  29 F= -.10595766E+04 E0= -.10595766E+04  d E =-.105958E+04
  30 F= -.10595604E+04 E0= -.10595604E+04  d E =-.105956E+04
  31 F= -.10595861E+04 E0= -.10595861E+04  d E =-.105959E+04
  32 F= -.10595437E+04 E0= -.10595437E+04  d E =-.105954E+04
  33 F= -.10595945E+04 E0= -.10595945E+04  d E =-.105959E+04
  34 F= -.10595885E+04 E0= -.10595885E+04  d E =-.105959E+04
  35 F= -.10595989E+04 E0= -.10595989E+04  d E =-.105960E+04
  36 F= -.10595874E+04 E0= -.10595874E+04  d E =-.105959E+04
  37 F= -.10596019E+04 E0= -.10596019E+04  d E =-.105960E+04
  38 F= -.10595875E+04 E0= -.10595875E+04  d E =-.105959E+04
  39 F= -.10596061E+04 E0= -.10596061E+04  d E =-.105961E+04
  40 F= -.10595945E+04 E0= -.10595945E+04  d E =-.105959E+04
  41 F= -.10596084E+04 E0= -.10596084E+04  d E =-.105961E+04
  42 F= -.10596023E+04 E0= -.10596023E+04  d E =-.105960E+04
  43 F= -.10596107E+04 E0= -.10596107E+04  d E =-.105961E+04
   1 F= -.10596089E+04 E0= -.10596089E+04  d E =-.121880E-59

       N       E                     dE             d eps       ncg     rms          rms(c)
...
DAV:   3    -0.105961015713E+04    0.11711E+00   -0.31812E-01   776   0.176E+00    0.538E-01
DAV:   4    -0.105961321543E+04   -0.30583E-02   -0.15055E-01   888   0.884E-01    0.510E-01
DAV:   5    -0.105961003908E+04    0.31764E-02   -0.30652E-02   840   0.407E-01    0.193E-01
DAV:   6    -0.105960958133E+04    0.45775E-03   -0.45689E-03   776   0.173E-01    0.119E-01
DAV:   7    -0.105960900772E+04    0.57361E-03   -0.10018E-03   616   0.147E-01    0.606E-02
DAV:   8    -0.105960889892E+04    0.10881E-03   -0.14801E-03   720   0.120E-01
   1 F= -.10596089E+04 E0= -.10596089E+04  d E =-.121880E-59

  free  energy   TOTEN  =     -1059.60889892 eV
  energy  without entropy=    -1059.60889892  energy(sigma->0) =    -1059.60889892
```

It has 2 electrons more than the nominal charges would give. It started from PET-MAD's structure, slightly shaken. In 45 steps F fell by 0.80 eV, E0 ended at −1059.6089 eV, and the largest force ended at 0.120 eV/Å. Its electrons are even in number, and this run had no unpaired spins. The relaxation and the second sampling of k took 89 min of wall time on 16 CPU cores.

Its atoms are O 1 to 48, F 49 to 56, K 57 to 80, Ca 81 to 84, Se 85 to 101 and Pb 102 to 104. These are the relaxed atoms nearest to the defect, and any others that moved far.

| Atom | From the defect (Å) | Offset x, y, z (Å) | Moved (Å) |
|---|---|---|---|
| Se93 (the defect's) | 0.00 | 0.00 0.00 0.00 | 0.41 |
| O11 | 1.83 | 0.04 1.68 −0.73 | 0.29 |
| O21 | 1.85 | 0.85 0.35 1.61 | 0.66 |
| O8 | 2.53 | 0.02 −0.76 −2.41 | 0.41 |
| Se85 | 3.16 | 1.21 1.90 −2.22 | 0.18 |
| F52 | 3.16 | −0.52 −3.01 0.83 | 0.13 |
| O3 | 3.24 | −2.89 −0.69 −1.31 | 0.41 |
| Se91 | 3.28 | −0.08 0.61 3.22 | 0.37 |
| O37 | 3.32 | 2.77 −1.79 −0.38 | 1.31 |
| O19 | 3.37 | −1.30 −0.51 3.06 | 0.22 |
| Se98 | 3.49 | 3.47 −0.34 0.09 | 0.22 |
| K77 | 3.53 | 0.83 −3.16 −1.34 | 0.35 |
| Se90 | 3.58 | −1.89 2.74 1.33 | 0.15 |
| K64 | 3.73 | 2.06 2.89 1.15 | 0.10 |
| Se89 | 3.77 | −3.74 −0.40 0.11 | 0.30 |
| K75 | 3.86 | 1.80 −2.69 2.10 | 0.38 |
| O14 | 4.22 | −3.65 −1.90 0.95 | 0.47 |
| O20 | 4.33 | 1.10 −0.07 4.19 | 0.58 |
| O24 | 4.36 | −0.75 4.00 1.57 | 0.42 |
| O7 | 4.65 | −1.49 −2.72 −3.46 | 0.34 |
| O38 | 4.67 | 4.34 −0.84 1.49 | 0.88 |
| O40 | 5.22 | −0.29 −3.32 4.02 | 0.36 |
| O13 | 5.38 | −5.34 −0.45 −0.52 | 0.34 |
| O16 | 5.73 | 1.64 4.20 3.54 | 0.73 |

VASP's levels round the last filled one were these, in eV.

```
 k-point     1 :       0.2300   -0.2300    0.3330
  band No.  band energies     occupation
    343      -0.7634      2.00000
    344      -0.7130      2.00000
    345      -0.6672      2.00000
    346      -0.6177      2.00000
    347      -0.4850      2.00000
    348       0.1099      2.00000
    349       2.7938      0.00000
    350       3.0707      0.00000
    351       3.7514      0.00000
    352       3.8968      0.00000
    353       3.9968      0.00000
    354       4.0793      0.00000
```

The mean potential at the atoms differs from the perfect cell's so that +0.102 eV is added to each, and the perfect cell's highest filled level, −0.549 eV, is taken away. The shares are from VASP's projections on the atoms.

| Band | Level (eV) | Filling | Atoms spanned | Largest shares |
|---|---|---|---|---|
| 347 | 0.17 | 1.00 | 14.8 | Pb104 15%, O27 10%, O13 9% |
| 348 | 0.76 | 1.00 | 3.7 | Se93 50%, O11 7%, O3 5% |
| 349 | 3.44 | 0.00 | 8.5 | Se93 22%, Se85 14%, Se91 14% |
| 350 | 3.72 | 0.00 | 9.8 | Se93 18%, Se91 17%, Se85 12% |

E_defect − E_perfect = −1059.6089 − (−1104.6211) = 45.012 eV.

With the second sampling of k the same atoms gave this.

```
   1 F= -.10596078E+04 E0= -.10596078E+04  d E =-.310865E-18
```

There the difference is −1059.6078 − (−1104.6315) = 45.024 eV. The error bar is √(0.011² + 0.005²), which is rounded to 0.01 eV.

Against the pure elements, with E_F = 0, E_f = 45.012 + (−55.900) − (−14.159) = 3.27 ± 0.01 eV. It becomes 3.27 + (−1.86) − (−0.34) = 1.75 eV when F-rich and 3.27 + (−1.06) − (−0.25) = 2.46 eV when F-poor.

##### Its transition levels

Its lowest states cross where E_F = (3.27 − (0.13))/2 = 1.57 eV, from +2 to 0.

#### The O vacancy, on site O18

##### Charge +2

VASP printed this energy after each step of the relaxation, in eV, and then these last iterations.

```
   1 F= -.10958162E+04 E0= -.10958077E+04  d E =-.171237E-01
   1 F= -.10964242E+04 E0= -.10964193E+04  d E =-.109642E+04
   2 F= -.10962289E+04 E0= -.10962289E+04  d E =-.109623E+04
   3 F= -.10965675E+04 E0= -.10965664E+04  d E =-.109657E+04
   4 F= -.10966564E+04 E0= -.10966564E+04  d E =-.109666E+04
   5 F= -.10966629E+04 E0= -.10966629E+04  d E =-.109666E+04
   6 F= -.10966991E+04 E0= -.10966991E+04  d E =-.109670E+04
   7 F= -.10967270E+04 E0= -.10967270E+04  d E =-.109673E+04
   8 F= -.10967664E+04 E0= -.10967664E+04  d E =-.109677E+04
   9 F= -.10967801E+04 E0= -.10967801E+04  d E =-.109678E+04
  10 F= -.10967410E+04 E0= -.10967410E+04  d E =-.109674E+04
  11 F= -.10968280E+04 E0= -.10968280E+04  d E =-.109683E+04
  12 F= -.10968899E+04 E0= -.10968899E+04  d E =-.109689E+04
  13 F= -.10969322E+04 E0= -.10969322E+04  d E =-.109693E+04
  14 F= -.10970209E+04 E0= -.10970209E+04  d E =-.109702E+04
  15 F= -.10971382E+04 E0= -.10971382E+04  d E =-.109714E+04
  16 F= -.10971910E+04 E0= -.10971910E+04  d E =-.109719E+04
  17 F= -.10971000E+04 E0= -.10971000E+04  d E =-.109710E+04
  18 F= -.10973909E+04 E0= -.10973909E+04  d E =-.109739E+04
  19 F= -.10972708E+04 E0= -.10972708E+04  d E =-.109727E+04
  20 F= -.10974233E+04 E0= -.10974233E+04  d E =-.109742E+04
  21 F= -.10974699E+04 E0= -.10974699E+04  d E =-.109747E+04
  22 F= -.10974376E+04 E0= -.10974376E+04  d E =-.109744E+04
  23 F= -.10975077E+04 E0= -.10975077E+04  d E =-.109751E+04
  24 F= -.10974511E+04 E0= -.10974511E+04  d E =-.109745E+04
  25 F= -.10975340E+04 E0= -.10975340E+04  d E =-.109753E+04
  26 F= -.10975203E+04 E0= -.10975203E+04  d E =-.109752E+04
  27 F= -.10975513E+04 E0= -.10975513E+04  d E =-.109755E+04
  28 F= -.10975474E+04 E0= -.10975474E+04  d E =-.109755E+04
  29 F= -.10975713E+04 E0= -.10975713E+04  d E =-.109757E+04
  30 F= -.10975584E+04 E0= -.10975584E+04  d E =-.109756E+04
  31 F= -.10975900E+04 E0= -.10975900E+04  d E =-.109759E+04
  32 F= -.10975849E+04 E0= -.10975849E+04  d E =-.109758E+04
  33 F= -.10976130E+04 E0= -.10976130E+04  d E =-.109761E+04
  34 F= -.10975993E+04 E0= -.10975993E+04  d E =-.109760E+04
  35 F= -.10976362E+04 E0= -.10976362E+04  d E =-.109764E+04
  36 F= -.10976114E+04 E0= -.10976114E+04  d E =-.109761E+04
  37 F= -.10976480E+04 E0= -.10976480E+04  d E =-.109765E+04
  38 F= -.10976634E+04 E0= -.10976634E+04  d E =-.109766E+04
  39 F= -.10976782E+04 E0= -.10976782E+04  d E =-.109768E+04
  40 F= -.10976806E+04 E0= -.10976806E+04  d E =-.109768E+04
  41 F= -.10976925E+04 E0= -.10976925E+04  d E =-.109769E+04
  42 F= -.10976859E+04 E0= -.10976859E+04  d E =-.109769E+04
  43 F= -.10976998E+04 E0= -.10976998E+04  d E =-.109770E+04
  44 F= -.10976867E+04 E0= -.10976867E+04  d E =-.109769E+04
  45 F= -.10977022E+04 E0= -.10977022E+04  d E =-.109770E+04
  46 F= -.10976777E+04 E0= -.10976777E+04  d E =-.109768E+04
  47 F= -.10977109E+04 E0= -.10977109E+04  d E =-.109771E+04
  48 F= -.10977042E+04 E0= -.10977042E+04  d E =-.109770E+04
  49 F= -.10977132E+04 E0= -.10977132E+04  d E =-.109771E+04
  50 F= -.10977048E+04 E0= -.10977048E+04  d E =-.109770E+04
  51 F= -.10977146E+04 E0= -.10977146E+04  d E =-.109771E+04
  52 F= -.10977091E+04 E0= -.10977091E+04  d E =-.109771E+04
  53 F= -.10977157E+04 E0= -.10977157E+04  d E =-.109772E+04
  54 F= -.10977103E+04 E0= -.10977103E+04  d E =-.109771E+04
   1 F= -.10977102E+04 E0= -.10977102E+04  d E =-.154769E-22

       N       E                     dE             d eps       ncg     rms          rms(c)
DAV:   1    -0.109771032897E+04   -0.10977E+04   -0.11721E-03   600   0.103E-01    0.553E-02
DAV:   2    -0.109771021950E+04    0.10947E-03   -0.42277E-04   472   0.593E-02    0.237E-02
DAV:   3    -0.109771024706E+04   -0.27565E-04   -0.44088E-04   480   0.446E-02    0.184E-02
DAV:   4    -0.109771024838E+04   -0.13192E-05   -0.77688E-05   384   0.298E-02
   1 F= -.10977102E+04 E0= -.10977102E+04  d E =-.154769E-22

  free  energy   TOTEN  =     -1097.71024838 eV
  energy  without entropy=    -1097.71024838  energy(sigma->0) =    -1097.71024838
```

At this charge every ion could keep its nominal one. It started from the perfect crystal's positions, slightly shaken. In 56 steps F fell by 1.89 eV, E0 ended at −1097.7103 eV, and the largest force ended at 0.229 eV/Å. Its electrons are even in number, and this run had no unpaired spins. The relaxation and the second sampling of k took 105 min of wall time on 16 CPU cores.

Its atoms are O 1 to 47, F 48 to 55, K 56 to 79, Ca 80 to 83, Se 84 to 99 and Pb 100 to 103. These are the relaxed atoms nearest to the defect, and any others that moved far.

| Atom | From the defect (Å) | Offset x, y, z (Å) | Moved (Å) |
|---|---|---|---|
| Se91 | 2.33 | 1.37 −0.05 −1.89 | 0.66 |
| O22 | 2.35 | 2.30 0.07 −0.51 | 2.38 |
| O16 | 2.83 | 0.91 1.53 −2.19 | 0.30 |
| K57 | 2.83 | −0.28 −2.46 1.38 | 0.22 |
| Pb100 | 2.86 | −2.62 −0.12 −1.14 | 0.10 |
| O10 | 3.10 | −2.79 0.72 1.13 | 0.12 |
| K66 | 3.12 | 2.00 0.69 2.30 | 0.15 |
| Se86 | 3.14 | −1.75 0.74 2.49 | 0.11 |
| K73 | 3.40 | −0.29 3.38 −0.06 | 0.23 |
| O12 | 3.50 | −1.08 2.30 2.41 | 0.20 |
| O19 | 3.59 | 0.01 −3.41 −1.09 | 0.42 |
| O15 | 3.75 | −3.02 −2.22 −0.22 | 0.17 |
| F50 | 3.92 | −2.28 2.57 −1.88 | 0.07 |
| Se90 | 3.99 | −0.97 −3.03 −2.41 | 0.15 |
| O40 | 4.16 | 2.67 −0.44 −3.16 | 0.68 |
| O41 | 4.96 | −4.86 0.65 −0.76 | 0.39 |
| K63 | 5.32 | 0.63 −0.85 −5.21 | 0.41 |
| O7 | 5.38 | −0.74 −2.96 4.43 | 0.41 |
| K62 | 5.45 | 2.82 2.62 −3.85 | 0.37 |
| O18 | 5.47 | −1.94 −4.42 −2.56 | 0.59 |
| Se97 | 6.11 | 4.06 −0.63 −4.52 | 0.36 |
| O37 | 6.47 | −2.57 3.09 −5.07 | 0.45 |
| O8 | 6.56 | 1.07 −2.07 6.13 | 0.33 |
| O47 | 6.64 | 5.10 0.63 −4.21 | 0.61 |

A neighbouring O has moved into the emptied site, so the vacancy is now at that atom's old place, which needn't be an equivalent site. The distances here are measured from there.

VASP's levels round the last filled one were these, in eV.

```
 k-point     1 :       0.2300   -0.2300    0.3330
  band No.  band energies     occupation
    343      -0.7723      2.00000
    344      -0.7461      2.00000
    345      -0.7076      2.00000
    346      -0.6721      2.00000
    347      -0.6336      2.00000
    348      -0.5304      2.00000
    349       1.6856      0.00000
    350       3.4527      0.00000
    351       3.7331      0.00000
    352       3.9056      0.00000
    353       4.0278      0.00000
    354       4.1151      0.00000
```

The mean potential at the atoms differs from the perfect cell's so that +0.057 eV is added to each, and the perfect cell's highest filled level, −0.549 eV, is taken away. The shares are from VASP's projections on the atoms.

| Band | Level (eV) | Filling | Atoms spanned | Largest shares |
|---|---|---|---|---|
| 348 | 0.08 | 1.00 | 17.4 | O26 13%, Pb103 12%, Pb101 7% |
| 349 | 2.29 | 0.00 | 5.5 | Se97 31%, Se91 23%, O45 9% |
| 350 | 4.06 | 0.00 | 12.4 | Pb100 22%, O40 9%, Se97 9% |

VASP's potentials at the atoms were these, in eV.

```
       1 -77.6481       2 -77.8122       3 -77.8486       4 -77.7359       5 -77.6203
       6 -77.6123       7 -77.7360       8 -77.9182       9 -77.5718      10 -77.8652
      11 -77.9497      12 -77.7299      13 -78.0231      14 -77.9445      15 -78.0444
      16 -78.9566      17 -78.0376      18 -77.7193      19 -77.4985      20 -77.5300
      21 -77.7673      22 -78.9035      23 -77.9334      24 -77.6521      25 -77.7777
      26 -77.8180      27 -77.7806      28 -77.7516      29 -77.5988      30 -77.7220
      31 -77.9116      32 -77.5371      33 -78.2749      34 -77.9797      35 -77.9057
      36 -77.9699      37 -77.8833      38 -77.9920      39 -78.2356      40 -79.2291
      41 -78.4212      42 -77.9061      43 -77.7047      44 -77.7884      45 -78.8929
      46 -78.3567      47 -79.0507      48 -81.9008      49 -81.9734      50 -82.3108
      51 -82.2715      52 -81.9102      53 -81.9266      54 -82.3425      55 -82.1463
      56 -15.3954      57 -15.3190      58 -15.2207      59 -15.0552      60 -14.8901
      61 -15.3827      62 -15.4846      63 -15.2292      64 -14.7531      65 -14.7851
      66 -15.3398      67 -15.1994      68 -15.4161      69 -14.9325      70 -15.3039
      71 -15.0283      72 -15.0651      73 -15.6210      74 -15.4516      75 -15.1352
      76 -14.7692      77 -14.9786      78 -15.1208      79 -15.4932      80 -50.3597
      81 -50.7227      82 -50.3862      83 -50.8047      84 -64.0731      85 -64.1455
      86 -64.1413      87 -64.0970      88 -64.2829      89 -64.2704      90 -63.9660
      91 -65.3283      92 -64.0915      93 -64.1208      94 -64.3042      95 -64.0709
      96 -64.2648      97 -65.3727      98 -64.2017      99 -64.6471     100-102.1497
     101-101.9223     102-102.2514     103-101.9417
```

The point-charge model gives +0.508 eV for the images. Beyond 4.92 Å the 74 far atoms' potentials differ from the model's by +0.100 V, with a scatter of 0.275 V. So E_corr = 0.508 − (+2)(0.100) = +0.309 eV.

E_defect − E_perfect = −1097.7103 − (−1104.6211) = 6.911 eV.

With the second sampling of k the same atoms gave this.

```
   1 F= -.10977121E+04 E0= -.10977121E+04  d E =-.796005E-35
```

There the difference is −1097.7122 − (−1104.6315) = 6.919 eV. The error bar is √(0.008² + 0.550² + 0.011²), which is rounded to 0.55 eV.

Against the pure elements, with E_F = 0, E_f = 6.911 + (0.309) + (−5.676) + (+2)(−1.049) = −0.55 ± 0.55 eV. It becomes −0.55 + (−1.28) = −1.84 eV when F-rich and −0.55 + (−1.61) = −2.16 eV when F-poor.

##### Charge +1

VASP printed this energy after each step of the relaxation, in eV, and then these last iterations.

```
   1 F= -.10965805E+04 E0= -.10965805E+04  d E =-.338979E-16  mag=     1.0000
   1 F= -.10969949E+04 E0= -.10969949E+04  d E =-.109699E+04  mag=     1.0000
   2 F= -.10969953E+04 E0= -.10969953E+04  d E =-.109700E+04  mag=     1.0000
   3 F= -.10970430E+04 E0= -.10970430E+04  d E =-.109704E+04  mag=     1.0000
   4 F= -.10970338E+04 E0= -.10970338E+04  d E =-.109703E+04  mag=     1.0000
   5 F= -.10971185E+04 E0= -.10971185E+04  d E =-.109712E+04  mag=     1.0000
   6 F= -.10970872E+04 E0= -.10970872E+04  d E =-.109709E+04  mag=     1.0000
   7 F= -.10971546E+04 E0= -.10971546E+04  d E =-.109715E+04  mag=     1.0000
   8 F= -.10971694E+04 E0= -.10971694E+04  d E =-.109717E+04  mag=     1.0000
   9 F= -.10971722E+04 E0= -.10971722E+04  d E =-.109717E+04  mag=     1.0000
  10 F= -.10971715E+04 E0= -.10971715E+04  d E =-.109717E+04  mag=     1.0000
  11 F= -.10971766E+04 E0= -.10971766E+04  d E =-.109718E+04  mag=     1.0000
  12 F= -.10971616E+04 E0= -.10971616E+04  d E =-.109716E+04  mag=     1.0000
  13 F= -.10971812E+04 E0= -.10971812E+04  d E =-.109718E+04  mag=     1.0000
  14 F= -.10971705E+04 E0= -.10971705E+04  d E =-.109717E+04  mag=     1.0000
  15 F= -.10971844E+04 E0= -.10971844E+04  d E =-.109718E+04  mag=     1.0000
  16 F= -.10971565E+04 E0= -.10971565E+04  d E =-.109716E+04  mag=     1.0000
  17 F= -.10971886E+04 E0= -.10971886E+04  d E =-.109719E+04  mag=     1.0000
  18 F= -.10971841E+04 E0= -.10971841E+04  d E =-.109718E+04  mag=     1.0000
  19 F= -.10971881E+04 E0= -.10971881E+04  d E =-.109719E+04  mag=     1.0000
  20 F= -.10971819E+04 E0= -.10971819E+04  d E =-.109718E+04  mag=     1.0000
  21 F= -.10971903E+04 E0= -.10971903E+04  d E =-.109719E+04  mag=     1.0000
  22 F= -.10971710E+04 E0= -.10971710E+04  d E =-.109717E+04  mag=     1.0000
   1 F= -.10971714E+04 E0= -.10971714E+04  d E =-.236324E-32  mag=     1.0000
   1 F= -.10971909E+04 E0= -.10971909E+04  d E =-.607635E-33  mag=     1.0000

       N       E                     dE             d eps       ncg     rms          rms(c)
DAV:   1    -0.109719084467E+04   -0.10972E+04   -0.28122E-04   800   0.338E-02    0.873E-03
DAV:   2    -0.109719085155E+04   -0.68797E-05   -0.67912E-05   800   0.203E-02    0.908E-03
DAV:   3    -0.109719085419E+04   -0.26330E-05   -0.27350E-05   768   0.139E-02
   1 F= -.10971909E+04 E0= -.10971909E+04  d E =-.607635E-33  mag=     1.0000

  free  energy   TOTEN  =     -1097.19085419 eV
  energy  without entropy=    -1097.19085419  energy(sigma->0) =    -1097.19085419
```

It has 1 electron more than the nominal charges would give. It started from the perfect crystal's positions, slightly shaken. In 25 steps F fell by 0.61 eV, E0 ended at −1097.1908 eV, and the largest force ended at 0.212 eV/Å. The cell's moment is 1.00 μB. The relaxation and the second sampling of k took 93 min of wall time on 16 CPU cores.

Its atoms are O 1 to 47, F 48 to 55, K 56 to 79, Ca 80 to 83, Se 84 to 99 and Pb 100 to 103. These are the relaxed atoms nearest to the defect, and any others that moved far or hold much spin, with the moments that VASP found in their spheres.

| Atom | From the defect (Å) | Offset x, y, z (Å) | Moved (Å) | Moment (μB) |
|---|---|---|---|---|
| Se91 | 1.53 | −1.29 −0.37 −0.73 | 0.19 | 0.30 |
| O22 | 2.34 | −2.22 −0.30 0.68 | 0.36 | 0.21 |
| O16 | 2.48 | −1.61 1.10 −1.53 | 0.26 | 0.17 |
| O33 | 2.51 | 1.91 0.45 1.57 | 0.16 | 0.00 |
| Pb102 | 2.58 | 2.48 −0.45 −0.57 | 0.18 | 0.01 |
| K77 | 2.63 | 0.70 2.50 0.43 | 0.12 | 0.00 |
| O40 | 3.01 | 0.72 −0.99 −2.75 | 0.07 | 0.00 |
| K66 | 3.03 | −0.68 0.34 2.94 | 0.19 | 0.00 |
| O38 | 3.22 | 1.92 −2.56 0.39 | 0.05 | 0.00 |
| Se93 | 3.30 | 0.88 −2.62 1.79 | 0.04 | 0.00 |
| F54 | 3.57 | 2.51 2.16 −1.33 | 0.07 | 0.00 |
| K62 | 3.85 | 0.37 2.03 −3.25 | 0.18 | 0.00 |
| K79 | 3.91 | 0.04 −3.52 −1.70 | 0.06 | 0.00 |
| F49 | 3.93 | −0.77 3.00 2.41 | 0.05 | 0.00 |

VASP's levels round the last filled one were these, in eV.

```
 spin component 1
 k-point     1 :       0.2300   -0.2300    0.3330
  band No.  band energies     occupation
    344      -0.7619      1.00000
    345      -0.7386      1.00000
    346      -0.7095      1.00000
    347      -0.6810      1.00000
    348      -0.6239      1.00000
    349      -0.2590      1.00000
    350       3.4936      0.00000
    351       3.7223      0.00000
    352       3.8323      0.00000
    353       3.9546      0.00000
    354       4.1279      0.00000
    355       4.1879      0.00000
 spin component 2
 k-point     1 :       0.2300   -0.2300    0.3330
  band No.  band energies     occupation
    343      -0.8112      1.00000
    344      -0.7599      1.00000
    345      -0.7370      1.00000
    346      -0.7046      1.00000
    347      -0.6704      1.00000
    348      -0.6186      1.00000
    349       1.0490      0.00000
    350       3.5683      0.00000
    351       3.8024      0.00000
    352       3.9130      0.00000
    353       4.0238      0.00000
    354       4.1516      0.00000
```

The mean potential at the atoms differs from the perfect cell's so that +0.035 eV is added to each, and the perfect cell's highest filled level, −0.549 eV, is taken away. The shares are from VASP's projections on the atoms.

| Spin | Band | Level (eV) | Filling | Atoms spanned | Largest shares |
|---|---|---|---|---|---|
| up | 349 | 0.32 | 1.00 | 3.9 | Se91 39%, O22 24%, O16 22% |
| up | 350 | 4.08 | 0.00 | 7.9 | Pb102 32%, Se91 8%, O46 6% |
| up | 351 | 4.31 | 0.00 | 19.8 | Se91 12%, Pb100 9%, O16 8% |
| down | 348 | −0.04 | 1.00 | 32.1 | Pb103 7%, O20 6%, Pb101 5% |
| down | 349 | 1.63 | 0.00 | 3.3 | Se91 44%, O22 25%, O16 21% |
| down | 350 | 4.15 | 0.00 | 7.2 | Pb102 34%, O46 7%, Se91 6% |

VASP's potentials at the atoms were these, in eV.

```
       1 -77.6938       2 -77.8408       3 -77.8343       4 -77.8684       5 -77.6089
       6 -77.7168       7 -77.7520       8 -77.8861       9 -77.5892      10 -77.9209
      11 -78.0402      12 -77.7778      13 -78.0646      14 -77.9772      15 -78.0487
      16 -78.8397      17 -77.9411      18 -77.7952      19 -77.6454      20 -77.7473
      21 -77.7863      22 -78.7764      23 -77.9135      24 -77.7246      25 -77.8794
      26 -77.8258      27 -77.8041      28 -77.7593      29 -77.6502      30 -77.7334
      31 -77.8794      32 -77.5800      33 -78.1560      34 -77.9833      35 -77.8816
      36 -78.0707      37 -77.9842      38 -78.0551      39 -78.2170      40 -77.8025
      41 -78.4057      42 -77.8530      43 -77.6733      44 -77.7813      45 -77.7345
      46 -78.4006      47 -77.9064      48 -81.9966      49 -82.0863      50 -82.3340
      51 -82.3328      52 -81.9609      53 -82.0189      54 -82.3787      55 -82.2848
      56 -15.5248      57 -15.1342      58 -15.2888      59 -15.1190      60 -15.1075
      61 -15.4810      62 -15.4723      63 -15.3100      64 -14.7305      65 -14.8517
      66 -15.2955      67 -15.3369      68 -15.4949      69 -15.0850      70 -15.3783
      71 -15.1183      72 -15.0581      73 -15.5596      74 -15.4717      75 -15.4211
      76 -14.6693      77 -15.1926      78 -15.1733      79 -15.3583      80 -50.4428
      81 -50.6544      82 -50.4555      83 -50.8024      84 -64.1830      85 -64.1770
      86 -64.1545      87 -64.1262      88 -64.3347      89 -64.2718      90 -64.1106
      91 -64.3139      92 -64.1126      93 -64.2170      94 -64.2947      95 -64.1024
      96 -64.3433      97 -64.2058      98 -64.1822      99 -64.6565     100-102.1178
     101-101.9476     102-102.3327     103-101.9503
```

The point-charge model gives +0.127 eV for the images. Beyond 4.92 Å the 75 far atoms' potentials differ from the model's by +0.038 V, with a scatter of 0.069 V. So E_corr = 0.127 − (+1)(0.038) = +0.089 eV.

E_defect − E_perfect = −1097.1908 − (−1104.6211) = 7.430 eV.

With the second sampling of k the same atoms gave this.

```
   1 F= -.10971890E+04 E0= -.10971890E+04  d E =-.926441E-13  mag=     1.0000
```

There the difference is −1097.1890 − (−1104.6315) = 7.442 eV. The error bar is √(0.012² + 0.069² + 0.006²), which is rounded to 0.07 eV.

Against the pure elements, with E_F = 0, E_f = 7.430 + (0.089) + (−5.676) + (+1)(−1.049) = 0.79 ± 0.07 eV. It becomes 0.79 + (−1.28) = −0.49 eV when F-rich and 0.79 + (−1.61) = −0.81 eV when F-poor.

##### Charge 0

VASP printed this energy after each step of the relaxation, in eV, and then these last iterations.

```
   1 F= -.10960077E+04 E0= -.10960077E+04  d E =-.635602E-27
   1 F= -.10958776E+04 E0= -.10958776E+04  d E =-.109588E+04
   2 F= -.10960678E+04 E0= -.10960678E+04  d E =-.109607E+04
   3 F= -.10960103E+04 E0= -.10960103E+04  d E =-.109601E+04
   4 F= -.10960894E+04 E0= -.10960894E+04  d E =-.109609E+04
   5 F= -.10961073E+04 E0= -.10961073E+04  d E =-.109611E+04
   6 F= -.10961092E+04 E0= -.10961092E+04  d E =-.109611E+04
   7 F= -.10961202E+04 E0= -.10961202E+04  d E =-.109612E+04
   8 F= -.10961218E+04 E0= -.10961218E+04  d E =-.109612E+04
   9 F= -.10961362E+04 E0= -.10961362E+04  d E =-.109614E+04
  10 F= -.10961283E+04 E0= -.10961283E+04  d E =-.109613E+04
  11 F= -.10961426E+04 E0= -.10961426E+04  d E =-.109614E+04
  12 F= -.10961315E+04 E0= -.10961315E+04  d E =-.109613E+04
  13 F= -.10961484E+04 E0= -.10961484E+04  d E =-.109615E+04
  14 F= -.10961371E+04 E0= -.10961371E+04  d E =-.109614E+04
  15 F= -.10961517E+04 E0= -.10961517E+04  d E =-.109615E+04
  16 F= -.10961436E+04 E0= -.10961436E+04  d E =-.109614E+04
  17 F= -.10961542E+04 E0= -.10961542E+04  d E =-.109615E+04
  18 F= -.10961527E+04 E0= -.10961527E+04  d E =-.109615E+04
  19 F= -.10961562E+04 E0= -.10961562E+04  d E =-.109616E+04
  20 F= -.10961541E+04 E0= -.10961541E+04  d E =-.109615E+04
  21 F= -.10961577E+04 E0= -.10961577E+04  d E =-.109616E+04
  22 F= -.10961559E+04 E0= -.10961559E+04  d E =-.109616E+04
  23 F= -.10961592E+04 E0= -.10961592E+04  d E =-.109616E+04
  24 F= -.10961574E+04 E0= -.10961574E+04  d E =-.109616E+04
   1 F= -.10961603E+04 E0= -.10961603E+04  d E =-.155144E-47

       N       E                     dE             d eps       ncg     rms          rms(c)
DAV:   1    -0.109628570365E+04   -0.10963E+04   -0.54802E+00   736   0.506E+00    0.182E+00
DAV:   2    -0.109620365257E+04    0.82051E-01   -0.38319E-01   808   0.145E+00    0.111E+00
DAV:   3    -0.109615997467E+04    0.43678E-01   -0.15025E-01   800   0.112E+00    0.366E-01
DAV:   4    -0.109616184246E+04   -0.18678E-02   -0.53571E-02   920   0.530E-01    0.339E-01
DAV:   5    -0.109616048684E+04    0.13556E-02   -0.15180E-02   896   0.287E-01    0.124E-01
DAV:   6    -0.109616034141E+04    0.14543E-03   -0.18982E-03   744   0.118E-01
   1 F= -.10961603E+04 E0= -.10961603E+04  d E =-.155144E-47

  free  energy   TOTEN  =     -1096.16034141 eV
  energy  without entropy=    -1096.16034141  energy(sigma->0) =    -1096.16034141
```

It has 2 electrons more than the nominal charges would give. It started from PET-MAD's structure, slightly shaken. In 26 steps F fell by 0.15 eV, E0 ended at −1096.1603 eV, and the largest force ended at 0.057 eV/Å. Its electrons are even in number, and this run had no unpaired spins. The relaxation and the second sampling of k took 45 min of wall time on 16 CPU cores.

Its atoms are O 1 to 47, F 48 to 55, K 56 to 79, Ca 80 to 83, Se 84 to 99 and Pb 100 to 103. These are the relaxed atoms nearest to the defect, and any others that moved far.

| Atom | From the defect (Å) | Offset x, y, z (Å) | Moved (Å) |
|---|---|---|---|
| Se91 | 1.60 | −1.38 −0.32 −0.75 | 0.13 |
| Pb102 | 2.37 | 2.27 −0.42 −0.55 | 0.05 |
| O16 | 2.47 | −1.55 1.31 −1.42 | 0.47 |
| O33 | 2.54 | 1.89 0.60 1.59 | 0.21 |
| K77 | 2.56 | 0.53 2.49 0.29 | 0.35 |
| O22 | 2.67 | −2.59 −0.32 0.55 | 0.09 |
| K66 | 2.87 | −0.75 0.31 2.75 | 0.13 |
| O40 | 3.08 | 0.78 −1.00 −2.81 | 0.08 |
| O38 | 3.23 | 1.92 −2.56 0.44 | 0.07 |
| Se93 | 3.34 | 0.86 −2.66 1.82 | 0.08 |
| F54 | 3.59 | 2.49 2.21 −1.34 | 0.02 |
| K62 | 3.83 | 0.40 2.00 −3.24 | 0.19 |
| K79 | 3.84 | 0.02 −3.46 −1.67 | 0.05 |
| F49 | 3.93 | −0.76 3.01 2.40 | 0.07 |
| O46 | 4.60 | 4.57 −0.35 0.32 | 0.33 |

VASP's levels round the last filled one were these, in eV.

```
 k-point     1 :       0.2300   -0.2300    0.3330
  band No.  band energies     occupation
    344      -0.8181      2.00000
    345      -0.8092      2.00000
    346      -0.7280      2.00000
    347      -0.6861      2.00000
    348      -0.6326      2.00000
    349       1.0055      2.00000
    350       3.5958      0.00000
    351       3.8289      0.00000
    352       3.9639      0.00000
    353       4.0580      0.00000
    354       4.1457      0.00000
    355       4.1981      0.00000
```

The mean potential at the atoms differs from the perfect cell's so that +0.024 eV is added to each, and the perfect cell's highest filled level, −0.549 eV, is taken away. The shares are from VASP's projections on the atoms.

| Band | Level (eV) | Filling | Atoms spanned | Largest shares |
|---|---|---|---|---|
| 349 | 1.58 | 1.00 | 3.6 | Se91 42%, O16 23%, O22 21% |
| 350 | 4.17 | 0.00 | 6.6 | Pb102 36%, Se91 7%, O46 7% |

E_defect − E_perfect = −1096.1603 − (−1104.6211) = 8.461 eV.

With the second sampling of k the same atoms gave this.

```
   1 F= -.10961323E+04 E0= -.10961323E+04  d E =-.890054E-21
```

There the difference is −1096.1323 − (−1104.6315) = 8.499 eV. The error bar is √(0.038² + 0.003²), which is rounded to 0.04 eV.

Against the pure elements, with E_F = 0, E_f = 8.461 + (−5.676) = 2.78 ± 0.04 eV. It becomes 2.78 + (−1.28) = 1.50 eV when F-rich and 2.78 + (−1.61) = 1.18 eV when F-poor.

##### Its transition levels

Its lowest states cross where E_F = (0.79 − (−0.55))/1 = 1.35 eV, from +2 to +1 and E_F = (2.78 − (0.79))/1 = 1.99 eV, from +1 to 0.

#### The O interstitial, from void 1

##### Charge 0, started with one Se oxidised by two

VASP printed this energy after each step of the relaxation, in eV, and then these last iterations.

```
   1 F= -.11097237E+04 E0= -.11097237E+04  d E =-.927368E-23
   1 F= -.11105753E+04 E0= -.11105753E+04  d E =-.111058E+04
   2 F= -.11107255E+04 E0= -.11107255E+04  d E =-.111073E+04
   3 F= -.11107214E+04 E0= -.11107214E+04  d E =-.111072E+04
   4 F= -.11107945E+04 E0= -.11107945E+04  d E =-.111079E+04
   5 F= -.11109536E+04 E0= -.11109536E+04  d E =-.111095E+04
   6 F= -.11109665E+04 E0= -.11109665E+04  d E =-.111097E+04
   7 F= -.11110416E+04 E0= -.11110416E+04  d E =-.111104E+04
   8 F= -.11109803E+04 E0= -.11109803E+04  d E =-.111098E+04
   9 F= -.11111408E+04 E0= -.11111408E+04  d E =-.111114E+04
  10 F= -.11111469E+04 E0= -.11111469E+04  d E =-.111115E+04
  11 F= -.11111570E+04 E0= -.11111570E+04  d E =-.111116E+04
  12 F= -.11111558E+04 E0= -.11111558E+04  d E =-.111116E+04
  13 F= -.11111786E+04 E0= -.11111786E+04  d E =-.111118E+04
  14 F= -.11111776E+04 E0= -.11111776E+04  d E =-.111118E+04
  15 F= -.11111866E+04 E0= -.11111866E+04  d E =-.111119E+04
  16 F= -.11111807E+04 E0= -.11111807E+04  d E =-.111118E+04
  17 F= -.11111949E+04 E0= -.11111949E+04  d E =-.111119E+04
  18 F= -.11111900E+04 E0= -.11111900E+04  d E =-.111119E+04
  19 F= -.11111998E+04 E0= -.11111998E+04  d E =-.111120E+04
  20 F= -.11111917E+04 E0= -.11111917E+04  d E =-.111119E+04
  21 F= -.11112027E+04 E0= -.11112027E+04  d E =-.111120E+04
  22 F= -.11111956E+04 E0= -.11111956E+04  d E =-.111120E+04
  23 F= -.11112040E+04 E0= -.11112040E+04  d E =-.111120E+04
  24 F= -.11111990E+04 E0= -.11111990E+04  d E =-.111120E+04
  25 F= -.11112052E+04 E0= -.11112052E+04  d E =-.111121E+04
  26 F= -.11112004E+04 E0= -.11112004E+04  d E =-.111120E+04
   1 F= -.11112004E+04 E0= -.11112004E+04  d E =-.769773E-21

       N       E                     dE             d eps       ncg     rms          rms(c)
DAV:   1    -0.111120043767E+04   -0.11112E+04   -0.87057E-04   552   0.107E-01    0.421E-02
DAV:   2    -0.111120038050E+04    0.57167E-04   -0.28617E-04   416   0.527E-02    0.263E-02
DAV:   3    -0.111120039409E+04   -0.13587E-04   -0.56357E-04   552   0.526E-02    0.252E-02
DAV:   4    -0.111120037651E+04    0.17581E-04   -0.10767E-04   400   0.348E-02
   1 F= -.11112004E+04 E0= -.11112004E+04  d E =-.769773E-21

  free  energy   TOTEN  =     -1111.20037651 eV
  energy  without entropy=    -1111.20037651  energy(sigma->0) =    -1111.20037651
```

It has 2 holes more than the nominal charges would give. It started from the atoms of charge −1, with that cation's neighbours drawn in. In 28 steps F fell by 1.48 eV, E0 ended at −1111.2004 eV, and the largest force ended at 0.158 eV/Å. Its electrons are even in number, and this run had no unpaired spins. The relaxation and the second sampling of k took 75 min of wall time on 16 CPU cores.

Its atoms are O 1 to 49, F 50 to 57, K 58 to 81, Ca 82 to 85, Se 86 to 101 and Pb 102 to 105. These are the relaxed atoms nearest to the defect, and any others that moved far.

| Atom | From the defect (Å) | Offset x, y, z (Å) | Moved (Å) |
|---|---|---|---|
| O49 (the defect's) | 0.00 | 0.00 0.00 0.00 |  |
| Se91 | 1.65 | −0.11 1.65 0.01 | 0.42 |
| Pb103 | 2.57 | 1.46 −1.58 −1.39 | 0.10 |
| O17 | 2.64 | −1.20 2.02 1.19 | 0.68 |
| O22 | 2.73 | −0.66 2.23 −1.43 | 0.26 |
| O24 | 2.73 | 1.36 2.34 0.36 | 0.08 |
| Se92 | 2.96 | 1.98 −0.82 2.05 | 0.07 |
| Se90 | 2.98 | −2.14 −1.60 −1.32 | 0.08 |
| O19 | 2.98 | 0.93 −2.15 1.85 | 0.30 |
| K69 | 2.99 | −1.69 −1.06 2.23 | 0.18 |
| O11 | 3.09 | 1.90 0.49 −2.39 | 0.02 |
| O14 | 3.15 | −1.53 −2.74 −0.21 | 0.24 |
| O21 | 3.18 | 2.97 −0.92 0.64 | 0.12 |
| O3 | 3.39 | −1.11 −1.79 −2.65 | 0.09 |
| O20 | 4.65 | 3.06 −1.41 3.21 | 0.33 |
| K76 | 5.12 | −1.66 4.74 1.00 | 0.38 |

VASP's levels round the last filled one were these, in eV.

```
 k-point     1 :       0.2300   -0.2300    0.3330
  band No.  band energies     occupation
    350      -0.7472      2.00000
    351      -0.7037      2.00000
    352      -0.6746      2.00000
    353      -0.6152      2.00000
    354      -0.5522      2.00000
    355      -0.5028      2.00000
    356       3.7462      0.00000
    357       3.9530      0.00000
    358       4.1154      0.00000
    359       4.2325      0.00000
    360       4.2990      0.00000
    361       4.3560      0.00000
```

The mean potential at the atoms differs from the perfect cell's so that −0.007 eV is added to each, and the perfect cell's highest filled level, −0.549 eV, is taken away. The shares are from VASP's projections on the atoms.

| Band | Level (eV) | Filling | Atoms spanned | Largest shares |
|---|---|---|---|---|
| 355 | 0.04 | 1.00 | 29.9 | O21 7%, Pb104 5%, O47 5% |
| 356 | 4.29 | 0.00 | 11.4 | Se91 16%, O24 14%, O22 12% |

E_defect − E_perfect = −1111.2004 − (−1104.6211) = −6.579 eV.

With the second sampling of k the same atoms gave this.

```
   1 F= -.11112127E+04 E0= -.11112127E+04  d E =-.118327E-15
```

There the difference is −1111.2127 − (−1104.6315) = −6.581 eV. The error bar is √(0.002² + 0.011²), which is rounded to 0.01 eV.

Against the pure elements, with E_F = 0, E_f = −6.579 − (−5.676) = −0.90 ± 0.01 eV. It becomes −0.90 − (−1.28) = 0.38 eV when F-rich and −0.90 − (−1.61) = 0.70 eV when F-poor.

Another start ended at nearly the same energy, in 110 min of wall time on 16 CPU cores.

```
1 F= -.11111864E+04 E0= -.11111864E+04  d E =-.132080E-21  mag=    -0.0000
```

##### Charge −1

VASP printed this energy after each step of the relaxation, in eV, and then these last iterations.

```
   1 F= -.11068670E+04 E0= -.11068654E+04  d E =-.316470E-02  mag=     1.0000
   1 F= -.11066366E+04 E0= -.11066366E+04  d E =-.110664E+04  mag=     1.0000
   2 F= -.11077494E+04 E0= -.11077494E+04  d E =-.110775E+04  mag=     1.0000
   3 F= -.11070304E+04 E0= -.11070304E+04  d E =-.110703E+04  mag=     1.0000
   4 F= -.11080825E+04 E0= -.11080825E+04  d E =-.110808E+04  mag=     1.0000
   5 F= -.11081053E+04 E0= -.11081053E+04  d E =-.110811E+04  mag=     1.0000
   6 F= -.11082332E+04 E0= -.11082332E+04  d E =-.110823E+04  mag=     1.0000
   7 F= -.11082232E+04 E0= -.11082232E+04  d E =-.110822E+04  mag=     1.0000
   8 F= -.11083383E+04 E0= -.11083383E+04  d E =-.110834E+04  mag=     1.0000
   9 F= -.11083360E+04 E0= -.11083360E+04  d E =-.110834E+04  mag=     1.0000
  10 F= -.11084728E+04 E0= -.11084728E+04  d E =-.110847E+04  mag=     1.0000
  11 F= -.11084414E+04 E0= -.11084414E+04  d E =-.110844E+04  mag=     1.0000
  12 F= -.11085259E+04 E0= -.11085259E+04  d E =-.110853E+04  mag=     1.0000
  13 F= -.11085861E+04 E0= -.11085861E+04  d E =-.110859E+04  mag=     1.0000
  14 F= -.11085759E+04 E0= -.11085759E+04  d E =-.110858E+04  mag=     1.0000
  15 F= -.11086145E+04 E0= -.11086145E+04  d E =-.110861E+04  mag=     1.0000
  16 F= -.11085926E+04 E0= -.11085926E+04  d E =-.110859E+04  mag=     1.0000
  17 F= -.11086299E+04 E0= -.11086299E+04  d E =-.110863E+04  mag=     1.0000
  18 F= -.11086484E+04 E0= -.11086484E+04  d E =-.110865E+04  mag=     1.0000
  19 F= -.11086497E+04 E0= -.11086497E+04  d E =-.110865E+04  mag=     1.0000
  20 F= -.11086617E+04 E0= -.11086617E+04  d E =-.110866E+04  mag=     1.0000
  21 F= -.11086524E+04 E0= -.11086524E+04  d E =-.110865E+04  mag=     1.0000
  22 F= -.11086724E+04 E0= -.11086724E+04  d E =-.110867E+04  mag=     1.0000
  23 F= -.11086610E+04 E0= -.11086610E+04  d E =-.110866E+04  mag=     1.0000
  24 F= -.11086781E+04 E0= -.11086781E+04  d E =-.110868E+04  mag=     1.0000
  25 F= -.11086423E+04 E0= -.11086423E+04  d E =-.110864E+04  mag=     1.0000
  26 F= -.11086844E+04 E0= -.11086844E+04  d E =-.110868E+04  mag=     1.0000
  27 F= -.11086752E+04 E0= -.11086752E+04  d E =-.110868E+04  mag=     1.0000
  28 F= -.11086871E+04 E0= -.11086871E+04  d E =-.110869E+04  mag=     1.0000
  29 F= -.11086788E+04 E0= -.11086788E+04  d E =-.110868E+04  mag=     1.0000
  30 F= -.11086899E+04 E0= -.11086899E+04  d E =-.110869E+04  mag=     1.0000
  31 F= -.11086740E+04 E0= -.11086740E+04  d E =-.110867E+04  mag=     1.0000
  32 F= -.11086925E+04 E0= -.11086925E+04  d E =-.110869E+04  mag=     1.0000
  33 F= -.11086834E+04 E0= -.11086834E+04  d E =-.110868E+04  mag=     1.0000
  34 F= -.11086927E+04 E0= -.11086927E+04  d E =-.110869E+04  mag=     1.0000
  35 F= -.11086794E+04 E0= -.11086794E+04  d E =-.110868E+04  mag=     1.0000
   1 F= -.11086800E+04 E0= -.11086800E+04  d E =-.289662E-32  mag=     1.0000

       N       E                     dE             d eps       ncg     rms          rms(c)
DAV:   1    -0.110868000966E+04   -0.11087E+04   -0.28303E-05   784   0.102E-02    0.385E-03
DAV:   2    -0.110868001024E+04   -0.58118E-06   -0.70068E-06   784   0.806E-03    0.393E-03
DAV:   3    -0.110868001058E+04   -0.33680E-06   -0.36074E-06   784   0.470E-03
   1 F= -.11086800E+04 E0= -.11086800E+04  d E =-.289662E-32  mag=     1.0000

  free  energy   TOTEN  =     -1108.68001058 eV
  energy  without entropy=    -1108.68001058  energy(sigma->0) =    -1108.68001058
```

It has 1 hole more than the nominal charges would give. It started from PET-MAD's structure, with the bonds round one or two ions bent to hold the extra charge, slightly shaken. In 37 steps F fell by 1.81 eV, E0 ended at −1108.6800 eV, and the largest force ended at 0.275 eV/Å. The cell's moment is 1.00 μB. The relaxation and the second sampling of k took 99 min of wall time on 16 CPU cores.

Its atoms are O 1 to 49, F 50 to 57, K 58 to 81, Ca 82 to 85, Se 86 to 101 and Pb 102 to 105. These are the relaxed atoms nearest to the defect, and any others that moved far or hold much spin, with the moments that VASP found in their spheres.

| Atom | From the defect (Å) | Offset x, y, z (Å) | Moved (Å) | Moment (μB) |
|---|---|---|---|---|
| O49 (the defect's) | 0.00 | 0.00 0.00 0.00 |  | 0.29 |
| Se91 | 1.82 | 0.54 1.65 0.54 | 0.25 | 0.16 |
| Pb103 | 2.44 | 1.76 −1.45 −0.85 | 0.24 | 0.00 |
| Se90 | 2.51 | −1.75 −1.55 −0.90 | 0.19 | 0.01 |
| O17 | 2.64 | −0.55 1.78 1.86 | 0.27 | 0.02 |
| O22 | 2.71 | −0.21 2.63 −0.63 | 0.43 | 0.04 |
| O14 | 2.89 | −1.08 −2.68 0.19 | 0.13 | 0.00 |
| O3 | 2.97 | −0.75 −1.77 −2.26 | 0.29 | 0.00 |
| K69 | 2.99 | −1.22 −0.92 2.57 | 0.31 | 0.00 |
| O11 | 3.04 | 2.32 0.61 −1.87 | 0.07 | 0.00 |
| K62 | 3.21 | −0.23 0.88 −3.08 | 0.19 | 0.00 |
| K77 | 3.31 | −2.91 1.57 0.05 | 0.14 | 0.00 |
| O19 | 3.39 | 1.36 −2.05 2.34 | 0.33 | 0.00 |
| O24 | 3.49 | 1.87 2.72 1.16 | 0.38 | 0.27 |
| O13 | 4.22 | −3.16 −2.43 −1.38 | 0.41 | 0.02 |
| O20 | 5.20 | 3.47 −1.17 3.69 | 0.37 | 0.00 |
| O44 | 5.44 | −3.82 −1.28 3.66 | 0.31 | 0.00 |
| O6 | 5.59 | 4.51 1.65 −2.87 | 0.30 | 0.00 |
| O38 | 6.05 | 1.21 5.92 0.32 | 0.32 | 0.00 |
| O16 | 6.61 | 4.37 3.87 3.09 | 0.44 | 0.00 |
| K66 | 6.61 | −4.16 −4.57 −2.35 | 0.33 | 0.00 |

VASP's levels round the last filled one were these, in eV.

```
 spin component 1
 k-point     1 :       0.2300   -0.2300    0.3330
  band No.  band energies     occupation
    351      -0.6901      1.00000
    352      -0.6571      1.00000
    353      -0.6304      1.00000
    354      -0.5078      1.00000
    355      -0.3688      1.00000
    356       0.9477      1.00000
    357       3.9776      0.00000
    358       4.1230      0.00000
    359       4.1847      0.00000
    360       4.2744      0.00000
    361       4.3312      0.00000
    362       4.3495      0.00000
 spin component 2
 k-point     1 :       0.2300   -0.2300    0.3330
  band No.  band energies     occupation
    350      -0.7006      1.00000
    351      -0.6772      1.00000
    352      -0.6532      1.00000
    353      -0.6240      1.00000
    354      -0.4857      1.00000
    355      -0.2813      1.00000
    356       2.4232      0.00000
    357       3.9862      0.00000
    358       4.1260      0.00000
    359       4.1885      0.00000
    360       4.2790      0.00000
    361       4.3418      0.00000
```

The mean potential at the atoms differs from the perfect cell's so that −0.033 eV is added to each, and the perfect cell's highest filled level, −0.549 eV, is taken away. The shares are from VASP's projections on the atoms.

| Spin | Band | Level (eV) | Filling | Atoms spanned | Largest shares |
|---|---|---|---|---|---|
| up | 355 | 0.15 | 1.00 | 15.5 | Pb103 15%, O49 14%, O37 6% |
| up | 356 | 1.46 | 1.00 | 5.1 | O49 27%, O24 24%, Se91 24% |
| up | 357 | 4.49 | 0.00 | 22.4 | Pb102 11%, Se93 9%, Se101 9% |
| down | 355 | 0.24 | 1.00 | 11.5 | O49 21%, Pb103 16%, O37 6% |
| down | 356 | 2.94 | 0.00 | 5 | O49 27%, O24 26%, Se91 23% |

VASP's potentials at the atoms were these, in eV.

```
       1 -77.7181       2 -77.8451       3 -77.5844       4 -77.8058       5 -77.6082
       6 -77.6370       7 -77.6903       8 -77.6648       9 -77.5374      10 -77.8369
      11 -77.9613      12 -77.7795      13 -77.7981      14 -77.7418      15 -77.9907
      16 -77.9923      17 -77.7191      18 -78.0989      19 -77.7611      20 -77.6210
      21 -77.7387      22 -77.6060      23 -77.8560      24 -77.3246      25 -77.7776
      26 -77.8949      27 -77.7010      28 -77.8907      29 -77.7601      30 -77.6831
      31 -77.9345      32 -77.9708      33 -77.7261      34 -78.0726      35 -78.0020
      36 -77.9397      37 -77.6849      38 -77.8144      39 -78.0663      40 -77.9355
      41 -77.7621      42 -78.1060      43 -77.8219      44 -77.6407      45 -77.8074
      46 -77.6737      47 -77.9026      48 -77.7815      49 -77.4076      50 -82.1128
      51 -82.0770      52 -82.2164      53 -82.0496      54 -82.1153      55 -82.0709
      56 -82.3260      57 -82.3767      58 -15.5644      59 -15.1518      60 -15.4651
      61 -15.1534      62 -15.1913      63 -15.5648      64 -15.3864      65 -15.3355
      66 -14.7834      67 -14.9115      68 -15.2417      69 -15.2774      70 -15.4302
      71 -15.0539      72 -15.5145      73 -15.3185      74 -15.2120      75 -15.4589
      76 -15.3828      77 -15.3028      78 -14.6713      79 -14.9240      80 -15.2168
      81 -15.3367      82 -50.5298      83 -50.5629      84 -50.5161      85 -50.5375
      86 -64.0771      87 -64.2040      88 -64.1505      89 -64.0380      90 -64.0655
      91 -64.2893      92 -64.1076      93 -64.3570      94 -64.1691      95 -64.2724
      96 -64.3151      97 -64.2837      98 -64.1685      99 -64.1765     100 -64.1613
     101 -64.3401     102-101.9405     103-101.6702     104-102.0920     105-101.9706
```

The point-charge model gives +0.127 eV for the images. Beyond 4.92 Å the 77 far atoms' potentials differ from the model's by −0.040 V, with a scatter of 0.082 V. So E_corr = 0.127 − (−1)(−0.040) = +0.087 eV.

E_defect − E_perfect = −1108.6800 − (−1104.6211) = −4.059 eV.

With the second sampling of k the same atoms gave this.

```
   1 F= -.11086883E+04 E0= -.11086883E+04  d E =-.667673E-17  mag=     1.0000
```

There the difference is −1108.6883 − (−1104.6315) = −4.057 eV. The error bar is √(0.002² + 0.082² + 0.019²), which is rounded to 0.09 eV.

Against the pure elements, with E_F = 0, E_f = −4.059 + (0.087) − (−5.676) + (−1)(−1.049) = 2.75 ± 0.09 eV. It becomes 2.75 − (−1.28) = 4.03 eV when F-rich and 2.75 − (−1.61) = 4.36 eV when F-poor.

##### Charge −2

VASP printed this energy after each step of the relaxation, in eV, and then these last iterations.

```
   1 F= -.11029785E+04 E0= -.11029685E+04  d E =-.199477E-01
   1 F= -.11023237E+04 E0= -.11023198E+04  d E =-.110232E+04
   2 F= -.11037227E+04 E0= -.11037212E+04  d E =-.110372E+04
   3 F= -.11047031E+04 E0= -.11047031E+04  d E =-.110470E+04
   4 F= -.11045862E+04 E0= -.11045862E+04  d E =-.110459E+04
   5 F= -.11052207E+04 E0= -.11052207E+04  d E =-.110522E+04
   6 F= -.11054789E+04 E0= -.11054789E+04  d E =-.110548E+04
   7 F= -.11055642E+04 E0= -.11055642E+04  d E =-.110556E+04
   8 F= -.11056962E+04 E0= -.11056962E+04  d E =-.110570E+04
   9 F= -.11058850E+04 E0= -.11058850E+04  d E =-.110589E+04
  10 F= -.11059626E+04 E0= -.11059626E+04  d E =-.110596E+04
  11 F= -.11060359E+04 E0= -.11060359E+04  d E =-.110604E+04
  12 F= -.11060580E+04 E0= -.11060580E+04  d E =-.110606E+04
  13 F= -.11061887E+04 E0= -.11061887E+04  d E =-.110619E+04
  14 F= -.11061875E+04 E0= -.11061875E+04  d E =-.110619E+04
  15 F= -.11062761E+04 E0= -.11062761E+04  d E =-.110628E+04
  16 F= -.11062482E+04 E0= -.11062482E+04  d E =-.110625E+04
  17 F= -.11063469E+04 E0= -.11063469E+04  d E =-.110635E+04
  18 F= -.11064116E+04 E0= -.11064116E+04  d E =-.110641E+04
  19 F= -.11064710E+04 E0= -.11064710E+04  d E =-.110647E+04
  20 F= -.11064832E+04 E0= -.11064832E+04  d E =-.110648E+04
  21 F= -.11065866E+04 E0= -.11065866E+04  d E =-.110659E+04
  22 F= -.11067600E+04 E0= -.11067600E+04  d E =-.110676E+04
  23 F= -.11066203E+04 E0= -.11066203E+04  d E =-.110662E+04
  24 F= -.11069847E+04 E0= -.11069847E+04  d E =-.110698E+04
  25 F= -.11063167E+04 E0= -.11063167E+04  d E =-.110632E+04
  26 F= -.11070985E+04 E0= -.11070985E+04  d E =-.110710E+04
  27 F= -.11069110E+04 E0= -.11069110E+04  d E =-.110691E+04
  28 F= -.11071531E+04 E0= -.11071531E+04  d E =-.110715E+04
  29 F= -.11071326E+04 E0= -.11071326E+04  d E =-.110713E+04
  30 F= -.11071923E+04 E0= -.11071923E+04  d E =-.110719E+04
  31 F= -.11071568E+04 E0= -.11071568E+04  d E =-.110716E+04
  32 F= -.11072072E+04 E0= -.11072072E+04  d E =-.110721E+04
  33 F= -.11071948E+04 E0= -.11071948E+04  d E =-.110719E+04
  34 F= -.11072142E+04 E0= -.11072142E+04  d E =-.110721E+04
  35 F= -.11071990E+04 E0= -.11071990E+04  d E =-.110720E+04
  36 F= -.11072192E+04 E0= -.11072192E+04  d E =-.110722E+04
  37 F= -.11072072E+04 E0= -.11072072E+04  d E =-.110721E+04
  38 F= -.11072224E+04 E0= -.11072224E+04  d E =-.110722E+04
  39 F= -.11072106E+04 E0= -.11072106E+04  d E =-.110721E+04
  40 F= -.11072252E+04 E0= -.11072252E+04  d E =-.110723E+04
  41 F= -.11072206E+04 E0= -.11072206E+04  d E =-.110722E+04
  42 F= -.11072264E+04 E0= -.11072264E+04  d E =-.110723E+04
  43 F= -.11072242E+04 E0= -.11072242E+04  d E =-.110722E+04
  44 F= -.11072277E+04 E0= -.11072277E+04  d E =-.110723E+04
   1 F= -.11072254E+04 E0= -.11072254E+04  d E =-.437482E-22

       N       E                     dE             d eps       ncg     rms          rms(c)
...
DAV:   3    -0.110722284620E+04    0.13380E+00   -0.39522E-01   792   0.173E+00    0.554E-01
DAV:   4    -0.110722894267E+04   -0.60965E-02   -0.15997E-01   928   0.826E-01    0.504E-01
DAV:   5    -0.110722589169E+04    0.30510E-02   -0.29307E-02   824   0.386E-01    0.198E-01
DAV:   6    -0.110722574756E+04    0.14412E-03   -0.49301E-03   824   0.174E-01    0.134E-01
DAV:   7    -0.110722539285E+04    0.35472E-03   -0.10194E-03   600   0.116E-01    0.570E-02
DAV:   8    -0.110722538155E+04    0.11297E-04   -0.14784E-03   736   0.104E-01
   1 F= -.11072254E+04 E0= -.11072254E+04  d E =-.437482E-22

  free  energy   TOTEN  =     -1107.22538155 eV
  energy  without entropy=    -1107.22538155  energy(sigma->0) =    -1107.22538155
```

At this charge every ion could keep its nominal one. It started from PET-MAD's structure, slightly shaken. In 46 steps F fell by 4.25 eV, E0 ended at −1107.2254 eV, and the largest force ended at 0.159 eV/Å. Its electrons are even in number, and this run had no unpaired spins. The relaxation and the second sampling of k took 102 min of wall time on 16 CPU cores.

Its atoms are O 1 to 49, F 50 to 57, K 58 to 81, Ca 82 to 85, Se 86 to 101 and Pb 102 to 105. These are the relaxed atoms nearest to the defect, and any others that moved far.

| Atom | From the defect (Å) | Offset x, y, z (Å) | Moved (Å) |
|---|---|---|---|
| O49 (the defect's) | 0.00 | 0.00 0.00 0.00 |  |
| Se90 | 1.94 | −1.37 −1.29 −0.46 | 0.14 |
| Pb103 | 2.28 | 1.87 −1.24 −0.40 | 0.45 |
| Se91 | 2.36 | 1.03 1.83 1.07 | 0.37 |
| O3 | 2.57 | −0.46 −1.72 −1.86 | 0.40 |
| O14 | 2.64 | −0.72 −2.44 0.68 | 0.22 |
| K62 | 2.84 | 0.07 1.03 −2.65 | 0.16 |
| O22 | 2.94 | 0.28 2.92 0.00 | 0.67 |
| O17 | 2.97 | −0.15 1.81 2.34 | 0.21 |
| K77 | 3.03 | −2.45 1.71 0.49 | 0.28 |
| O11 | 3.07 | 2.57 0.79 −1.47 | 0.10 |
| K69 | 3.24 | −0.93 −0.75 3.01 | 0.31 |
| O19 | 3.64 | 1.65 −1.77 2.72 | 0.20 |
| O13 | 3.84 | −2.84 −2.44 −0.87 | 0.58 |
| O24 | 4.06 | 2.22 2.85 1.85 | 0.59 |
| K64 | 5.01 | −2.87 −3.80 1.56 | 0.35 |
| O44 | 5.53 | −3.49 −1.02 4.16 | 0.39 |
| O6 | 5.66 | 4.92 1.62 −2.29 | 0.53 |
| O20 | 5.75 | 3.72 −1.07 4.25 | 0.30 |
| K66 | 6.23 | −3.86 −4.49 −1.92 | 0.39 |
| O38 | 6.31 | 1.59 6.06 0.72 | 0.31 |
| K79 | 6.74 | −2.77 −3.23 5.23 | 0.35 |
| O16 | 7.18 | 4.73 4.07 3.56 | 0.49 |

VASP's levels round the last filled one were these, in eV.

```
 k-point     1 :       0.2300   -0.2300    0.3330
  band No.  band energies     occupation
    351      -0.4675      2.00000
    352      -0.4376      2.00000
    353      -0.2284      2.00000
    354      -0.1305      2.00000
    355       0.0311      2.00000
    356       0.9470      2.00000
    357       3.9234      0.00000
    358       4.0800      0.00000
    359       4.1532      0.00000
    360       4.2669      0.00000
    361       4.2976      0.00000
    362       4.3228      0.00000
```

The mean potential at the atoms differs from the perfect cell's so that −0.050 eV is added to each, and the perfect cell's highest filled level, −0.549 eV, is taken away. The shares are from VASP's projections on the atoms.

| Band | Level (eV) | Filling | Atoms spanned | Largest shares |
|---|---|---|---|---|
| 353 | 0.27 | 1.00 | 8 | O13 26%, Pb105 20%, O27 8% |
| 354 | 0.37 | 1.00 | 4.2 | O49 43%, O14 19%, O13 8% |
| 355 | 0.53 | 1.00 | 4.3 | O49 41%, O3 23%, O13 6% |
| 356 | 1.45 | 1.00 | 5.5 | O49 30%, O13 23%, Se90 16% |
| 357 | 4.42 | 0.00 | 21.6 | Pb102 12%, Se101 10%, Se93 8% |

VASP's potentials at the atoms were these, in eV.

```
       1 -77.7641       2 -77.9153       3 -77.1246       4 -77.7983       5 -77.7164
       6 -77.6428       7 -77.8005       8 -77.7338       9 -77.6258      10 -77.8858
      11 -77.9415      12 -77.9058      13 -76.4703      14 -77.2376      15 -78.0156
      16 -78.0249      17 -77.6331      18 -78.1726      19 -77.7537      20 -77.6298
      21 -77.6120      22 -77.4022      23 -77.9496      24 -77.3407      25 -77.8685
      26 -78.0042      27 -77.5018      28 -77.8736      29 -77.8307      30 -77.6704
      31 -77.9138      32 -77.8938      33 -77.7140      34 -78.1354      35 -77.9370
      36 -78.0218      37 -77.4615      38 -77.6728      39 -78.1220      40 -78.0217
      41 -77.7857      42 -78.1597      43 -77.8014      44 -77.6400      45 -77.7989
      46 -77.6721      47 -77.9638      48 -77.8155      49 -76.2783      50 -82.1473
      51 -82.2257      52 -82.1973      53 -82.0502      54 -82.1816      55 -82.1682
      56 -82.3737      57 -82.2941      58 -15.5426      59 -15.2801      60 -15.6029
      61 -15.0431      62 -15.1577      63 -15.6185      64 -15.2552      65 -15.3497
      66 -14.7200      67 -15.0008      68 -15.3943      69 -15.2033      70 -15.3824
      71 -15.1289      72 -15.6300      73 -15.3675      74 -15.1847      75 -15.5685
      76 -15.3996      77 -15.2836      78 -14.7503      79 -15.0442      80 -15.2808
      81 -15.4152      82 -50.6338      83 -50.5882      84 -50.5855      85 -50.4720
      86 -64.1102      87 -64.2635      88 -64.2634      89 -64.1417      90 -63.4254
      91 -63.7914      92 -64.0960      93 -64.4431      94 -64.1563      95 -64.3688
      96 -64.3936      97 -64.2692      98 -64.0008      99 -64.1654     100 -64.1627
     101 -64.4341     102-101.9790     103-101.5547     104-102.1589     105-101.6187
```

The point-charge model gives +0.508 eV for the images. Beyond 4.92 Å the 76 far atoms' potentials differ from the model's by −0.052 V, with a scatter of 0.132 V. So E_corr = 0.508 − (−2)(−0.052) = +0.405 eV.

E_defect − E_perfect = −1107.2254 − (−1104.6211) = −2.604 eV.

With the second sampling of k the same atoms gave this.

```
   1 F= -.11072264E+04 E0= -.11072264E+04  d E =-.113346E-32
```

There the difference is −1107.2264 − (−1104.6315) = −2.595 eV. The error bar is √(0.009² + 0.264² + 0.006²), which is rounded to 0.27 eV.

Against the pure elements, with E_F = 0, E_f = −2.604 + (0.405) − (−5.676) + (−2)(−1.049) = 5.57 ± 0.27 eV. It becomes 5.57 − (−1.28) = 6.86 eV when F-rich and 5.57 − (−1.61) = 7.18 eV when F-poor.

##### Its transition levels

Its lowest states cross where E_F = (5.57 − (−0.90))/2 = 3.24 eV, from 0 to −2.

#### The O-on-F antisite, on site F4

##### Charge +1, started with one Pb oxidised by two

VASP printed this energy after each step of the relaxation, in eV, and then these last iterations.

```
   1 F= -.11010548E+04 E0= -.11010548E+04  d E =-.137133E-11
   1 F= -.11040650E+04 E0= -.11040650E+04  d E =-.110407E+04
   2 F= -.11022005E+04 E0= -.11022005E+04  d E =-.110220E+04
   3 F= -.11043848E+04 E0= -.11043848E+04  d E =-.110438E+04
   4 F= -.11039468E+04 E0= -.11039468E+04  d E =-.110395E+04
   5 F= -.11045478E+04 E0= -.11045478E+04  d E =-.110455E+04
   6 F= -.11044281E+04 E0= -.11044281E+04  d E =-.110443E+04
   7 F= -.11045874E+04 E0= -.11045874E+04  d E =-.110459E+04
   8 F= -.11045129E+04 E0= -.11045129E+04  d E =-.110451E+04
   9 F= -.11046123E+04 E0= -.11046123E+04  d E =-.110461E+04
  10 F= -.11045593E+04 E0= -.11045593E+04  d E =-.110456E+04
  11 F= -.11046277E+04 E0= -.11046277E+04  d E =-.110463E+04
  12 F= -.11046210E+04 E0= -.11046210E+04  d E =-.110462E+04
  13 F= -.11046307E+04 E0= -.11046307E+04  d E =-.110463E+04
  14 F= -.11046118E+04 E0= -.11046118E+04  d E =-.110461E+04
  15 F= -.11046342E+04 E0= -.11046342E+04  d E =-.110463E+04
  16 F= -.11046055E+04 E0= -.11046055E+04  d E =-.110461E+04
  17 F= -.11046393E+04 E0= -.11046393E+04  d E =-.110464E+04
  18 F= -.11046367E+04 E0= -.11046367E+04  d E =-.110464E+04
  19 F= -.11046443E+04 E0= -.11046443E+04  d E =-.110464E+04
  20 F= -.11046438E+04 E0= -.11046438E+04  d E =-.110464E+04
  21 F= -.11046508E+04 E0= -.11046508E+04  d E =-.110465E+04
  22 F= -.11046491E+04 E0= -.11046491E+04  d E =-.110465E+04
  23 F= -.11046588E+04 E0= -.11046588E+04  d E =-.110466E+04
  24 F= -.11046561E+04 E0= -.11046561E+04  d E =-.110466E+04
  25 F= -.11046649E+04 E0= -.11046649E+04  d E =-.110466E+04
  26 F= -.11046603E+04 E0= -.11046603E+04  d E =-.110466E+04
  27 F= -.11046696E+04 E0= -.11046696E+04  d E =-.110467E+04
  28 F= -.11046644E+04 E0= -.11046644E+04  d E =-.110466E+04
  29 F= -.11046735E+04 E0= -.11046735E+04  d E =-.110467E+04
  30 F= -.11046683E+04 E0= -.11046683E+04  d E =-.110467E+04
  31 F= -.11046758E+04 E0= -.11046758E+04  d E =-.110468E+04
  32 F= -.11046706E+04 E0= -.11046706E+04  d E =-.110467E+04
  33 F= -.11046780E+04 E0= -.11046780E+04  d E =-.110468E+04
  34 F= -.11046748E+04 E0= -.11046748E+04  d E =-.110467E+04
  35 F= -.11046788E+04 E0= -.11046788E+04  d E =-.110468E+04
  36 F= -.11046760E+04 E0= -.11046760E+04  d E =-.110468E+04
   1 F= -.11046760E+04 E0= -.11046760E+04  d E =-.268595E-35

       N       E                     dE             d eps       ncg     rms          rms(c)
DAV:   1    -0.110467601834E+04   -0.11047E+04   -0.18704E-04   400   0.610E-02    0.160E-02
DAV:   2    -0.110467601767E+04    0.67634E-06   -0.91073E-05   400   0.310E-02    0.124E-02
DAV:   3    -0.110467601252E+04    0.51505E-05   -0.24150E-05   400   0.192E-02    0.528E-03
DAV:   4    -0.110467601240E+04    0.12081E-06   -0.16187E-05   400   0.131E-02
   1 F= -.11046760E+04 E0= -.11046760E+04  d E =-.268595E-35

  free  energy   TOTEN  =     -1104.67601240 eV
  energy  without entropy=    -1104.67601240  energy(sigma->0) =    -1104.67601240
```

It has 2 holes more than the nominal charges would give. It started from the atoms of charge 0, with that cation's neighbours drawn in. In 38 steps F fell by 3.62 eV, E0 ended at −1104.6760 eV, and the largest force ended at 0.140 eV/Å. Its electrons are even in number, and this run had no unpaired spins. The relaxation and the second sampling of k took 62 min of wall time on 16 CPU cores.

Its atoms are O 1 to 49, F 50 to 56, K 57 to 80, Ca 81 to 84, Se 85 to 100 and Pb 101 to 104. These are the relaxed atoms nearest to the defect, and any others that moved far.

| Atom | From the defect (Å) | Offset x, y, z (Å) | Moved (Å) |
|---|---|---|---|
| O25 (the defect's) | 0.00 | 0.00 0.00 0.00 | 0.58 |
| Pb102 | 2.03 | 0.24 1.85 −0.79 | 0.25 |
| Ca82 | 2.30 | −1.47 −0.29 1.75 | 0.04 |
| K77 | 2.67 | 1.85 −0.91 −1.69 | 0.31 |
| K75 | 2.89 | 2.15 −0.28 1.91 | 0.23 |
| K69 | 2.97 | −2.08 −1.11 −1.80 | 0.09 |
| O8 | 3.09 | 0.43 1.00 −2.89 | 0.23 |
| O21 | 3.09 | 1.25 2.58 1.16 | 0.52 |
| K76 | 3.17 | 0.23 −3.14 0.38 | 0.14 |
| O3 | 3.20 | −1.99 1.99 −1.51 | 0.54 |
| O19 | 3.28 | −0.61 1.55 2.82 | 0.47 |
| O14 | 3.30 | −3.00 1.13 0.79 | 0.51 |
| O41 | 3.31 | 0.00 −1.61 2.90 | 0.37 |
| O38 | 3.32 | 2.50 1.72 −1.33 | 0.23 |
| O11 | 4.17 | 0.42 3.83 −1.60 | 0.41 |
| O39 | 4.25 | 4.22 0.48 0.28 | 0.38 |
| O7 | 4.62 | −1.51 −0.03 −4.37 | 0.34 |
| O20 | 4.72 | 1.76 2.30 3.73 | 0.43 |
| O13 | 4.97 | −4.58 1.39 −1.33 | 0.34 |
| O6 | 6.22 | 2.57 5.15 −2.35 | 0.46 |
| O44 | 7.23 | 6.68 1.81 2.09 | 0.33 |
| O32 | 7.56 | 6.32 −0.44 −4.12 | 0.36 |

VASP's levels round the last filled one were these, in eV.

```
 k-point     1 :       0.2300   -0.2300    0.3330
  band No.  band energies     occupation
    346      -0.8013      2.00000
    347      -0.7848      2.00000
    348      -0.7336      2.00000
    349      -0.7083      2.00000
    350      -0.6083      2.00000
    351      -0.4897      2.00000
    352       1.5329      0.00000
    353       3.8825      0.00000
    354       3.9752      0.00000
    355       4.1075      0.00000
    356       4.1973      0.00000
    357       4.2387      0.00000
```

The mean potential at the atoms differs from the perfect cell's so that +0.030 eV is added to each, and the perfect cell's highest filled level, −0.549 eV, is taken away. The shares are from VASP's projections on the atoms.

| Band | Level (eV) | Filling | Atoms spanned | Largest shares |
|---|---|---|---|---|
| 351 | 0.09 | 1.00 | 20.2 | Pb103 10%, O23 9%, Pb101 8% |
| 352 | 2.11 | 0.00 | 5.5 | Pb102 34%, O25 20%, O11 13% |

VASP's potentials at the atoms were these, in eV.

```
       1 -77.7437       2 -77.8954       3 -78.4095       4 -78.1739       5 -77.6375
       6 -78.0859       7 -77.9961       8 -78.3328       9 -77.8475      10 -77.9061
      11 -78.8597      12 -77.8016      13 -78.1594      14 -78.0771      15 -78.0905
      16 -77.9001      17 -77.7293      18 -78.0017      19 -77.9582      20 -77.9174
      21 -78.3383      22 -77.6450      23 -77.7961      24 -77.7894      25 -77.3104
      26 -77.7045      27 -77.8452      28 -78.0708      29 -77.7923      30 -77.6380
      31 -77.6227      32 -77.7983      33 -77.8916      34 -77.6113      35 -77.9186
      36 -78.0046      37 -77.7817      38 -78.3585      39 -78.0971      40 -77.9320
      41 -77.9594      42 -77.6389      43 -78.0727      44 -77.8305      45 -77.6480
      46 -77.7636      47 -77.5365      48 -77.8362      49 -77.7209      50 -81.9678
      51 -82.0449      52 -82.2100      53 -82.0469      54 -81.9721      55 -82.2289
      56 -82.1561      57 -15.5182      58 -15.2224      59 -15.4466      60 -15.1656
      61 -15.1608      62 -15.4137      63 -15.3297      64 -15.3720      65 -14.8564
      66 -14.8231      67 -15.1936      68 -15.0915      69 -15.4197      70 -14.9460
      71 -15.3367      72 -15.3231      73 -15.1135      74 -15.4755      75 -15.4314
      76 -15.3316      77 -14.7963      78 -14.8403      79 -15.0790      80 -15.3643
      81 -50.5315      82 -50.3765      83 -50.4361      84 -50.6835      85 -64.5705
      86 -64.2427      87 -64.1689      88 -64.4061      89 -64.5106      90 -64.0974
      91 -64.3978      92 -64.2792      93 -64.0957      94 -64.1638      95 -64.1536
      96 -64.1490      97 -64.5201      98 -64.0268      99 -64.1334     100 -64.3144
     101-101.9024     102-102.6512     103-101.9413     104-102.0291
```

The point-charge model gives +0.127 eV for the images. Beyond 4.92 Å the 75 far atoms' potentials differ from the model's by +0.033 V, with a scatter of 0.119 V. So E_corr = 0.127 − (+1)(0.033) = +0.094 eV.

E_defect − E_perfect = −1104.6760 − (−1104.6211) = −0.055 eV.

With the second sampling of k the same atoms gave this.

```
   1 F= -.11046750E+04 E0= -.11046750E+04  d E =-.141101E-21
```

There the difference is −1104.6750 − (−1104.6315) = −0.044 eV. The error bar is √(0.011² + 0.119² + 0.009²), which is rounded to 0.12 eV.

Against the pure elements, with E_F = 0, E_f = −0.055 + (0.094) − (−5.676) + (−2.857) + (+1)(−1.049) = 1.81 ± 0.12 eV. It becomes 1.81 − (−1.28) + (−2.92) = 0.17 eV when F-rich and 1.81 − (−1.61) + (−3.54) = −0.13 eV when F-poor.

##### Charge +1, another start

VASP printed this energy after each step of the relaxation, in eV, and then these last iterations.

```
   1 F= -.11025459E+04 E0= -.11025429E+04  d E =-.594402E-02  mag=     1.9999
   1 F= -.11024345E+04 E0= -.11024326E+04  d E =-.110243E+04  mag=     1.8620
   2 F= -.11028553E+04 E0= -.11028526E+04  d E =-.110286E+04  mag=     1.8149
   3 F= -.11032817E+04 E0= -.11032765E+04  d E =-.110328E+04  mag=     1.3158
   4 F= -.11034997E+04 E0= -.11034992E+04  d E =-.110350E+04  mag=     0.0011
   5 F= -.11037129E+04 E0= -.11037129E+04  d E =-.110371E+04  mag=    -0.0000
   6 F= -.11037227E+04 E0= -.11037227E+04  d E =-.110372E+04  mag=    -0.0000
   7 F= -.11037169E+04 E0= -.11037169E+04  d E =-.110372E+04  mag=    -0.0000
   8 F= -.11040577E+04 E0= -.11040577E+04  d E =-.110406E+04  mag=     0.0000
   9 F= -.11038885E+04 E0= -.11038885E+04  d E =-.110389E+04  mag=     0.0000
  10 F= -.11044002E+04 E0= -.11044002E+04  d E =-.110440E+04  mag=     0.0000
  11 F= -.11042369E+04 E0= -.11042369E+04  d E =-.110424E+04  mag=    -0.0000
  12 F= -.11044666E+04 E0= -.11044666E+04  d E =-.110447E+04  mag=     0.0000
  13 F= -.11044172E+04 E0= -.11044172E+04  d E =-.110442E+04  mag=    -0.0000
  14 F= -.11045019E+04 E0= -.11045019E+04  d E =-.110450E+04  mag=    -0.0000
  15 F= -.11045248E+04 E0= -.11045248E+04  d E =-.110452E+04  mag=     0.0000
  16 F= -.11044988E+04 E0= -.11044988E+04  d E =-.110450E+04  mag=     0.0000
  17 F= -.11045658E+04 E0= -.11045658E+04  d E =-.110457E+04  mag=    -0.0000
  18 F= -.11045187E+04 E0= -.11045187E+04  d E =-.110452E+04  mag=    -0.0000
  19 F= -.11045936E+04 E0= -.11045936E+04  d E =-.110459E+04  mag=     0.0000
  20 F= -.11045743E+04 E0= -.11045743E+04  d E =-.110457E+04  mag=    -0.0000
  21 F= -.11046051E+04 E0= -.11046051E+04  d E =-.110461E+04  mag=     0.0000
  22 F= -.11045787E+04 E0= -.11045787E+04  d E =-.110458E+04  mag=     0.0000
  23 F= -.11046174E+04 E0= -.11046174E+04  d E =-.110462E+04  mag=    -0.0000
  24 F= -.11046090E+04 E0= -.11046090E+04  d E =-.110461E+04  mag=     0.0000
  25 F= -.11046204E+04 E0= -.11046204E+04  d E =-.110462E+04  mag=     0.0000
  26 F= -.11046083E+04 E0= -.11046083E+04  d E =-.110461E+04  mag=    -0.0000
  27 F= -.11046240E+04 E0= -.11046240E+04  d E =-.110462E+04  mag=     0.0000
  28 F= -.11046046E+04 E0= -.11046046E+04  d E =-.110460E+04  mag=     0.0000
  29 F= -.11046258E+04 E0= -.11046258E+04  d E =-.110463E+04  mag=    -0.0000
  30 F= -.11045979E+04 E0= -.11045979E+04  d E =-.110460E+04  mag=     0.0000
  31 F= -.11046266E+04 E0= -.11046266E+04  d E =-.110463E+04  mag=    -0.0000
  32 F= -.11046254E+04 E0= -.11046254E+04  d E =-.110463E+04  mag=     0.0000
  33 F= -.11046272E+04 E0= -.11046272E+04  d E =-.110463E+04  mag=    -0.0000
  34 F= -.11046266E+04 E0= -.11046266E+04  d E =-.110463E+04  mag=    -0.0000
   1 F= -.11046268E+04 E0= -.11046268E+04  d E =-.149854E-12  mag=    -0.0000

       N       E                     dE             d eps       ncg     rms          rms(c)
DAV:   1    -0.110462684709E+04   -0.11046E+04   -0.90044E-06   800   0.561E-03    0.336E-03
DAV:   2    -0.110462684756E+04   -0.47231E-06   -0.25991E-06   768   0.499E-03    0.350E-03
DAV:   3    -0.110462684769E+04   -0.12938E-06   -0.12568E-06   752   0.269E-03
   1 F= -.11046268E+04 E0= -.11046268E+04  d E =-.149854E-12  mag=    -0.0000

  free  energy   TOTEN  =     -1104.62684769 eV
  energy  without entropy=    -1104.62684769  energy(sigma->0) =    -1104.62684769
```

It has 2 holes more than the nominal charges would give. It started from the perfect crystal's positions, with the bonds round one or two ions bent to hold the extra charge, slightly shaken. In 36 steps F fell by 2.08 eV, E0 ended at −1104.6269 eV, and the largest force ended at 0.183 eV/Å. The cell's moment is 0.00 μB. The relaxation and the second sampling of k took 194 min of wall time on 16 CPU cores.

Its atoms are O 1 to 49, F 50 to 56, K 57 to 80, Ca 81 to 84, Se 85 to 100 and Pb 101 to 104. These are the relaxed atoms nearest to the defect, and any others that moved far or hold much spin, with the moments that VASP found in their spheres.

| Atom | From the defect (Å) | Offset x, y, z (Å) | Moved (Å) | Moment (μB) |
|---|---|---|---|---|
| O25 (the defect's) | 0.00 | 0.00 0.00 0.00 | 0.61 | 0.00 |
| Pb102 | 2.04 | 0.28 1.87 −0.76 | 0.25 | 0.00 |
| Ca82 | 2.32 | −1.48 −0.33 1.76 | 0.04 | 0.00 |
| K77 | 2.65 | 1.69 −0.97 −1.80 | 0.11 | 0.00 |
| K75 | 2.86 | 2.20 −0.35 1.80 | 0.07 | 0.00 |
| K69 | 2.95 | −2.09 −1.20 −1.71 | 0.01 | 0.00 |
| O21 | 3.14 | 1.29 2.62 1.14 | 0.51 | 0.00 |
| O8 | 3.16 | 0.49 1.15 −2.90 | 0.09 | 0.00 |
| O3 | 3.16 | −1.94 2.04 −1.43 | 0.60 | 0.00 |
| O19 | 3.19 | −0.79 1.71 2.57 | 0.23 | 0.00 |
| O38 | 3.25 | 2.52 1.58 −1.30 | 0.16 | 0.00 |
| O14 | 3.25 | −3.14 0.65 0.51 | 0.21 | 0.00 |
| K76 | 3.31 | 0.23 −3.28 0.39 | 0.02 | 0.00 |
| O41 | 3.40 | 0.07 −1.43 3.08 | 0.12 | 0.00 |
| O11 | 4.20 | 0.50 3.88 −1.52 | 0.33 | 0.00 |
| O20 | 4.53 | 1.59 2.06 3.71 | 0.32 | 0.00 |
| O13 | 5.10 | −4.58 1.76 −1.40 | 0.46 | 0.00 |
| O6 | 6.37 | 2.52 5.36 −2.32 | 0.32 | 0.00 |

VASP's levels round the last filled one were these, in eV. The second spin's were the same.

```
 spin component 1
 k-point     1 :       0.2300   -0.2300    0.3330
  band No.  band energies     occupation
    346      -0.7913      1.00000
    347      -0.7642      1.00000
    348      -0.7428      1.00000
    349      -0.7256      1.00000
    350      -0.6323      1.00000
    351      -0.5201      1.00000
    352       1.5781      0.00000
    353       3.9153      0.00000
    354       3.9887      0.00000
    355       4.1516      0.00000
    356       4.2153      0.00000
    357       4.2971      0.00000
```

The mean potential at the atoms differs from the perfect cell's so that +0.027 eV is added to each, and the perfect cell's highest filled level, −0.549 eV, is taken away. The shares are from VASP's projections on the atoms.

| Band | Level (eV) | Filling | Atoms spanned | Largest shares |
|---|---|---|---|---|
| 351 | 0.06 | 1.00 | 20.4 | Pb103 12%, O48 8%, O23 6% |
| 352 | 2.15 | 0.00 | 5.6 | Pb102 34%, O25 19%, O11 12% |

VASP's potentials at the atoms were these, in eV.

```
       1 -77.7065       2 -77.8394       3 -78.4688       4 -78.1527       5 -77.6007
       6 -78.0396       7 -77.9638       8 -78.3358       9 -77.8361      10 -77.8852
      11 -78.7694      12 -77.7411      13 -78.1859      14 -78.1009      15 -77.9993
      16 -77.9534      17 -77.6712      18 -78.0579      19 -78.0337      20 -77.9975
      21 -78.4179      22 -77.6423      23 -77.8197      24 -77.7545      25 -77.2135
      26 -77.6917      27 -77.8303      28 -78.0834      29 -77.7896      30 -77.5930
      31 -77.6576      32 -77.8010      33 -77.9242      34 -77.6116      35 -77.8571
      36 -78.0265      37 -77.7343      38 -78.3831      39 -78.1205      40 -77.9771
      41 -77.9594      42 -77.7116      43 -78.0461      44 -77.7962      45 -77.6485
      46 -77.7386      47 -77.5950      48 -77.8147      49 -77.7804      50 -82.0073
      51 -82.0200      52 -82.2330      53 -82.0156      54 -81.9712      55 -82.1810
      56 -82.1677      57 -15.5662      58 -15.1279      59 -15.4019      60 -15.1560
      61 -15.1704      62 -15.5078      63 -15.3192      64 -15.3539      65 -14.9071
      66 -14.8091      67 -15.1479      68 -15.2358      69 -15.4486      70 -15.0302
      71 -15.3564      72 -15.2941      73 -15.0566      74 -15.4688      75 -15.3337
      76 -15.5391      77 -14.7582      78 -14.7706      79 -15.0739      80 -15.4016
      81 -50.4510      82 -50.4576      83 -50.3747      84 -50.5412      85 -64.5170
      86 -64.1717      87 -64.1170      88 -64.3880      89 -64.5387      90 -64.0552
      91 -64.4539      92 -64.3201      93 -64.1029      94 -64.1567      95 -64.1071
      96 -64.1527      97 -64.5274      98 -64.0916      99 -64.1183     100 -64.3085
     101-101.8994     102-102.5954     103-101.8976     104-102.0439
```

The point-charge model gives +0.127 eV for the images. Beyond 4.92 Å the 76 far atoms' potentials differ from the model's by +0.023 V, with a scatter of 0.099 V. So E_corr = 0.127 − (+1)(0.023) = +0.104 eV.

E_defect − E_perfect = −1104.6269 − (−1104.6211) = −0.006 eV.

With the second sampling of k the same atoms gave this.

```
   1 F= -.11046261E+04 E0= -.11046261E+04  d E =-.518112E-14  mag=    -0.0000
```

There the difference is −1104.6261 − (−1104.6315) = 0.005 eV. The error bar is √(0.011² + 0.099² + 0.006²), which is rounded to 0.10 eV.

Against the pure elements, with E_F = 0, E_f = −0.006 + (0.104) − (−5.676) + (−2.857) + (+1)(−1.049) = 1.87 ± 0.10 eV. It becomes 1.87 − (−1.28) + (−2.92) = 0.23 eV when F-rich and 1.87 − (−1.61) + (−3.54) = −0.07 eV when F-poor. The first start shown for this charge has a formation energy lower by 0.059 eV, and that one counts.

##### Charge 0

VASP printed this energy after each step of the relaxation, in eV, and then these last iterations.

```
   1 F= -.11031656E+04 E0= -.11031656E+04  d E =-.882579E-11  mag=     1.0000
   1 F= -.11035215E+04 E0= -.11035215E+04  d E =-.110352E+04  mag=     1.0000
   2 F= -.11034965E+04 E0= -.11034965E+04  d E =-.110350E+04  mag=     1.0000
   3 F= -.11038026E+04 E0= -.11038026E+04  d E =-.110380E+04  mag=     1.0000
   4 F= -.11036047E+04 E0= -.11036047E+04  d E =-.110360E+04  mag=     1.0000
   5 F= -.11038907E+04 E0= -.11038907E+04  d E =-.110389E+04  mag=     1.0000
   6 F= -.11038388E+04 E0= -.11038388E+04  d E =-.110384E+04  mag=     1.0000
   7 F= -.11039019E+04 E0= -.11039019E+04  d E =-.110390E+04  mag=     1.0000
   8 F= -.11038825E+04 E0= -.11038825E+04  d E =-.110388E+04  mag=     1.0000
   9 F= -.11039173E+04 E0= -.11039173E+04  d E =-.110392E+04  mag=     1.0000
  10 F= -.11038894E+04 E0= -.11038894E+04  d E =-.110389E+04  mag=     1.0000
  11 F= -.11039265E+04 E0= -.11039265E+04  d E =-.110393E+04  mag=     1.0000
  12 F= -.11039196E+04 E0= -.11039196E+04  d E =-.110392E+04  mag=     1.0000
  13 F= -.11039295E+04 E0= -.11039295E+04  d E =-.110393E+04  mag=     1.0000
  14 F= -.11039158E+04 E0= -.11039158E+04  d E =-.110392E+04  mag=     1.0000
  15 F= -.11039323E+04 E0= -.11039323E+04  d E =-.110393E+04  mag=     1.0000
  16 F= -.11039162E+04 E0= -.11039162E+04  d E =-.110392E+04  mag=     1.0000
  17 F= -.11039339E+04 E0= -.11039339E+04  d E =-.110393E+04  mag=     1.0000
  18 F= -.11038845E+04 E0= -.11038845E+04  d E =-.110388E+04  mag=     1.0000
  19 F= -.11039347E+04 E0= -.11039347E+04  d E =-.110393E+04  mag=     1.0000
  20 F= -.11039315E+04 E0= -.11039315E+04  d E =-.110393E+04  mag=     1.0000
   1 F= -.11039321E+04 E0= -.11039321E+04  d E =-.777707E-32  mag=     1.0000

       N       E                     dE             d eps       ncg     rms          rms(c)
DAV:   1    -0.110393211611E+04   -0.11039E+04   -0.28806E-05   800   0.104E-02    0.349E-03
DAV:   2    -0.110393211728E+04   -0.11696E-05   -0.85901E-06   800   0.895E-03    0.362E-03
DAV:   3    -0.110393211771E+04   -0.43158E-06   -0.43682E-06   752   0.472E-03
   1 F= -.11039321E+04 E0= -.11039321E+04  d E =-.777707E-32  mag=     1.0000

  free  energy   TOTEN  =     -1103.93211771 eV
  energy  without entropy=    -1103.93211771  energy(sigma->0) =    -1103.93211771
```

It has 1 hole more than the nominal charges would give. It started from PET-MAD's structure, with the bonds round one or two ions bent to hold the extra charge, slightly shaken. In 22 steps F fell by 0.77 eV, E0 ended at −1103.9321 eV, and the largest force ended at 0.313 eV/Å. The cell's moment is 1.00 μB. The relaxation and the second sampling of k took 79 min of wall time on 16 CPU cores.

Its atoms are O 1 to 49, F 50 to 56, K 57 to 80, Ca 81 to 84, Se 85 to 100 and Pb 101 to 104. These are the relaxed atoms nearest to the defect, and any others that moved far or hold much spin, with the moments that VASP found in their spheres.

| Atom | From the defect (Å) | Offset x, y, z (Å) | Moved (Å) | Moment (μB) |
|---|---|---|---|---|
| O25 (the defect's) | 0.00 | 0.00 0.00 0.00 | 0.42 | 0.36 |
| Pb102 | 2.17 | 0.20 2.06 −0.65 | 0.20 | 0.19 |
| Ca82 | 2.28 | −1.44 −0.07 1.77 | 0.08 | 0.00 |
| K77 | 2.62 | 1.69 −0.74 −1.86 | 0.06 | 0.00 |
| K75 | 2.83 | 2.24 −0.13 1.73 | 0.01 | 0.00 |
| K69 | 2.86 | −2.07 −0.95 −1.74 | 0.07 | 0.00 |
| K76 | 3.02 | 0.23 −2.98 0.38 | 0.12 | 0.01 |
| O8 | 3.24 | 0.47 1.36 −2.91 | 0.04 | 0.02 |
| O38 | 3.27 | 2.50 1.72 −1.23 | 0.05 | 0.01 |
| O19 | 3.28 | −0.62 1.91 2.59 | 0.18 | 0.00 |
| O14 | 3.30 | −3.01 1.19 0.67 | 0.33 | 0.00 |
| O41 | 3.31 | 0.11 −1.19 3.09 | 0.07 | 0.00 |
| O49 | 3.32 | −2.32 −2.11 1.10 | 0.10 | 0.00 |
| O21 | 3.52 | 1.60 2.81 1.38 | 0.14 | 0.05 |
| O11 | 4.59 | 0.52 4.27 −1.61 | 0.13 | 0.14 |

VASP's levels round the last filled one were these, in eV.

```
 spin component 1
 k-point     1 :       0.2300   -0.2300    0.3330
  band No.  band energies     occupation
    347      -0.7922      1.00000
    348      -0.7667      1.00000
    349      -0.7440      1.00000
    350      -0.6487      1.00000
    351      -0.5457      1.00000
    352      -0.0877      1.00000
    353       3.8964      0.00000
    354       3.9924      0.00000
    355       4.1696      0.00000
    356       4.2753      0.00000
    357       4.2950      0.00000
    358       4.3255      0.00000
 spin component 2
 k-point     1 :       0.2300   -0.2300    0.3330
  band No.  band energies     occupation
    346      -0.8062      1.00000
    347      -0.7697      1.00000
    348      -0.7570      1.00000
    349      -0.7346      1.00000
    350      -0.6402      1.00000
    351      -0.5395      1.00000
    352       0.8860      0.00000
    353       3.9059      0.00000
    354       4.0035      0.00000
    355       4.1820      0.00000
    356       4.2803      0.00000
    357       4.3056      0.00000
```

The mean potential at the atoms differs from the perfect cell's so that +0.007 eV is added to each, and the perfect cell's highest filled level, −0.549 eV, is taken away. The shares are from VASP's projections on the atoms.

| Spin | Band | Level (eV) | Filling | Atoms spanned | Largest shares |
|---|---|---|---|---|---|
| up | 352 | 0.47 | 1.00 | 7.2 | Pb102 28%, O25 18%, O11 12% |
| up | 353 | 4.45 | 0.00 | 38.8 | Se100 6%, Pb104 6%, Pb103 5% |
| down | 351 | 0.02 | 1.00 | 20.4 | Pb103 10%, Pb101 9%, O23 8% |
| down | 352 | 1.44 | 0.00 | 4.6 | O25 34%, Pb102 28%, O11 13% |

E_defect − E_perfect = −1103.9321 − (−1104.6211) = 0.689 eV.

With the second sampling of k the same atoms gave this.

```
   1 F= -.11039421E+04 E0= -.11039421E+04  d E =-.756734E-47  mag=     1.0000
```

There the difference is −1103.9421 − (−1104.6315) = 0.689 eV. The error bar is √(0.000² + 0.009²), which is rounded to 0.01 eV.

Against the pure elements, with E_F = 0, E_f = 0.689 − (−5.676) + (−2.857) = 3.51 ± 0.01 eV. It becomes 3.51 − (−1.28) + (−2.92) = 1.87 eV when F-rich and 3.51 − (−1.61) + (−3.54) = 1.57 eV when F-poor.

##### Charge −1

VASP printed this energy after each step of the relaxation, in eV, and then these last iterations.

```
   1 F= -.11023723E+04 E0= -.11023723E+04  d E =-.347754E-16
   1 F= -.11031128E+04 E0= -.11031128E+04  d E =-.110311E+04
   2 F= -.11031612E+04 E0= -.11031612E+04  d E =-.110316E+04
   3 F= -.11031185E+04 E0= -.11031185E+04  d E =-.110312E+04
   4 F= -.11033675E+04 E0= -.11033675E+04  d E =-.110337E+04
   5 F= -.11032484E+04 E0= -.11032484E+04  d E =-.110325E+04
   6 F= -.11034239E+04 E0= -.11034239E+04  d E =-.110342E+04
   7 F= -.11034094E+04 E0= -.11034094E+04  d E =-.110341E+04
   8 F= -.11034417E+04 E0= -.11034417E+04  d E =-.110344E+04
   9 F= -.11034187E+04 E0= -.11034187E+04  d E =-.110342E+04
  10 F= -.11034567E+04 E0= -.11034567E+04  d E =-.110346E+04
  11 F= -.11034449E+04 E0= -.11034449E+04  d E =-.110344E+04
  12 F= -.11034637E+04 E0= -.11034637E+04  d E =-.110346E+04
  13 F= -.11034546E+04 E0= -.11034546E+04  d E =-.110345E+04
  14 F= -.11034679E+04 E0= -.11034679E+04  d E =-.110347E+04
  15 F= -.11034563E+04 E0= -.11034563E+04  d E =-.110346E+04
  16 F= -.11034715E+04 E0= -.11034715E+04  d E =-.110347E+04
  17 F= -.11034695E+04 E0= -.11034695E+04  d E =-.110347E+04
  18 F= -.11034750E+04 E0= -.11034750E+04  d E =-.110348E+04
  19 F= -.11034721E+04 E0= -.11034721E+04  d E =-.110347E+04
  20 F= -.11034809E+04 E0= -.11034809E+04  d E =-.110348E+04
  21 F= -.11034791E+04 E0= -.11034791E+04  d E =-.110348E+04
  22 F= -.11034888E+04 E0= -.11034888E+04  d E =-.110349E+04
  23 F= -.11034828E+04 E0= -.11034828E+04  d E =-.110348E+04
  24 F= -.11034949E+04 E0= -.11034949E+04  d E =-.110349E+04
  25 F= -.11034881E+04 E0= -.11034881E+04  d E =-.110349E+04
  26 F= -.11035004E+04 E0= -.11035004E+04  d E =-.110350E+04
  27 F= -.11034907E+04 E0= -.11034907E+04  d E =-.110349E+04
  28 F= -.11035032E+04 E0= -.11035032E+04  d E =-.110350E+04
  29 F= -.11034936E+04 E0= -.11034936E+04  d E =-.110349E+04
  30 F= -.11035064E+04 E0= -.11035064E+04  d E =-.110351E+04
  31 F= -.11035012E+04 E0= -.11035012E+04  d E =-.110350E+04
  32 F= -.11035100E+04 E0= -.11035100E+04  d E =-.110351E+04
  33 F= -.11035059E+04 E0= -.11035059E+04  d E =-.110351E+04
  34 F= -.11035148E+04 E0= -.11035148E+04  d E =-.110351E+04
  35 F= -.11035103E+04 E0= -.11035103E+04  d E =-.110351E+04
  36 F= -.11035223E+04 E0= -.11035223E+04  d E =-.110352E+04
  37 F= -.11035200E+04 E0= -.11035200E+04  d E =-.110352E+04
  38 F= -.11035348E+04 E0= -.11035348E+04  d E =-.110353E+04
  39 F= -.11035251E+04 E0= -.11035251E+04  d E =-.110353E+04
  40 F= -.11035493E+04 E0= -.11035493E+04  d E =-.110355E+04
  41 F= -.11035290E+04 E0= -.11035290E+04  d E =-.110353E+04
  42 F= -.11035612E+04 E0= -.11035612E+04  d E =-.110356E+04
  43 F= -.11035690E+04 E0= -.11035690E+04  d E =-.110357E+04
  44 F= -.11035683E+04 E0= -.11035683E+04  d E =-.110357E+04
  45 F= -.11035759E+04 E0= -.11035759E+04  d E =-.110358E+04
  46 F= -.11035714E+04 E0= -.11035714E+04  d E =-.110357E+04
  47 F= -.11035812E+04 E0= -.11035812E+04  d E =-.110358E+04
  48 F= -.11035692E+04 E0= -.11035692E+04  d E =-.110357E+04
  49 F= -.11035856E+04 E0= -.11035856E+04  d E =-.110359E+04
  50 F= -.11035755E+04 E0= -.11035755E+04  d E =-.110358E+04
  51 F= -.11035879E+04 E0= -.11035879E+04  d E =-.110359E+04
  52 F= -.11035773E+04 E0= -.11035773E+04  d E =-.110358E+04
  53 F= -.11035885E+04 E0= -.11035885E+04  d E =-.110359E+04
  54 F= -.11035810E+04 E0= -.11035810E+04  d E =-.110358E+04
  55 F= -.11035902E+04 E0= -.11035902E+04  d E =-.110359E+04
  56 F= -.11035850E+04 E0= -.11035850E+04  d E =-.110359E+04
   1 F= -.11035849E+04 E0= -.11035849E+04  d E =-.222086E-49

       N       E                     dE             d eps       ncg     rms          rms(c)
DAV:   1    -0.110358501313E+04   -0.11036E+04   -0.12045E-03   592   0.979E-02    0.546E-02
DAV:   2    -0.110358491788E+04    0.95246E-04   -0.45808E-04   456   0.621E-02    0.229E-02
DAV:   3    -0.110358492919E+04   -0.11305E-04   -0.43663E-04   472   0.445E-02    0.169E-02
DAV:   4    -0.110358492546E+04    0.37323E-05   -0.75724E-05   400   0.280E-02
   1 F= -.11035849E+04 E0= -.11035849E+04  d E =-.222086E-49

  free  energy   TOTEN  =     -1103.58492546 eV
  energy  without entropy=    -1103.58492546  energy(sigma->0) =    -1103.58492546
```

At this charge every ion could keep its nominal one. It started from the perfect crystal's positions, slightly shaken. In 58 steps F fell by 1.21 eV, E0 ended at −1103.5849 eV, and the largest force ended at 0.147 eV/Å. Its electrons are even in number, and this run had no unpaired spins. The relaxation and the second sampling of k took 111 min of wall time on 16 CPU cores.

Its atoms are O 1 to 49, F 50 to 56, K 57 to 80, Ca 81 to 84, Se 85 to 100 and Pb 101 to 104. These are the relaxed atoms nearest to the defect, and any others that moved far.

| Atom | From the defect (Å) | Offset x, y, z (Å) | Moved (Å) |
|---|---|---|---|
| O25 (the defect's) | 0.00 | 0.00 0.00 0.00 | 0.29 |
| Pb102 | 2.15 | 0.06 2.07 −0.61 | 0.37 |
| Ca82 | 2.21 | −1.51 −0.05 1.61 | 0.06 |
| K77 | 2.57 | 1.84 −0.59 −1.70 | 0.41 |
| K75 | 2.82 | 2.07 −0.07 1.92 | 0.32 |
| K76 | 2.86 | 0.15 −2.84 0.31 | 0.14 |
| K69 | 2.86 | −1.95 −0.77 −1.95 | 0.26 |
| O8 | 3.16 | 0.29 1.09 −2.95 | 0.44 |
| O41 | 3.22 | −0.19 −1.52 2.83 | 0.57 |
| O19 | 3.24 | −0.63 1.83 2.60 | 0.36 |
| O49 | 3.30 | −2.61 −1.89 0.74 | 0.40 |
| O14 | 3.32 | −2.94 1.44 0.54 | 0.43 |
| O38 | 3.43 | 2.42 2.03 −1.34 | 0.21 |
| O21 | 3.60 | 1.63 2.81 1.54 | 0.29 |
| O39 | 4.26 | 4.18 0.78 0.23 | 0.36 |
| O7 | 4.91 | −1.59 0.33 −4.63 | 0.46 |
| O43 | 5.17 | 1.83 −1.63 4.55 | 0.41 |
| O11 | 5.17 | 0.47 4.81 −1.85 | 0.31 |
| O13 | 5.32 | −4.97 1.51 −1.15 | 0.35 |
| O47 | 5.42 | −4.71 −2.58 −0.71 | 0.36 |
| K59 | 5.45 | 0.87 −1.33 −5.21 | 0.32 |
| K66 | 6.28 | 2.94 0.56 5.52 | 0.46 |
| O6 | 6.97 | 2.59 5.67 −3.12 | 0.39 |
| O10 | 7.75 | 3.81 −1.82 6.50 | 0.36 |

VASP's levels round the last filled one were these, in eV.

```
 k-point     1 :       0.2300   -0.2300    0.3330
  band No.  band energies     occupation
    347      -0.6811      2.00000
    348      -0.6158      2.00000
    349      -0.5377      2.00000
    350      -0.4058      2.00000
    351      -0.2789      2.00000
    352       0.1357      2.00000
    353       3.8397      0.00000
    354       3.9864      0.00000
    355       4.1150      0.00000
    356       4.1874      0.00000
    357       4.2171      0.00000
    358       4.2726      0.00000
```

The mean potential at the atoms differs from the perfect cell's so that +0.004 eV is added to each, and the perfect cell's highest filled level, −0.549 eV, is taken away. The shares are from VASP's projections on the atoms.

| Band | Level (eV) | Filling | Atoms spanned | Largest shares |
|---|---|---|---|---|
| 350 | 0.15 | 1.00 | 1.9 | O25 73%, K77 5%, Ca82 5% |
| 351 | 0.27 | 1.00 | 1.8 | O25 75%, O19 4%, O8 3% |
| 352 | 0.69 | 1.00 | 4.5 | O25 39%, Pb102 24%, O11 9% |
| 353 | 4.39 | 0.00 | 33.7 | Se100 7%, Se92 6%, Pb101 6% |

VASP's potentials at the atoms were these, in eV.

```
       1 -77.7634       2 -77.9657       3 -77.7930       4 -77.5433       5 -77.7066
       6 -77.3601       7 -77.7631       8 -77.7522       9 -77.5799      10 -77.9678
      11 -77.3131      12 -77.8762      13 -78.1115      14 -77.9595      15 -78.0990
      16 -78.0653      17 -77.8095      18 -78.1662      19 -77.7239      20 -77.6026
      21 -77.6842      22 -77.6938      23 -77.9467      24 -77.8790      25 -75.6465
      26 -77.7490      27 -77.8804      28 -77.8929      29 -78.0014      30 -77.6894
      31 -77.8096      32 -77.9065      33 -78.0423      34 -77.7512      35 -78.0087
      36 -78.1683      37 -77.9022      38 -77.9691      39 -77.9928      40 -78.0288
      41 -78.0349      42 -77.7977      43 -78.1713      44 -77.9665      45 -77.7812
      46 -77.8926      47 -77.7053      48 -77.9151      49 -77.8339      50 -82.0748
      51 -82.1716      52 -82.3226      53 -82.0982      54 -82.0760      55 -82.3323
      56 -82.3327      57 -15.4810      58 -15.2326      59 -15.4975      60 -15.2480
      61 -15.0262      62 -15.5756      63 -15.5550      64 -15.4496      65 -14.7740
      66 -14.8791      67 -15.2354      68 -15.1711      69 -15.3789      70 -15.1248
      71 -15.4435      72 -15.2650      73 -15.2278      74 -15.6163      75 -15.2609
      76 -15.2518      77 -14.5850      78 -14.9535      79 -15.2784      80 -15.5024
      81 -50.5044      82 -50.2069      83 -50.5716      84 -50.8120      85 -63.8095
      86 -64.2751      87 -64.2548      88 -64.1164      89 -64.3372      90 -64.1659
      91 -64.0853      92 -64.4680      93 -64.3259      94 -64.2288      95 -64.2506
      96 -64.3090      97 -64.3466      98 -64.1882      99 -64.2914     100 -64.4253
     101-102.0600     102-101.3287     103-102.1111     104-102.0848
```

The point-charge model gives +0.127 eV for the images. Beyond 4.92 Å the 76 far atoms' potentials differ from the model's by −0.004 V, with a scatter of 0.128 V. So E_corr = 0.127 − (−1)(−0.004) = +0.123 eV.

E_defect − E_perfect = −1103.5849 − (−1104.6211) = 1.036 eV.

With the second sampling of k the same atoms gave this.

```
   1 F= -.11035868E+04 E0= -.11035868E+04  d E =-.328771E-13
```

There the difference is −1103.5868 − (−1104.6315) = 1.045 eV. The error bar is √(0.009² + 0.128² + 0.011²), which is rounded to 0.13 eV.

Against the pure elements, with E_F = 0, E_f = 1.036 + (0.123) − (−5.676) + (−2.857) + (−1)(−1.049) = 5.03 ± 0.13 eV. It becomes 5.03 − (−1.28) + (−2.92) = 3.39 eV when F-rich and 5.03 − (−1.61) + (−3.54) = 3.09 eV when F-poor.

##### Its transition levels

Its lowest states cross where E_F = (5.03 − (1.81))/2 = 1.61 eV, from +1 to −1.

#### The F vacancy, on site F3

##### Charge +1

VASP printed this energy after each step of the relaxation, in eV, and then these last iterations.

```
   1 F= -.10975170E+04 E0= -.10975170E+04  d E =-.968138E-12
   1 F= -.10975220E+04 E0= -.10975220E+04  d E =-.109752E+04
   2 F= -.10977931E+04 E0= -.10977931E+04  d E =-.109779E+04
   3 F= -.10975253E+04 E0= -.10975253E+04  d E =-.109753E+04
   4 F= -.10979967E+04 E0= -.10979967E+04  d E =-.109800E+04
   5 F= -.10977335E+04 E0= -.10977335E+04  d E =-.109773E+04
   6 F= -.10980549E+04 E0= -.10980549E+04  d E =-.109805E+04
   7 F= -.10980350E+04 E0= -.10980350E+04  d E =-.109804E+04
   8 F= -.10980811E+04 E0= -.10980811E+04  d E =-.109808E+04
   9 F= -.10980395E+04 E0= -.10980395E+04  d E =-.109804E+04
  10 F= -.10980970E+04 E0= -.10980970E+04  d E =-.109810E+04
  11 F= -.10980965E+04 E0= -.10980965E+04  d E =-.109810E+04
  12 F= -.10981046E+04 E0= -.10981046E+04  d E =-.109810E+04
  13 F= -.10981018E+04 E0= -.10981018E+04  d E =-.109810E+04
  14 F= -.10981133E+04 E0= -.10981133E+04  d E =-.109811E+04
  15 F= -.10981056E+04 E0= -.10981056E+04  d E =-.109811E+04
  16 F= -.10981218E+04 E0= -.10981218E+04  d E =-.109812E+04
  17 F= -.10981159E+04 E0= -.10981159E+04  d E =-.109812E+04
  18 F= -.10981319E+04 E0= -.10981319E+04  d E =-.109813E+04
  19 F= -.10981217E+04 E0= -.10981217E+04  d E =-.109812E+04
  20 F= -.10981412E+04 E0= -.10981412E+04  d E =-.109814E+04
  21 F= -.10981350E+04 E0= -.10981350E+04  d E =-.109813E+04
  22 F= -.10981510E+04 E0= -.10981510E+04  d E =-.109815E+04
  23 F= -.10981355E+04 E0= -.10981355E+04  d E =-.109814E+04
  24 F= -.10981620E+04 E0= -.10981620E+04  d E =-.109816E+04
  25 F= -.10981607E+04 E0= -.10981607E+04  d E =-.109816E+04
  26 F= -.10981748E+04 E0= -.10981748E+04  d E =-.109817E+04
  27 F= -.10981620E+04 E0= -.10981620E+04  d E =-.109816E+04
  28 F= -.10981870E+04 E0= -.10981870E+04  d E =-.109819E+04
  29 F= -.10981753E+04 E0= -.10981753E+04  d E =-.109818E+04
  30 F= -.10981948E+04 E0= -.10981948E+04  d E =-.109819E+04
  31 F= -.10981743E+04 E0= -.10981743E+04  d E =-.109817E+04
  32 F= -.10981998E+04 E0= -.10981998E+04  d E =-.109820E+04
  33 F= -.10982041E+04 E0= -.10982041E+04  d E =-.109820E+04
  34 F= -.10982047E+04 E0= -.10982047E+04  d E =-.109820E+04
  35 F= -.10982089E+04 E0= -.10982089E+04  d E =-.109821E+04
  36 F= -.10982083E+04 E0= -.10982083E+04  d E =-.109821E+04
  37 F= -.10982137E+04 E0= -.10982137E+04  d E =-.109821E+04
  38 F= -.10982058E+04 E0= -.10982058E+04  d E =-.109821E+04
  39 F= -.10982169E+04 E0= -.10982169E+04  d E =-.109822E+04
  40 F= -.10982115E+04 E0= -.10982115E+04  d E =-.109821E+04
  41 F= -.10982185E+04 E0= -.10982185E+04  d E =-.109822E+04
  42 F= -.10982090E+04 E0= -.10982090E+04  d E =-.109821E+04
  43 F= -.10982203E+04 E0= -.10982203E+04  d E =-.109822E+04
  44 F= -.10982172E+04 E0= -.10982172E+04  d E =-.109822E+04
  45 F= -.10982210E+04 E0= -.10982210E+04  d E =-.109822E+04
  46 F= -.10982155E+04 E0= -.10982155E+04  d E =-.109822E+04
   1 F= -.10982155E+04 E0= -.10982155E+04  d E =-.154337E-55

       N       E                     dE             d eps       ncg     rms          rms(c)
DAV:   1    -0.109821552763E+04   -0.10982E+04   -0.56969E-04   488   0.794E-02    0.343E-02
DAV:   2    -0.109821549271E+04    0.34919E-04   -0.19177E-04   408   0.422E-02    0.209E-02
DAV:   3    -0.109821549279E+04   -0.78086E-07   -0.23918E-04   424   0.398E-02    0.122E-02
DAV:   4    -0.109821549469E+04   -0.18959E-05   -0.69534E-05   384   0.294E-02
   1 F= -.10982155E+04 E0= -.10982155E+04  d E =-.154337E-55

  free  energy   TOTEN  =     -1098.21549469 eV
  energy  without entropy=    -1098.21549469  energy(sigma->0) =    -1098.21549469
```

At this charge every ion could keep its nominal one. It started from the perfect crystal's positions, slightly shaken. In 48 steps F fell by 0.70 eV, E0 ended at −1098.2155 eV, and the largest force ended at 0.209 eV/Å. Its electrons are even in number, and this run had no unpaired spins. The relaxation and the second sampling of k took 86 min of wall time on 16 CPU cores.

Its atoms are O 1 to 48, F 49 to 55, K 56 to 79, Ca 80 to 83, Se 84 to 99 and Pb 100 to 103. These are the relaxed atoms nearest to the defect, and any others that moved far.

| Atom | From the defect (Å) | Offset x, y, z (Å) | Moved (Å) |
|---|---|---|---|
| Ca83 | 2.38 | 1.57 −0.23 −1.78 | 0.16 |
| K65 | 2.52 | −1.87 0.24 1.66 | 0.29 |
| Pb100 | 2.73 | −0.17 −2.61 0.77 | 0.06 |
| K79 | 2.82 | −0.25 2.79 −0.35 | 0.10 |
| O38 | 2.89 | −0.02 1.16 −2.65 | 0.42 |
| O43 | 2.93 | 2.34 1.60 −0.72 | 0.35 |
| K73 | 3.06 | 2.27 0.53 1.99 | 0.28 |
| K74 | 3.13 | −2.26 −0.35 −2.13 | 0.44 |
| O24 | 3.23 | 0.42 −2.02 −2.48 | 0.39 |
| O10 | 3.25 | −0.34 −1.48 2.87 | 0.28 |
| O16 | 3.26 | 2.82 −1.57 −0.48 | 0.47 |
| O25 | 3.30 | −0.33 2.14 2.49 | 0.29 |
| O42 | 3.69 | −2.48 −2.37 1.35 | 0.15 |
| O20 | 3.72 | −2.98 2.18 0.46 | 0.15 |
| O37 | 5.07 | −1.91 1.32 −4.51 | 0.32 |
| O18 | 5.27 | 4.79 −1.80 1.27 | 0.44 |
| K62 | 5.31 | 5.13 −0.24 −1.36 | 0.34 |
| K77 | 6.38 | 5.98 0.40 2.19 | 0.45 |
| O1 | 6.87 | −2.54 −5.80 2.66 | 0.34 |
| K64 | 7.06 | 4.89 −0.73 −5.04 | 0.41 |
| O32 | 7.11 | 3.30 1.02 −6.22 | 0.34 |
| O13 | 7.43 | 5.43 1.93 −4.68 | 0.31 |
| O36 | 7.55 | −6.25 −0.18 4.23 | 0.40 |
| O14 | 7.81 | 7.13 0.55 −3.14 | 0.44 |

VASP's levels round the last filled one were these, in eV.

```
 k-point     1 :       0.2300   -0.2300    0.3330
  band No.  band energies     occupation
    343      -0.7791      2.00000
    344      -0.7632      2.00000
    345      -0.7235      2.00000
    346      -0.6826      2.00000
    347      -0.6023      2.00000
    348      -0.5273      2.00000
    349       3.0343      0.00000
    350       3.8354      0.00000
    351       3.9915      0.00000
    352       4.1239      0.00000
    353       4.1797      0.00000
    354       4.2205      0.00000
```

The mean potential at the atoms differs from the perfect cell's so that +0.018 eV is added to each, and the perfect cell's highest filled level, −0.549 eV, is taken away. The shares are from VASP's projections on the atoms.

| Band | Level (eV) | Filling | Atoms spanned | Largest shares |
|---|---|---|---|---|
| 348 | 0.04 | 1.00 | 23.6 | O3 10%, Pb101 9%, Pb103 8% |
| 349 | 3.60 | 0.00 | 7.2 | Pb100 32%, K65 13%, O15 8% |

VASP's potentials at the atoms were these, in eV.

```
       1 -77.8838       2 -78.0105       3 -77.8562       4 -77.8341       5 -77.6285
       6 -77.6457       7 -77.7397       8 -77.8909       9 -77.5891      10 -78.0021
      11 -78.0235      12 -77.8249      13 -78.0344      14 -77.9702      15 -78.4082
      16 -78.0945      17 -77.7634      18 -78.0770      19 -77.8906      20 -77.7405
      21 -77.8210      22 -77.6572      23 -77.9429      24 -77.8955      25 -77.7311
      26 -77.8679      27 -77.9217      28 -77.7920      29 -77.5864      30 -77.6345
      31 -77.8146      32 -77.9333      33 -77.6239      34 -77.9297      35 -77.9780
      36 -77.7646      37 -78.1180      38 -78.0694      39 -78.0342      40 -78.0260
      41 -77.7753      42 -78.1527      43 -77.8468      44 -77.6371      45 -77.7131
      46 -77.6465      47 -77.9338      48 -77.8341      49 -82.0090      50 -82.0186
      51 -82.2621      52 -81.9703      53 -82.1031      54 -82.2616      55 -82.6340
      56 -15.4893      57 -15.0321      58 -15.3740      59 -15.2320      60 -15.1092
      61 -15.5413      62 -15.3962      63 -15.2553      64 -14.8046      65 -15.4016
      66 -15.1222      67 -15.4059      68 -15.4037      69 -15.1826      70 -15.3111
      71 -15.1768      72 -14.9588      73 -15.5680      74 -15.5805      75 -15.4258
      76 -14.7560      77 -14.7896      78 -15.2179      79 -15.4525      80 -50.4296
      81 -50.7679      82 -50.5181      83 -51.0892      84 -64.1431      85 -64.3748
      86 -64.1769      87 -64.1263      88 -64.3222      89 -64.1559      90 -64.2203
      91 -64.4108      92 -64.1214      93 -64.1905      94 -64.1480      95 -64.1599
      96 -64.4010      97 -64.1510      98 -64.1063      99 -64.3972     100-102.3024
     101-101.9516     102-101.9635     103-101.9775
```

The point-charge model gives +0.127 eV for the images. Beyond 4.92 Å the 74 far atoms' potentials differ from the model's by +0.034 V, with a scatter of 0.076 V. So E_corr = 0.127 − (+1)(0.034) = +0.093 eV.

E_defect − E_perfect = −1098.2155 − (−1104.6211) = 6.406 eV.

With the second sampling of k the same atoms gave this.

```
   1 F= -.10982234E+04 E0= -.10982234E+04  d E =-.142098E-16
```

There the difference is −1098.2234 − (−1104.6315) = 6.408 eV. The error bar is √(0.002² + 0.076² + 0.011²), which is rounded to 0.08 eV.

Against the pure elements, with E_F = 0, E_f = 6.406 + (0.093) + (−2.857) + (+1)(−1.049) = 2.59 ± 0.08 eV. It becomes 2.59 + (−2.92) = −0.32 eV when F-rich and 2.59 + (−3.54) = −0.95 eV when F-poor.

##### Charge 0

VASP printed this energy after each step of the relaxation, in eV, and then these last iterations.

```
   1 F= -.10948185E+04 E0= -.10948185E+04  d E =-.316109E-14  mag=     1.0000
   1 F= -.10953550E+04 E0= -.10953550E+04  d E =-.109535E+04  mag=     1.0000
   2 F= -.10951778E+04 E0= -.10951778E+04  d E =-.109518E+04  mag=     1.0000
   3 F= -.10954562E+04 E0= -.10954562E+04  d E =-.109546E+04  mag=     1.0000
   4 F= -.10954771E+04 E0= -.10954771E+04  d E =-.109548E+04  mag=     1.0000
   5 F= -.10954982E+04 E0= -.10954982E+04  d E =-.109550E+04  mag=     1.0000
   6 F= -.10954850E+04 E0= -.10954850E+04  d E =-.109549E+04  mag=     1.0000
   7 F= -.10955046E+04 E0= -.10955046E+04  d E =-.109550E+04  mag=     1.0000
   8 F= -.10955011E+04 E0= -.10955011E+04  d E =-.109550E+04  mag=     1.0000
   9 F= -.10955229E+04 E0= -.10955229E+04  d E =-.109552E+04  mag=     1.0000
  10 F= -.10955054E+04 E0= -.10955054E+04  d E =-.109551E+04  mag=     1.0000
  11 F= -.10955286E+04 E0= -.10955286E+04  d E =-.109553E+04  mag=     1.0000
  12 F= -.10955018E+04 E0= -.10955018E+04  d E =-.109550E+04  mag=     1.0000
  13 F= -.10955375E+04 E0= -.10955375E+04  d E =-.109554E+04  mag=     1.0000
  14 F= -.10955337E+04 E0= -.10955337E+04  d E =-.109553E+04  mag=     1.0000
  15 F= -.10955434E+04 E0= -.10955434E+04  d E =-.109554E+04  mag=     1.0000
  16 F= -.10955378E+04 E0= -.10955378E+04  d E =-.109554E+04  mag=     1.0000
  17 F= -.10955543E+04 E0= -.10955543E+04  d E =-.109555E+04  mag=     1.0000
  18 F= -.10955485E+04 E0= -.10955485E+04  d E =-.109555E+04  mag=     1.0000
  19 F= -.10955630E+04 E0= -.10955630E+04  d E =-.109556E+04  mag=     1.0000
  20 F= -.10955440E+04 E0= -.10955440E+04  d E =-.109554E+04  mag=     1.0000
  21 F= -.10955787E+04 E0= -.10955787E+04  d E =-.109558E+04  mag=     1.0000
  22 F= -.10955614E+04 E0= -.10955614E+04  d E =-.109556E+04  mag=     1.0000
  23 F= -.10955941E+04 E0= -.10955941E+04  d E =-.109559E+04  mag=     1.0000
  24 F= -.10955606E+04 E0= -.10955606E+04  d E =-.109556E+04  mag=     1.0000
  25 F= -.10956077E+04 E0= -.10956077E+04  d E =-.109561E+04  mag=     1.0000
  26 F= -.10956199E+04 E0= -.10956199E+04  d E =-.109562E+04  mag=     1.0000
  27 F= -.10956282E+04 E0= -.10956282E+04  d E =-.109563E+04  mag=     1.0000
  28 F= -.10956391E+04 E0= -.10956391E+04  d E =-.109564E+04  mag=     1.0000
  29 F= -.10956438E+04 E0= -.10956438E+04  d E =-.109564E+04  mag=     1.0000
  30 F= -.10956532E+04 E0= -.10956532E+04  d E =-.109565E+04  mag=     1.0000
  31 F= -.10956614E+04 E0= -.10956614E+04  d E =-.109566E+04  mag=     1.0000
  32 F= -.10956617E+04 E0= -.10956617E+04  d E =-.109566E+04  mag=     1.0000
  33 F= -.10956683E+04 E0= -.10956683E+04  d E =-.109567E+04  mag=     1.0000
  34 F= -.10956678E+04 E0= -.10956678E+04  d E =-.109567E+04  mag=     1.0000
  35 F= -.10956713E+04 E0= -.10956713E+04  d E =-.109567E+04  mag=     1.0000
  36 F= -.10956682E+04 E0= -.10956682E+04  d E =-.109567E+04  mag=     1.0000
  37 F= -.10956736E+04 E0= -.10956736E+04  d E =-.109567E+04  mag=     1.0000
  38 F= -.10956590E+04 E0= -.10956590E+04  d E =-.109566E+04  mag=     1.0000
  39 F= -.10956725E+04 E0= -.10956725E+04  d E =-.109567E+04  mag=     1.0000
  40 F= -.10956676E+04 E0= -.10956676E+04  d E =-.109567E+04  mag=     1.0000
   1 F= -.10956681E+04 E0= -.10956681E+04  d E =-.229498E-13  mag=     1.0000

       N       E                     dE             d eps       ncg     rms          rms(c)
DAV:   1    -0.109566813152E+04   -0.10957E+04   -0.16633E-05   800   0.626E-03    0.242E-03
DAV:   2    -0.109566813178E+04   -0.25373E-06   -0.47858E-06   752   0.627E-03    0.257E-03
DAV:   3    -0.109566813200E+04   -0.22520E-06   -0.21749E-06   752   0.353E-03
   1 F= -.10956681E+04 E0= -.10956681E+04  d E =-.229498E-13  mag=     1.0000

  free  energy   TOTEN  =     -1095.66813200 eV
  energy  without entropy=    -1095.66813200  energy(sigma->0) =    -1095.66813200
```

It has 1 electron more than the nominal charges would give. It started from PET-MAD's structure, slightly shaken. In 42 steps F fell by 0.85 eV, E0 ended at −1095.6681 eV, and the largest force ended at 0.315 eV/Å. The cell's moment is 1.00 μB. The relaxation and the second sampling of k took 51 min of wall time on 16 CPU cores.

Its atoms are O 1 to 48, F 49 to 55, K 56 to 79, Ca 80 to 83, Se 84 to 99 and Pb 100 to 103. These are the relaxed atoms nearest to the defect, and any others that moved far or hold much spin, with the moments that VASP found in their spheres.

| Atom | From the defect (Å) | Offset x, y, z (Å) | Moved (Å) | Moment (μB) |
|---|---|---|---|---|
| Ca83 | 2.26 | 1.50 −0.25 −1.68 | 0.05 | 0.03 |
| K65 | 2.52 | −1.87 0.26 1.67 | 0.28 | 0.05 |
| Pb100 | 2.53 | −0.14 −2.45 0.63 | 0.29 | 0.20 |
| K79 | 2.74 | −0.25 2.71 −0.35 | 0.08 | 0.01 |
| O38 | 2.96 | 0.02 1.14 −2.73 | 0.35 | 0.00 |
| O43 | 2.97 | 2.40 1.60 −0.73 | 0.34 | 0.00 |
| K73 | 2.98 | 2.14 0.52 2.00 | 0.18 | 0.02 |
| K74 | 3.07 | −2.26 −0.29 −2.06 | 0.37 | 0.02 |
| O10 | 3.25 | −0.34 −1.45 2.89 | 0.31 | 0.00 |
| O16 | 3.32 | 2.85 −1.62 −0.48 | 0.49 | 0.00 |
| O24 | 3.32 | 0.52 −2.13 −2.50 | 0.29 | 0.00 |
| O25 | 3.37 | −0.38 2.23 2.49 | 0.27 | 0.00 |
| O42 | 3.67 | −2.47 −2.37 1.32 | 0.14 | 0.00 |
| O20 | 3.72 | −3.01 2.15 0.40 | 0.21 | 0.00 |
| K62 | 5.28 | 5.09 −0.22 −1.36 | 0.33 | 0.00 |
| O18 | 5.34 | 4.87 −1.82 1.21 | 0.44 | 0.00 |
| K77 | 6.25 | 5.87 0.42 2.10 | 0.32 | 0.00 |
| K76 | 6.40 | −3.04 −0.87 −5.57 | 0.39 | 0.00 |
| K64 | 7.00 | 4.84 −0.73 −5.01 | 0.38 | 0.00 |
| O32 | 7.04 | 3.25 0.98 −6.17 | 0.39 | 0.00 |
| O1 | 7.14 | −2.60 −5.95 2.98 | 0.30 | 0.00 |
| O7 | 7.70 | −3.02 2.42 6.66 | 0.34 | 0.00 |
| O14 | 7.80 | 7.11 0.54 −3.15 | 0.46 | 0.00 |
| O31 | 7.98 | 3.81 2.90 6.37 | 0.43 | 0.00 |

VASP's levels round the last filled one were these, in eV.

```
 spin component 1
 k-point     1 :       0.2300   -0.2300    0.3330
  band No.  band energies     occupation
    344      -0.7878      1.00000
    345      -0.7384      1.00000
    346      -0.6832      1.00000
    347      -0.6599      1.00000
    348      -0.5926      1.00000
    349       2.0109      1.00000
    350       3.7935      0.00000
    351       3.9488      0.00000
    352       4.0559      0.00000
    353       4.1526      0.00000
    354       4.1757      0.00000
    355       4.2136      0.00000
 spin component 2
 k-point     1 :       0.2300   -0.2300    0.3330
  band No.  band energies     occupation
    343      -0.8088      1.00000
    344      -0.7828      1.00000
    345      -0.7306      1.00000
    346      -0.6777      1.00000
    347      -0.6394      1.00000
    348      -0.5882      1.00000
    349       3.2672      0.00000
    350       3.8182      0.00000
    351       3.9661      0.00000
    352       4.0875      0.00000
    353       4.1626      0.00000
    354       4.1848      0.00000
```

The mean potential at the atoms differs from the perfect cell's so that +0.023 eV is added to each, and the perfect cell's highest filled level, −0.549 eV, is taken away. The shares are from VASP's projections on the atoms.

| Spin | Band | Level (eV) | Filling | Atoms spanned | Largest shares |
|---|---|---|---|---|---|
| up | 349 | 2.58 | 1.00 | 4.5 | Pb100 44%, K65 10%, O15 9% |
| up | 350 | 4.37 | 0.00 | 40.2 | Pb100 5%, Se91 5%, Se96 4% |
| down | 348 | −0.02 | 1.00 | 23.6 | Pb101 11%, O3 10%, O21 6% |
| down | 349 | 3.84 | 0.00 | 4.9 | Pb100 42%, K65 10%, O15 6% |

E_defect − E_perfect = −1095.6681 − (−1104.6211) = 8.953 eV.

With the second sampling of k the same atoms gave this.

```
   1 F= -.10956737E+04 E0= -.10956737E+04  d E =-.184119E-11  mag=     1.0000
```

There the difference is −1095.6736 − (−1104.6315) = 8.958 eV. The error bar is √(0.005² + 0.011²), which is rounded to 0.01 eV.

Against the pure elements, with E_F = 0, E_f = 8.953 + (−2.857) = 6.10 ± 0.01 eV. It becomes 6.10 + (−2.92) = 3.18 eV when F-rich and 6.10 + (−3.54) = 2.55 eV when F-poor.

##### Charge −1

VASP printed this energy after each step of the relaxation, in eV, and then these last iterations.

```
   1 F= -.10915153E+04 E0= -.10915153E+04  d E =-.406721E-06
   1 F= -.10920544E+04 E0= -.10920544E+04  d E =-.109205E+04
   2 F= -.10921520E+04 E0= -.10921520E+04  d E =-.109215E+04
   3 F= -.10922812E+04 E0= -.10922812E+04  d E =-.109228E+04
   4 F= -.10922891E+04 E0= -.10922891E+04  d E =-.109229E+04
   5 F= -.10924373E+04 E0= -.10924373E+04  d E =-.109244E+04
   6 F= -.10923942E+04 E0= -.10923942E+04  d E =-.109239E+04
   7 F= -.10924999E+04 E0= -.10924999E+04  d E =-.109250E+04
   8 F= -.10925300E+04 E0= -.10925300E+04  d E =-.109253E+04
   9 F= -.10925373E+04 E0= -.10925373E+04  d E =-.109254E+04
  10 F= -.10925785E+04 E0= -.10925785E+04  d E =-.109258E+04
  11 F= -.10925734E+04 E0= -.10925734E+04  d E =-.109257E+04
  12 F= -.10926096E+04 E0= -.10926096E+04  d E =-.109261E+04
  13 F= -.10926152E+04 E0= -.10926152E+04  d E =-.109262E+04
  14 F= -.10926631E+04 E0= -.10926631E+04  d E =-.109266E+04
  15 F= -.10926528E+04 E0= -.10926528E+04  d E =-.109265E+04
  16 F= -.10927075E+04 E0= -.10927075E+04  d E =-.109271E+04
  17 F= -.10927145E+04 E0= -.10927145E+04  d E =-.109271E+04
  18 F= -.10927690E+04 E0= -.10927690E+04  d E =-.109277E+04
  19 F= -.10927476E+04 E0= -.10927476E+04  d E =-.109275E+04
  20 F= -.10928122E+04 E0= -.10928122E+04  d E =-.109281E+04
  21 F= -.10928502E+04 E0= -.10928502E+04  d E =-.109285E+04
  22 F= -.10928424E+04 E0= -.10928424E+04  d E =-.109284E+04
  23 F= -.10928579E+04 E0= -.10928579E+04  d E =-.109286E+04
  24 F= -.10928005E+04 E0= -.10928005E+04  d E =-.109280E+04
  25 F= -.10928834E+04 E0= -.10928834E+04  d E =-.109288E+04
  26 F= -.10928637E+04 E0= -.10928637E+04  d E =-.109286E+04
  27 F= -.10928964E+04 E0= -.10928964E+04  d E =-.109290E+04
  28 F= -.10928576E+04 E0= -.10928576E+04  d E =-.109286E+04
  29 F= -.10929080E+04 E0= -.10929080E+04  d E =-.109291E+04
  30 F= -.10928958E+04 E0= -.10928958E+04  d E =-.109290E+04
  31 F= -.10929144E+04 E0= -.10929144E+04  d E =-.109291E+04
  32 F= -.10928884E+04 E0= -.10928884E+04  d E =-.109289E+04
  33 F= -.10929194E+04 E0= -.10929194E+04  d E =-.109292E+04
  34 F= -.10929159E+04 E0= -.10929159E+04  d E =-.109292E+04
  35 F= -.10929234E+04 E0= -.10929234E+04  d E =-.109292E+04
  36 F= -.10929125E+04 E0= -.10929125E+04  d E =-.109291E+04
  37 F= -.10929264E+04 E0= -.10929264E+04  d E =-.109293E+04
  38 F= -.10929157E+04 E0= -.10929157E+04  d E =-.109292E+04
  39 F= -.10929282E+04 E0= -.10929282E+04  d E =-.109293E+04
  40 F= -.10929176E+04 E0= -.10929176E+04  d E =-.109292E+04
  41 F= -.10929291E+04 E0= -.10929291E+04  d E =-.109293E+04
  42 F= -.10929197E+04 E0= -.10929197E+04  d E =-.109292E+04
   1 F= -.10929196E+04 E0= -.10929196E+04  d E =-.134452E-13

       N       E                     dE             d eps       ncg     rms          rms(c)
DAV:   1    -0.109291964503E+04   -0.10929E+04   -0.72135E-04   520   0.975E-02    0.390E-02
DAV:   2    -0.109291960314E+04    0.41891E-04   -0.26625E-04   424   0.487E-02    0.237E-02
DAV:   3    -0.109291960414E+04   -0.10053E-05   -0.27320E-04   456   0.434E-02    0.134E-02
DAV:   4    -0.109291960507E+04   -0.92645E-06   -0.70887E-05   400   0.286E-02
   1 F= -.10929196E+04 E0= -.10929196E+04  d E =-.134452E-13

  free  energy   TOTEN  =     -1092.91960507 eV
  energy  without entropy=    -1092.91960507  energy(sigma->0) =    -1092.91960507
```

It has 2 electrons more than the nominal charges would give. It started from the perfect crystal's positions, slightly shaken. In 44 steps F fell by 1.40 eV, E0 ended at −1092.9196 eV, and the largest force ended at 0.297 eV/Å. Its electrons are even in number, and this run had no unpaired spins. The relaxation and the second sampling of k took 78 min of wall time on 16 CPU cores.

Its atoms are O 1 to 48, F 49 to 55, K 56 to 79, Ca 80 to 83, Se 84 to 99 and Pb 100 to 103. These are the relaxed atoms nearest to the defect, and any others that moved far.

| Atom | From the defect (Å) | Offset x, y, z (Å) | Moved (Å) |
|---|---|---|---|
| Ca83 | 2.19 | 1.46 −0.27 −1.61 | 0.06 |
| Pb100 | 2.35 | −0.05 −2.24 0.70 | 0.47 |
| K65 | 2.47 | −1.69 0.47 1.74 | 0.23 |
| K79 | 2.77 | −0.25 2.73 −0.33 | 0.08 |
| O38 | 2.93 | 0.00 1.14 −2.70 | 0.39 |
| O43 | 3.01 | 2.44 1.61 −0.72 | 0.35 |
| K74 | 3.03 | −2.29 −0.34 −1.96 | 0.28 |
| K73 | 3.06 | 2.21 0.56 2.03 | 0.25 |
| O10 | 3.25 | −0.27 −1.21 3.01 | 0.56 |
| O24 | 3.37 | 0.53 −2.11 −2.57 | 0.35 |
| O16 | 3.38 | 2.89 −1.68 −0.50 | 0.52 |
| O42 | 3.42 | −2.52 −1.93 1.28 | 0.33 |
| O25 | 3.61 | −0.52 2.57 2.48 | 0.44 |
| O20 | 3.65 | −3.02 2.02 0.31 | 0.31 |
| O23 | 4.01 | 2.58 −2.27 2.07 | 0.45 |
| O40 | 4.69 | −4.41 −1.52 −0.54 | 0.39 |
| O12 | 5.04 | 1.63 −0.68 4.72 | 0.48 |
| O37 | 5.09 | −1.91 1.30 −4.54 | 0.31 |
| O26 | 5.17 | 1.53 2.66 4.16 | 0.38 |
| K62 | 5.23 | 5.06 −0.21 −1.32 | 0.39 |
| K61 | 5.28 | −5.00 0.26 1.66 | 0.47 |
| O18 | 5.38 | 4.97 −1.72 1.14 | 0.58 |
| K57 | 5.44 | −3.16 3.47 2.76 | 0.35 |
| O19 | 5.50 | −5.04 1.70 −1.41 | 0.40 |

VASP's levels round the last filled one were these, in eV.

```
 k-point     1 :       0.2300   -0.2300    0.3330
  band No.  band energies     occupation
    344      -0.7453      2.00000
    345      -0.7049      2.00000
    346      -0.6290      2.00000
    347      -0.5572      2.00000
    348      -0.3660      2.00000
    349       2.4655      2.00000
    350       3.8049      0.00000
    351       3.9910      0.00000
    352       4.0687      0.00000
    353       4.1007      0.00000
    354       4.1671      0.00000
    355       4.2156      0.00000
```

The mean potential at the atoms differs from the perfect cell's so that +0.031 eV is added to each, and the perfect cell's highest filled level, −0.549 eV, is taken away. The shares are from VASP's projections on the atoms.

| Band | Level (eV) | Filling | Atoms spanned | Largest shares |
|---|---|---|---|---|
| 348 | 0.21 | 1.00 | 5.1 | O1 29%, O15 22%, Se85 19% |
| 349 | 3.05 | 1.00 | 3.2 | Pb100 54%, K65 9%, Ca83 6% |
| 350 | 4.38 | 0.00 | 28.5 | Pb101 9%, Se96 8%, O37 7% |

VASP's potentials at the atoms were these, in eV.

```
       1 -77.1154       2 -77.3914       3 -78.0212       4 -77.9902       5 -77.5326
       6 -77.7877       7 -77.8649       8 -77.9939       9 -77.6912      10 -77.7947
      11 -78.1682      12 -77.7641      13 -78.2331      14 -78.1797      15 -77.1250
      16 -78.0428      17 -77.6501      18 -78.0400      19 -77.9393      20 -77.7894
      21 -77.8351      22 -77.6186      23 -77.7543      24 -77.7929      25 -77.8762
      26 -78.0761      27 -78.0457      28 -77.8469      29 -77.8143      30 -77.7340
      31 -77.9158      32 -78.0578      33 -77.6329      34 -78.0756      35 -78.0514
      36 -77.9309      37 -78.2485      38 -78.1508      39 -78.1658      40 -77.9789
      41 -77.9214      42 -77.9882      43 -77.9275      44 -77.7606      45 -77.8633
      46 -77.7807      47 -77.8881      48 -77.9552      49 -82.1617      50 -82.0336
      51 -82.3799      52 -82.1720      53 -82.0732      54 -82.3902      55 -82.5146
      56 -15.6417      57 -15.0852      58 -15.5959      59 -15.2191      60 -15.2727
      61 -15.3154      62 -15.4964      63 -15.1619      64 -15.0307      65 -14.8299
      66 -15.1534      67 -15.4454      68 -15.6017      69 -15.1094      70 -15.3338
      71 -15.4808      72 -15.1334      73 -15.5510      74 -15.5355      75 -15.4922
      76 -14.9164      77 -14.7853      78 -15.2996      79 -15.5831      80 -50.6089
      81 -50.8080      82 -50.5595      83 -50.8655      84 -64.3351      85 -63.6550
      86 -64.0731      87 -64.2388      88 -64.5364      89 -64.1040      90 -64.1964
      91 -64.3279      92 -64.2209      93 -64.3695      94 -64.3508      95 -64.2502
      96 -64.5197      97 -64.2965      98 -64.2577      99 -64.3686     100-100.9002
     101-102.1094     102-102.0783     103-102.1225
```

The point-charge model gives +0.127 eV for the images. Beyond 4.92 Å the 75 far atoms' potentials differ from the model's by +0.001 V, with a scatter of 0.185 V. So E_corr = 0.127 − (−1)(0.001) = +0.128 eV.

E_defect − E_perfect = −1092.9196 − (−1104.6211) = 11.702 eV.

With the second sampling of k the same atoms gave this.

```
   1 F= -.10929204E+04 E0= -.10929204E+04  d E =-.197070E-20
```

There the difference is −1092.9204 − (−1104.6315) = 11.711 eV. The error bar is √(0.010² + 0.185² + 0.015²), which is rounded to 0.19 eV.

Against the pure elements, with E_F = 0, E_f = 11.702 + (0.128) + (−2.857) + (−1)(−1.049) = 10.02 ± 0.19 eV. It becomes 10.02 + (−2.92) = 7.10 eV when F-rich and 10.02 + (−3.54) = 6.48 eV when F-poor.

##### Its transition levels

Its lowest states cross where E_F = (6.10 − (2.59))/1 = 3.50 eV, from +1 to 0 and E_F = (10.02 − (6.10))/1 = 3.93 eV, from 0 to −1.

#### The F interstitial, from void 3

##### Charge +1, started with one Pb oxidised by two

VASP printed this energy after each step of the relaxation, in eV, and then these last iterations.

```
   1 F= -.11086562E+04 E0= -.11086562E+04  d E =-.107586E-26
   1 F= -.11088817E+04 E0= -.11088817E+04  d E =-.110888E+04
   2 F= -.11088291E+04 E0= -.11088291E+04  d E =-.110883E+04
   3 F= -.11093091E+04 E0= -.11093091E+04  d E =-.110931E+04
   4 F= -.11092668E+04 E0= -.11092668E+04  d E =-.110927E+04
   5 F= -.11094637E+04 E0= -.11094637E+04  d E =-.110946E+04
   6 F= -.11092670E+04 E0= -.11092670E+04  d E =-.110927E+04
   7 F= -.11095073E+04 E0= -.11095073E+04  d E =-.110951E+04
   8 F= -.11094980E+04 E0= -.11094980E+04  d E =-.110950E+04
   9 F= -.11095198E+04 E0= -.11095198E+04  d E =-.110952E+04
  10 F= -.11094988E+04 E0= -.11094988E+04  d E =-.110950E+04
  11 F= -.11095366E+04 E0= -.11095366E+04  d E =-.110954E+04
  12 F= -.11095243E+04 E0= -.11095243E+04  d E =-.110952E+04
  13 F= -.11095386E+04 E0= -.11095386E+04  d E =-.110954E+04
  14 F= -.11095240E+04 E0= -.11095240E+04  d E =-.110952E+04
  15 F= -.11095426E+04 E0= -.11095426E+04  d E =-.110954E+04
  16 F= -.11095354E+04 E0= -.11095354E+04  d E =-.110954E+04
  17 F= -.11095446E+04 E0= -.11095446E+04  d E =-.110954E+04
  18 F= -.11095364E+04 E0= -.11095364E+04  d E =-.110954E+04
  19 F= -.11095459E+04 E0= -.11095459E+04  d E =-.110955E+04
  20 F= -.11095429E+04 E0= -.11095429E+04  d E =-.110954E+04
  21 F= -.11095465E+04 E0= -.11095465E+04  d E =-.110955E+04
  22 F= -.11095431E+04 E0= -.11095431E+04  d E =-.110954E+04
   1 F= -.11095430E+04 E0= -.11095430E+04  d E =-.352399E-50

       N       E                     dE             d eps       ncg     rms          rms(c)
DAV:   1    -0.110954307983E+04   -0.11095E+04   -0.53936E-04   520   0.732E-02    0.375E-02
DAV:   2    -0.110954303177E+04    0.48066E-04   -0.15686E-04   416   0.435E-02    0.192E-02
DAV:   3    -0.110954304556E+04   -0.13790E-04   -0.34114E-04   472   0.396E-02    0.190E-02
DAV:   4    -0.110954303826E+04    0.72936E-05   -0.64864E-05   392   0.284E-02
   1 F= -.11095430E+04 E0= -.11095430E+04  d E =-.352399E-50

  free  energy   TOTEN  =     -1109.54303826 eV
  energy  without entropy=    -1109.54303826  energy(sigma->0) =    -1109.54303826
```

It has 2 holes more than the nominal charges would give. It started from the atoms of charge 0, with that cation's neighbours drawn in. In 24 steps F fell by 0.89 eV, E0 ended at −1109.5430 eV, and the largest force ended at 0.117 eV/Å. Its electrons are even in number, and this run had no unpaired spins. The relaxation and the second sampling of k took 42 min of wall time on 16 CPU cores.

Its atoms are O 1 to 48, F 49 to 57, K 58 to 81, Ca 82 to 85, Se 86 to 101 and Pb 102 to 105. These are the relaxed atoms nearest to the defect, and any others that moved far.

| Atom | From the defect (Å) | Offset x, y, z (Å) | Moved (Å) |
|---|---|---|---|
| F57 (the defect's) | 0.00 | 0.00 0.00 0.00 |  |
| Ca85 | 2.31 | 0.11 2.24 −0.58 | 0.05 |
| Pb102 | 2.40 | −1.53 −0.17 1.84 | 0.07 |
| Se93 | 2.47 | 1.96 −0.08 1.50 | 0.22 |
| Se91 | 2.50 | −1.80 −0.63 −1.62 | 0.33 |
| O23 | 2.68 | 0.56 −0.17 2.62 | 0.54 |
| O24 | 2.69 | −1.52 1.01 −1.98 | 1.39 |
| O16 | 2.69 | 1.93 1.55 1.06 | 0.49 |
| O17 | 2.70 | −2.64 −0.53 −0.01 | 0.58 |
| F51 | 2.74 | −1.40 2.04 1.18 | 0.41 |
| K65 | 2.79 | 1.82 −0.73 −1.99 | 0.03 |
| Se92 | 3.05 | −0.14 −3.03 0.39 | 0.13 |
| F56 | 3.36 | 1.60 1.94 −2.22 | 0.06 |
| O21 | 3.37 | 0.94 −3.10 −0.94 | 0.13 |
| O22 | 4.17 | −3.15 −0.94 −2.57 | 0.96 |
| O18 | 4.17 | 3.20 −0.09 2.66 | 0.50 |
| O38 | 4.36 | −1.26 3.86 −1.58 | 0.65 |
| K58 | 4.61 | −0.17 1.58 −4.33 | 0.45 |
| K78 | 5.63 | −3.80 1.37 −3.93 | 0.52 |
| O14 | 6.89 | −3.65 −5.43 −2.16 | 0.40 |
| O8 | 7.26 | −0.18 −5.05 −5.21 | 0.38 |
| O31 | 7.36 | 0.19 2.52 −6.92 | 0.41 |
| O7 | 8.11 | 0.29 −3.18 7.45 | 0.31 |

VASP's levels round the last filled one were these, in eV.

```
 k-point     1 :       0.2300   -0.2300    0.3330
  band No.  band energies     occupation
    350      -0.7704      2.00000
    351      -0.7261      2.00000
    352      -0.6675      2.00000
    353      -0.6160      2.00000
    354      -0.5574      2.00000
    355      -0.4981      2.00000
    356       0.8815      0.00000
    357       3.9359      0.00000
    358       4.0056      0.00000
    359       4.0883      0.00000
    360       4.1625      0.00000
    361       4.2122      0.00000
```

The mean potential at the atoms differs from the perfect cell's so that +0.017 eV is added to each, and the perfect cell's highest filled level, −0.549 eV, is taken away. The shares are from VASP's projections on the atoms.

| Band | Level (eV) | Filling | Atoms spanned | Largest shares |
|---|---|---|---|---|
| 355 | 0.07 | 1.00 | 20.4 | O3 10%, Pb105 9%, Pb103 9% |
| 356 | 1.45 | 0.00 | 6 | Pb102 35%, O17 12%, O23 10% |

VASP's potentials at the atoms were these, in eV.

```
       1 -77.9698       2 -78.0774       3 -77.6435       4 -77.8783       5 -77.9530
       6 -77.7266       7 -77.7356       8 -77.8472       9 -77.5722      10 -78.5498
      11 -78.0349      12 -78.0720      13 -77.8932      14 -77.7428      15 -78.6460
      16 -77.9101      17 -78.6971      18 -78.1125      19 -77.7262      20 -77.5766
      21 -77.6413      22 -77.8244      23 -78.6783      24 -77.8425      25 -77.6567
      26 -77.7623      27 -77.7458      28 -77.8179      29 -77.6507      30 -77.6889
      31 -77.8024      32 -77.8805      33 -77.6522      34 -77.9917      35 -78.0018
      36 -77.8128      37 -77.9699      38 -77.7649      39 -78.0162      40 -78.0752
      41 -77.7684      42 -78.3884      43 -77.5757      44 -77.4477      45 -77.6480
      46 -77.6134      47 -78.0826      48 -77.7751      49 -81.9480      50 -81.9503
      51 -83.2959      52 -82.1871      53 -81.9674      54 -81.9861      55 -82.0885
      56 -82.3600      57 -82.7719      58 -15.3329      59 -15.1440      60 -15.4351
      61 -15.1069      62 -15.1469      63 -15.4785      64 -15.2914      65 -15.3261
      66 -14.7509      67 -14.8817      68 -15.0553      69 -15.4113      70 -15.3454
      71 -15.0011      72 -15.4455      73 -15.0833      74 -15.0308      75 -15.3221
      76 -15.3024      77 -15.2033      78 -14.7929      79 -14.8654      80 -15.2441
      81 -15.2800      82 -50.4550      83 -50.5359      84 -50.3887      85 -50.8003
      86 -64.2188      87 -64.4591      88 -64.5146      89 -64.0992      90 -64.0873
      91 -64.3151      92 -63.9934      93 -64.4316      94 -64.1689      95 -64.1159
      96 -64.2011      97 -64.1715      98 -64.1879      99 -64.1122     100 -63.9547
     101 -64.5027     102-102.9870     103-101.9044     104-102.0937     105-101.9262
```

The point-charge model gives +0.127 eV for the images. Beyond 4.92 Å the 74 far atoms' potentials differ from the model's by +0.018 V, with a scatter of 0.138 V. So E_corr = 0.127 − (+1)(0.018) = +0.109 eV.

E_defect − E_perfect = −1109.5430 − (−1104.6211) = −4.922 eV.

With the second sampling of k the same atoms gave this.

```
   1 F= -.11095162E+04 E0= -.11095162E+04  d E =-.184322E-16
```

There the difference is −1109.5162 − (−1104.6315) = −4.885 eV. The error bar is √(0.037² + 0.138² + 0.009²), which is rounded to 0.15 eV.

Against the pure elements, with E_F = 0, E_f = −4.922 + (0.109) − (−2.857) + (+1)(−1.049) = −3.01 ± 0.15 eV. It becomes −3.01 − (−2.92) = −0.09 eV when F-rich and −3.01 − (−3.54) = 0.54 eV when F-poor.

Another start ended at nearly the same energy, in 165 min of wall time on 16 CPU cores.

```
1 F= -.11095271E+04 E0= -.11095271E+04  d E =-.226758E-11  mag=    -0.0000
```

##### Charge 0

VASP printed this energy after each step of the relaxation, in eV, and then these last iterations.

```
   1 F= -.11077660E+04 E0= -.11077659E+04  d E =-.287475E-03  mag=     1.0000
   1 F= -.11085702E+04 E0= -.11085701E+04  d E =-.110857E+04  mag=     1.0000
   2 F= -.11087771E+04 E0= -.11087771E+04  d E =-.110878E+04  mag=     1.0000
   3 F= -.11085635E+04 E0= -.11085635E+04  d E =-.110856E+04  mag=     1.0000
   4 F= -.11090737E+04 E0= -.11090737E+04  d E =-.110907E+04  mag=     1.0000
   5 F= -.11089673E+04 E0= -.11089673E+04  d E =-.110897E+04  mag=     1.0000
   6 F= -.11091695E+04 E0= -.11091695E+04  d E =-.110917E+04  mag=     1.0000
   7 F= -.11090776E+04 E0= -.11090776E+04  d E =-.110908E+04  mag=     1.0000
   8 F= -.11092149E+04 E0= -.11092149E+04  d E =-.110921E+04  mag=     1.0000
   9 F= -.11091759E+04 E0= -.11091759E+04  d E =-.110918E+04  mag=     1.0000
  10 F= -.11092345E+04 E0= -.11092345E+04  d E =-.110923E+04  mag=     1.0000
  11 F= -.11092002E+04 E0= -.11092002E+04  d E =-.110920E+04  mag=     1.0000
  12 F= -.11092438E+04 E0= -.11092438E+04  d E =-.110924E+04  mag=     1.0000
  13 F= -.11092166E+04 E0= -.11092166E+04  d E =-.110922E+04  mag=     1.0000
  14 F= -.11092511E+04 E0= -.11092511E+04  d E =-.110925E+04  mag=     1.0000
  15 F= -.11092414E+04 E0= -.11092414E+04  d E =-.110924E+04  mag=     1.0000
  16 F= -.11092582E+04 E0= -.11092582E+04  d E =-.110926E+04  mag=     1.0000
  17 F= -.11092394E+04 E0= -.11092394E+04  d E =-.110924E+04  mag=     1.0000
  18 F= -.11092634E+04 E0= -.11092634E+04  d E =-.110926E+04  mag=     1.0000
  19 F= -.11092475E+04 E0= -.11092475E+04  d E =-.110925E+04  mag=     1.0000
  20 F= -.11092667E+04 E0= -.11092667E+04  d E =-.110927E+04  mag=     1.0000
  21 F= -.11092356E+04 E0= -.11092356E+04  d E =-.110924E+04  mag=     1.0000
  22 F= -.11092680E+04 E0= -.11092680E+04  d E =-.110927E+04  mag=     1.0000
  23 F= -.11092652E+04 E0= -.11092652E+04  d E =-.110927E+04  mag=     1.0000
  24 F= -.11092677E+04 E0= -.11092677E+04  d E =-.110927E+04  mag=     1.0000
  25 F= -.11092556E+04 E0= -.11092556E+04  d E =-.110926E+04  mag=     1.0000
   1 F= -.11092563E+04 E0= -.11092563E+04  d E =-.264482E-19  mag=     1.0000

       N       E                     dE             d eps       ncg     rms          rms(c)
DAV:   1    -0.110925628946E+04   -0.11093E+04   -0.31698E-05   832   0.916E-03    0.426E-03
DAV:   2    -0.110925628871E+04    0.74870E-06   -0.82857E-06   800   0.756E-03    0.432E-03
DAV:   3    -0.110925628949E+04   -0.78009E-06   -0.33697E-06   784   0.476E-03
   1 F= -.11092563E+04 E0= -.11092563E+04  d E =-.264482E-19  mag=     1.0000

  free  energy   TOTEN  =     -1109.25628949 eV
  energy  without entropy=    -1109.25628949  energy(sigma->0) =    -1109.25628949
```

It has 1 hole more than the nominal charges would give. It started from PET-MAD's structure, with the bonds round one or two ions bent to hold the extra charge, slightly shaken. In 27 steps F fell by 1.49 eV, E0 ended at −1109.2563 eV, and the largest force ended at 0.282 eV/Å. The cell's moment is 1.00 μB. The relaxation and the second sampling of k took 131 min of wall time on 16 CPU cores.

Its atoms are O 1 to 48, F 49 to 57, K 58 to 81, Ca 82 to 85, Se 86 to 101 and Pb 102 to 105. These are the relaxed atoms nearest to the defect, and any others that moved far or hold much spin, with the moments that VASP found in their spheres.

| Atom | From the defect (Å) | Offset x, y, z (Å) | Moved (Å) | Moment (μB) |
|---|---|---|---|---|
| F57 (the defect's) | 0.00 | 0.00 0.00 0.00 |  | 0.02 |
| Ca85 | 2.28 | 0.03 2.22 −0.51 | 0.04 | 0.00 |
| Pb102 | 2.51 | −1.62 −0.22 1.90 | 0.05 | 0.22 |
| Se93 | 2.52 | 1.94 −0.07 1.61 | 0.20 | −0.01 |
| Se91 | 2.59 | −1.93 −0.62 −1.62 | 0.32 | −0.01 |
| K65 | 2.69 | 1.75 −0.72 −1.91 | 0.02 | 0.00 |
| O16 | 2.70 | 1.89 1.56 1.14 | 0.51 | 0.00 |
| O24 | 2.73 | −1.62 1.02 −1.94 | 1.44 | 0.00 |
| O23 | 2.87 | 0.65 −0.14 2.79 | 0.36 | 0.13 |
| O17 | 2.93 | −2.88 −0.52 −0.12 | 0.40 | 0.17 |
| F51 | 2.94 | −1.45 2.26 1.20 | 0.18 | 0.03 |
| Se92 | 3.06 | −0.19 −3.01 0.49 | 0.11 | 0.01 |
| F56 | 3.30 | 1.54 1.95 −2.16 | 0.03 | 0.00 |
| O21 | 3.32 | 0.87 −3.09 −0.86 | 0.14 | 0.01 |
| O18 | 4.24 | 3.27 −0.05 2.70 | 0.36 | 0.03 |
| O22 | 4.28 | −3.18 −0.94 −2.71 | 0.90 | 0.03 |
| O38 | 4.37 | −1.31 3.88 −1.53 | 0.65 | 0.00 |
| K58 | 4.52 | −0.24 1.57 −4.23 | 0.44 | 0.00 |
| K78 | 5.64 | −3.87 1.41 −3.85 | 0.49 | 0.00 |
| O40 | 5.89 | −5.61 1.46 1.03 | 0.32 | 0.00 |
| O14 | 6.83 | −3.66 −5.39 −2.04 | 0.34 | 0.00 |
| O8 | 7.18 | −0.25 −5.03 −5.12 | 0.35 | 0.00 |
| O31 | 7.25 | 0.13 2.49 −6.81 | 0.37 | 0.00 |

VASP's levels round the last filled one were these, in eV.

```
 spin component 1
 k-point     1 :       0.2300   -0.2300    0.3330
  band No.  band energies     occupation
    351      -0.7578      1.00000
    352      -0.6907      1.00000
    353      -0.6424      1.00000
    354      -0.5810      1.00000
    355      -0.5730      1.00000
    356      -0.2122      1.00000
    357       3.9194      0.00000
    358       4.0492      0.00000
    359       4.1415      0.00000
    360       4.2265      0.00000
    361       4.2603      0.00000
    362       4.3132      0.00000
 spin component 2
 k-point     1 :       0.2300   -0.2300    0.3330
  band No.  band energies     occupation
    350      -0.7617      1.00000
    351      -0.7366      1.00000
    352      -0.6642      1.00000
    353      -0.6221      1.00000
    354      -0.5663      1.00000
    355      -0.5551      1.00000
    356       0.2712      0.00000
    357       3.9241      0.00000
    358       4.0622      0.00000
    359       4.1535      0.00000
    360       4.2344      0.00000
    361       4.2768      0.00000
```

The mean potential at the atoms differs from the perfect cell's so that −0.005 eV is added to each, and the perfect cell's highest filled level, −0.549 eV, is taken away. The shares are from VASP's projections on the atoms.

| Spin | Band | Level (eV) | Filling | Atoms spanned | Largest shares |
|---|---|---|---|---|---|
| up | 356 | 0.33 | 1.00 | 9.7 | Pb102 25%, O17 10%, O23 10% |
| up | 357 | 4.46 | 0.00 | 22 | Pb103 14%, Se90 9%, Pb105 6% |
| down | 355 | −0.01 | 1.00 | 25.6 | O43 8%, O45 8%, O44 6% |
| down | 356 | 0.81 | 0.00 | 7.5 | Pb102 28%, O17 15%, O23 12% |

E_defect − E_perfect = −1109.2563 − (−1104.6211) = −4.635 eV.

With the second sampling of k the same atoms gave this.

```
   1 F= -.11092275E+04 E0= -.11092275E+04  d E =-.565394E-14  mag=     1.0000
```

There the difference is −1109.2275 − (−1104.6315) = −4.596 eV. The error bar is √(0.039² + 0.018²), which is rounded to 0.04 eV.

Against the pure elements, with E_F = 0, E_f = −4.635 − (−2.857) = −1.78 ± 0.04 eV. It becomes −1.78 − (−2.92) = 1.14 eV when F-rich and −1.78 − (−3.54) = 1.76 eV when F-poor.

##### Charge −1

VASP printed this energy after each step of the relaxation, in eV, and then these last iterations.

```
   1 F= -.11089709E+04 E0= -.11089709E+04  d E =-.171523E-47
   1 F= -.11087417E+04 E0= -.11087417E+04  d E =-.110874E+04
   2 F= -.11091150E+04 E0= -.11091150E+04  d E =-.110911E+04
   3 F= -.11092091E+04 E0= -.11092091E+04  d E =-.110921E+04
   4 F= -.11092361E+04 E0= -.11092361E+04  d E =-.110924E+04
   5 F= -.11092714E+04 E0= -.11092714E+04  d E =-.110927E+04
   6 F= -.11092564E+04 E0= -.11092564E+04  d E =-.110926E+04
   7 F= -.11092993E+04 E0= -.11092993E+04  d E =-.110930E+04
   8 F= -.11092963E+04 E0= -.11092963E+04  d E =-.110930E+04
   9 F= -.11093185E+04 E0= -.11093185E+04  d E =-.110932E+04
  10 F= -.11093065E+04 E0= -.11093065E+04  d E =-.110931E+04
  11 F= -.11093291E+04 E0= -.11093291E+04  d E =-.110933E+04
  12 F= -.11093152E+04 E0= -.11093152E+04  d E =-.110932E+04
  13 F= -.11093390E+04 E0= -.11093390E+04  d E =-.110934E+04
  14 F= -.11093205E+04 E0= -.11093205E+04  d E =-.110932E+04
  15 F= -.11093466E+04 E0= -.11093466E+04  d E =-.110935E+04
  16 F= -.11093277E+04 E0= -.11093277E+04  d E =-.110933E+04
  17 F= -.11093543E+04 E0= -.11093543E+04  d E =-.110935E+04
  18 F= -.11093512E+04 E0= -.11093512E+04  d E =-.110935E+04
  19 F= -.11093617E+04 E0= -.11093617E+04  d E =-.110936E+04
  20 F= -.11093505E+04 E0= -.11093505E+04  d E =-.110935E+04
  21 F= -.11093691E+04 E0= -.11093691E+04  d E =-.110937E+04
  22 F= -.11093606E+04 E0= -.11093606E+04  d E =-.110936E+04
  23 F= -.11093713E+04 E0= -.11093713E+04  d E =-.110937E+04
  24 F= -.11093595E+04 E0= -.11093595E+04  d E =-.110936E+04
  25 F= -.11093740E+04 E0= -.11093740E+04  d E =-.110937E+04
  26 F= -.11093703E+04 E0= -.11093703E+04  d E =-.110937E+04
  27 F= -.11093749E+04 E0= -.11093749E+04  d E =-.110937E+04
  28 F= -.11093712E+04 E0= -.11093712E+04  d E =-.110937E+04
   1 F= -.11093712E+04 E0= -.11093712E+04  d E =-.275512E-40

       N       E                     dE             d eps       ncg     rms          rms(c)
DAV:   1    -0.110937118587E+04   -0.11094E+04   -0.45787E-04   472   0.750E-02    0.295E-02
DAV:   2    -0.110937115546E+04    0.30410E-04   -0.15992E-04   416   0.379E-02    0.195E-02
DAV:   3    -0.110937115295E+04    0.25018E-05   -0.20655E-04   432   0.365E-02    0.119E-02
DAV:   4    -0.110937115479E+04   -0.18357E-05   -0.52770E-05   392   0.250E-02
   1 F= -.11093712E+04 E0= -.11093712E+04  d E =-.275512E-40

  free  energy   TOTEN  =     -1109.37115479 eV
  energy  without entropy=    -1109.37115479  energy(sigma->0) =    -1109.37115479
```

At this charge every ion could keep its nominal one. It started from PET-MAD's structure, slightly shaken. In 30 steps F fell by 0.40 eV, E0 ended at −1109.3711 eV, and the largest force ended at 0.185 eV/Å. Its electrons are even in number, and this run had no unpaired spins. The relaxation and the second sampling of k took 39 min of wall time on 16 CPU cores.

Its atoms are O 1 to 48, F 49 to 57, K 58 to 81, Ca 82 to 85, Se 86 to 101 and Pb 102 to 105. These are the relaxed atoms nearest to the defect, and any others that moved far.

| Atom | From the defect (Å) | Offset x, y, z (Å) | Moved (Å) |
|---|---|---|---|
| F57 (the defect's) | 0.00 | 0.00 0.00 0.00 |  |
| Ca85 | 2.24 | −0.02 2.19 −0.46 | 0.06 |
| Pb102 | 2.56 | −1.67 −0.18 1.93 | 0.09 |
| Se93 | 2.60 | 1.91 −0.04 1.76 | 0.18 |
| K65 | 2.62 | 1.73 −0.70 −1.83 | 0.04 |
| Se91 | 2.71 | −2.08 −0.63 −1.62 | 0.31 |
| O16 | 2.73 | 1.84 1.58 1.24 | 0.54 |
| O24 | 2.75 | −1.71 1.02 −1.89 | 1.47 |
| Se92 | 3.03 | −0.25 −2.97 0.50 | 0.17 |
| F51 | 3.10 | −1.52 2.42 1.21 | 0.06 |
| O23 | 3.10 | 0.74 −0.09 3.01 | 0.17 |
| O17 | 3.17 | −3.12 −0.55 −0.23 | 0.27 |
| F56 | 3.26 | 1.51 1.98 −2.11 | 0.04 |
| O21 | 3.29 | 0.82 −3.07 −0.84 | 0.17 |
| O22 | 4.38 | −3.19 −0.93 −2.85 | 0.90 |
| O38 | 4.38 | −1.33 3.90 −1.51 | 0.65 |
| K58 | 4.46 | −0.29 1.55 −4.17 | 0.42 |
| K78 | 5.68 | −3.94 1.44 −3.84 | 0.44 |
| O40 | 6.01 | −5.73 1.46 1.10 | 0.32 |
| O44 | 6.05 | 3.07 4.89 1.83 | 0.31 |
| O12 | 6.09 | 0.03 1.82 5.81 | 0.32 |
| O14 | 6.88 | −3.75 −5.41 −2.00 | 0.37 |
| O31 | 7.20 | 0.05 2.52 −6.74 | 0.40 |
| O26 | 7.52 | 0.07 5.13 5.49 | 0.33 |

VASP's levels round the last filled one were these, in eV.

```
 k-point     1 :       0.2300   -0.2300    0.3330
  band No.  band energies     occupation
    351      -0.7010      2.00000
    352      -0.6780      2.00000
    353      -0.6071      2.00000
    354      -0.5661      2.00000
    355      -0.4044      2.00000
    356      -0.2694      2.00000
    357       3.8904      0.00000
    358       4.0661      0.00000
    359       4.1202      0.00000
    360       4.2141      0.00000
    361       4.2752      0.00000
    362       4.2791      0.00000
```

The mean potential at the atoms differs from the perfect cell's so that −0.029 eV is added to each, and the perfect cell's highest filled level, −0.549 eV, is taken away. The shares are from VASP's projections on the atoms.

| Band | Level (eV) | Filling | Atoms spanned | Largest shares |
|---|---|---|---|---|
| 355 | 0.12 | 1.00 | 8 | O22 24%, Se91 16%, O17 14% |
| 356 | 0.25 | 1.00 | 14.1 | O17 14%, Pb102 13%, O23 10% |
| 357 | 4.41 | 0.00 | 20.4 | Pb103 12%, Se90 10%, Pb105 9% |

VASP's potentials at the atoms were these, in eV.

```
       1 -77.6514       2 -77.8113       3 -77.7314       4 -77.9870       5 -77.6600
       6 -77.8505       7 -77.8673       8 -77.9359       9 -77.6981      10 -77.8562
      11 -78.1380      12 -77.8367      13 -78.0486      14 -77.8601      15 -77.8575
      16 -77.5733      17 -77.4723      18 -77.8131      19 -77.7736      20 -77.5977
      21 -77.7322      22 -77.2075      23 -77.6761      24 -77.3407      25 -77.7528
      26 -77.8945      27 -77.8313      28 -77.8580      29 -77.7278      30 -77.7030
      31 -77.9437      32 -78.0042      33 -77.7731      34 -78.0125      35 -78.0660
      36 -77.8904      37 -78.0787      38 -77.8318      39 -78.0885      40 -77.9200
      41 -77.8603      42 -77.9138      43 -77.6293      44 -77.5629      45 -77.7808
      46 -77.7288      47 -77.8185      48 -77.8887      49 -82.0793      50 -82.0738
      51 -82.3202      52 -82.2625      53 -82.0686      54 -82.0737      55 -82.2145
      56 -82.4609      57 -81.9327      58 -15.4646      59 -15.1687      60 -15.5441
      61 -15.1819      62 -15.0180      63 -15.4934      64 -15.4861      65 -15.3394
      66 -14.9126      67 -14.9040      68 -15.1497      69 -15.4557      70 -15.4448
      71 -15.1081      72 -15.5934      73 -15.2401      74 -15.1748      75 -15.3939
      76 -15.2820      77 -15.2896      78 -14.7249      79 -14.8231      80 -15.1627
      81 -15.2754      82 -50.5215      83 -50.6289      84 -50.4546      85 -50.6289
      86 -64.3419      87 -64.1384      88 -64.1981      89 -64.2389      90 -64.2473
      91 -63.7277      92 -64.0768      93 -64.0292      94 -64.2129      95 -64.2402
      96 -64.2874      97 -64.3153      98 -64.3004      99 -64.2344     100 -64.0762
     101 -64.2912     102-101.8014     103-102.0250     104-101.9793     105-102.0773
```

The point-charge model gives +0.127 eV for the images. Beyond 4.92 Å the 74 far atoms' potentials differ from the model's by −0.022 V, with a scatter of 0.079 V. So E_corr = 0.127 − (−1)(−0.022) = +0.105 eV.

E_defect − E_perfect = −1109.3711 − (−1104.6211) = −4.750 eV.

With the second sampling of k the same atoms gave this.

```
   1 F= -.11093815E+04 E0= -.11093815E+04  d E =-.391593E-23
```

There the difference is −1109.3815 − (−1104.6315) = −4.750 eV. The error bar is √(0.000² + 0.079² + 0.010²), which is rounded to 0.08 eV.

Against the pure elements, with E_F = 0, E_f = −4.750 + (0.105) − (−2.857) + (−1)(−1.049) = −0.74 ± 0.08 eV. It becomes −0.74 − (−2.92) = 2.18 eV when F-rich and −0.74 − (−3.54) = 2.80 eV when F-poor.

##### Its transition levels

Its lowest states cross where E_F = (−0.74 − (−3.01))/2 = 1.13 eV, from +1 to −1.

#### The F-on-O antisite, on site O5

##### Charge +1

VASP printed this energy after each step of the relaxation, in eV, and then these last iterations.

```
   1 F= -.11024876E+04 E0= -.11024876E+04  d E =-.169658E-14
   1 F= -.11031327E+04 E0= -.11031327E+04  d E =-.110313E+04
   2 F= -.11026188E+04 E0= -.11026188E+04  d E =-.110262E+04
   3 F= -.11034472E+04 E0= -.11034472E+04  d E =-.110345E+04
   4 F= -.11034419E+04 E0= -.11034419E+04  d E =-.110344E+04
   5 F= -.11035493E+04 E0= -.11035493E+04  d E =-.110355E+04
   6 F= -.11034746E+04 E0= -.11034746E+04  d E =-.110347E+04
   7 F= -.11035935E+04 E0= -.11035935E+04  d E =-.110359E+04
   8 F= -.11035630E+04 E0= -.11035630E+04  d E =-.110356E+04
   9 F= -.11036060E+04 E0= -.11036060E+04  d E =-.110361E+04
  10 F= -.11035964E+04 E0= -.11035964E+04  d E =-.110360E+04
  11 F= -.11036097E+04 E0= -.11036097E+04  d E =-.110361E+04
  12 F= -.11036015E+04 E0= -.11036015E+04  d E =-.110360E+04
  13 F= -.11036140E+04 E0= -.11036140E+04  d E =-.110361E+04
  14 F= -.11036049E+04 E0= -.11036049E+04  d E =-.110360E+04
  15 F= -.11036166E+04 E0= -.11036166E+04  d E =-.110362E+04
  16 F= -.11036092E+04 E0= -.11036092E+04  d E =-.110361E+04
  17 F= -.11036187E+04 E0= -.11036187E+04  d E =-.110362E+04
  18 F= -.11036157E+04 E0= -.11036157E+04  d E =-.110362E+04
  19 F= -.11036209E+04 E0= -.11036209E+04  d E =-.110362E+04
  20 F= -.11036179E+04 E0= -.11036179E+04  d E =-.110362E+04
  21 F= -.11036227E+04 E0= -.11036227E+04  d E =-.110362E+04
  22 F= -.11036190E+04 E0= -.11036190E+04  d E =-.110362E+04
  23 F= -.11036247E+04 E0= -.11036247E+04  d E =-.110362E+04
  24 F= -.11036186E+04 E0= -.11036186E+04  d E =-.110362E+04
  25 F= -.11036274E+04 E0= -.11036274E+04  d E =-.110363E+04
  26 F= -.11036233E+04 E0= -.11036233E+04  d E =-.110362E+04
  27 F= -.11036303E+04 E0= -.11036303E+04  d E =-.110363E+04
  28 F= -.11036240E+04 E0= -.11036240E+04  d E =-.110362E+04
  29 F= -.11036329E+04 E0= -.11036329E+04  d E =-.110363E+04
  30 F= -.11036302E+04 E0= -.11036302E+04  d E =-.110363E+04
  31 F= -.11036353E+04 E0= -.11036353E+04  d E =-.110364E+04
  32 F= -.11036291E+04 E0= -.11036291E+04  d E =-.110363E+04
  33 F= -.11036380E+04 E0= -.11036380E+04  d E =-.110364E+04
  34 F= -.11036321E+04 E0= -.11036321E+04  d E =-.110363E+04
  35 F= -.11036405E+04 E0= -.11036405E+04  d E =-.110364E+04
  36 F= -.11036350E+04 E0= -.11036350E+04  d E =-.110363E+04
  37 F= -.11036433E+04 E0= -.11036433E+04  d E =-.110364E+04
  38 F= -.11036352E+04 E0= -.11036352E+04  d E =-.110364E+04
  39 F= -.11036454E+04 E0= -.11036454E+04  d E =-.110365E+04
  40 F= -.11036370E+04 E0= -.11036370E+04  d E =-.110364E+04
  41 F= -.11036470E+04 E0= -.11036470E+04  d E =-.110365E+04
  42 F= -.11036391E+04 E0= -.11036391E+04  d E =-.110364E+04
  43 F= -.11036507E+04 E0= -.11036507E+04  d E =-.110365E+04
  44 F= -.11036476E+04 E0= -.11036476E+04  d E =-.110365E+04
  45 F= -.11036541E+04 E0= -.11036541E+04  d E =-.110365E+04
  46 F= -.11036480E+04 E0= -.11036480E+04  d E =-.110365E+04
  47 F= -.11036582E+04 E0= -.11036582E+04  d E =-.110366E+04
  48 F= -.11036508E+04 E0= -.11036508E+04  d E =-.110365E+04
  49 F= -.11036622E+04 E0= -.11036622E+04  d E =-.110366E+04
  50 F= -.11036529E+04 E0= -.11036529E+04  d E =-.110365E+04
  51 F= -.11036652E+04 E0= -.11036652E+04  d E =-.110367E+04
  52 F= -.11036533E+04 E0= -.11036533E+04  d E =-.110365E+04
  53 F= -.11036701E+04 E0= -.11036701E+04  d E =-.110367E+04
  54 F= -.11036628E+04 E0= -.11036628E+04  d E =-.110366E+04
  55 F= -.11036739E+04 E0= -.11036739E+04  d E =-.110367E+04
  56 F= -.11036655E+04 E0= -.11036655E+04  d E =-.110367E+04
  57 F= -.11036806E+04 E0= -.11036806E+04  d E =-.110368E+04
  58 F= -.11036746E+04 E0= -.11036746E+04  d E =-.110367E+04
  59 F= -.11036827E+04 E0= -.11036827E+04  d E =-.110368E+04
   1 F= -.11036827E+04 E0= -.11036827E+04  d E =-.238433E-24

       N       E                     dE             d eps       ncg     rms          rms(c)
DAV:   1    -0.110368277730E+04   -0.11037E+04   -0.12887E-03   608   0.937E-02    0.600E-02
DAV:   2    -0.110368266145E+04    0.11585E-03   -0.54568E-04   504   0.645E-02    0.174E-02
DAV:   3    -0.110368267751E+04   -0.16061E-04   -0.28851E-04   424   0.371E-02    0.109E-02
DAV:   4    -0.110368268235E+04   -0.48421E-05   -0.72406E-05   400   0.271E-02
   1 F= -.11036827E+04 E0= -.11036827E+04  d E =-.238433E-24

  free  energy   TOTEN  =     -1103.68268235 eV
  energy  without entropy=    -1103.68268235  energy(sigma->0) =    -1103.68268235
```

At this charge every ion could keep its nominal one. It started from the perfect crystal's positions, slightly shaken. In 61 steps F fell by 1.20 eV, E0 ended at −1103.6827 eV, and the largest force ended at 0.106 eV/Å. Its electrons are even in number, and this run had no unpaired spins. The relaxation and the second sampling of k took 130 min of wall time on 16 CPU cores.

Its atoms are O 1 to 47, F 48 to 56, K 57 to 80, Ca 81 to 84, Se 85 to 100 and Pb 101 to 104. These are the relaxed atoms nearest to the defect, and any others that moved far.

| Atom | From the defect (Å) | Offset x, y, z (Å) | Moved (Å) |
|---|---|---|---|
| F48 (the defect's) | 0.00 | 0.00 0.00 0.00 | 0.19 |
| Se87 | 1.92 | 1.22 0.00 −1.48 | 0.35 |
| O9 | 2.62 | 0.08 0.43 −2.59 | 0.18 |
| O11 | 2.63 | 1.96 1.41 −1.05 | 0.24 |
| K60 | 2.73 | −0.69 −2.29 1.32 | 0.07 |
| K61 | 2.92 | 1.57 0.86 2.30 | 0.10 |
| K79 | 3.11 | −2.73 0.06 −1.50 | 0.11 |
| K59 | 3.14 | −0.47 3.09 −0.29 | 0.18 |
| Se93 | 3.18 | −2.29 0.52 2.14 | 0.15 |
| O29 | 3.23 | −1.11 1.63 2.56 | 0.30 |
| O2 | 3.60 | 0.13 −3.40 −1.20 | 0.21 |
| O27 | 3.67 | −3.27 1.33 1.00 | 0.07 |
| Se86 | 3.74 | −0.98 −2.75 −2.33 | 0.17 |
| Se88 | 3.87 | 2.94 −2.34 0.93 | 0.11 |
| O22 | 4.44 | 2.84 −0.44 −3.38 | 0.30 |
| O31 | 5.00 | −3.44 −2.64 2.48 | 0.32 |
| K77 | 5.05 | −0.14 3.91 3.19 | 0.30 |
| K65 | 6.05 | −1.92 −4.42 3.65 | 0.37 |
| O13 | 6.38 | 0.38 −3.11 5.56 | 0.42 |
| O30 | 6.41 | −5.25 −3.58 0.81 | 0.36 |
| O15 | 6.72 | 3.28 0.49 −5.85 | 0.36 |
| K78 | 7.59 | 6.33 2.37 −3.45 | 0.31 |
| K63 | 8.45 | −1.67 −3.93 7.29 | 0.32 |

VASP's levels round the last filled one were these, in eV.

```
 k-point     1 :       0.2300   -0.2300    0.3330
  band No.  band energies     occupation
    347      -0.7722      2.00000
    348      -0.7509      2.00000
    349      -0.7234      2.00000
    350      -0.6481      2.00000
    351      -0.5954      2.00000
    352      -0.5060      2.00000
    353       2.7148      0.00000
    354       3.7928      0.00000
    355       4.0314      0.00000
    356       4.1338      0.00000
    357       4.1712      0.00000
    358       4.2269      0.00000
```

The mean potential at the atoms differs from the perfect cell's so that +0.015 eV is added to each, and the perfect cell's highest filled level, −0.549 eV, is taken away. The shares are from VASP's projections on the atoms.

| Band | Level (eV) | Filling | Atoms spanned | Largest shares |
|---|---|---|---|---|
| 352 | 0.06 | 1.00 | 24.1 | O3 9%, Pb102 9%, Pb104 7% |
| 353 | 3.28 | 0.00 | 3.4 | Se87 50%, F48 14%, O11 9% |

VASP's potentials at the atoms were these, in eV.

```
       1 -77.6831       2 -77.8368       3 -77.8012       4 -77.8143       5 -77.6254
       6 -77.7673       7 -77.8823       8 -77.6032       9 -78.9688      10 -77.9794
      11 -79.0133      12 -78.0125      13 -77.9060      14 -77.9487      15 -78.0898
      16 -78.0236      17 -78.1507      18 -77.8488      19 -77.6818      20 -77.7907
      21 -77.7821      22 -78.0466      23 -77.9244      24 -77.7023      25 -77.8678
      26 -77.7675      27 -77.7932      28 -77.5858      29 -77.6664      30 -77.7858
      31 -77.8578      32 -77.5814      33 -77.8762      34 -77.9663      35 -77.7484
      36 -78.0137      37 -77.9047      38 -78.0311      39 -78.0017      40 -77.7484
      41 -78.2142      42 -77.7344      43 -77.6017      44 -77.6857      45 -77.6208
      46 -77.9212      47 -77.7937      48 -84.2634      49 -82.0453      50 -82.0016
      51 -82.3261      52 -82.1835      53 -81.9914      54 -82.0667      55 -82.2046
      56 -82.3026      57 -15.4746      58 -15.0007      59 -15.5546      60 -15.3084
      61 -15.2247      62 -15.4747      63 -15.4077      64 -15.2040      65 -14.7658
      66 -14.8740      67 -15.0839      68 -15.4340      69 -15.4254      70 -15.1840
      71 -15.3346      72 -15.1256      73 -14.9378      74 -15.5198      75 -15.3605
      76 -15.4028      77 -14.7713      78 -14.7243      79 -15.4398      80 -15.2431
      81 -50.5363      82 -50.6615      83 -50.4916      84 -50.5502      85 -64.1076
      86 -64.1551      87 -65.4899      88 -64.1412      89 -64.2887      90 -64.2663
      91 -64.1794      92 -64.4978      93 -64.1252      94 -64.1844      95 -64.1378
      96 -64.1107      97 -64.2536      98 -64.1098      99 -64.0597     100 -64.4028
     101-102.1669     102-101.9073     103-101.9306     104-101.9395
```

The point-charge model gives +0.127 eV for the images. Beyond 4.92 Å the 75 far atoms' potentials differ from the model's by +0.008 V, with a scatter of 0.076 V. So E_corr = 0.127 − (+1)(0.008) = +0.119 eV.

E_defect − E_perfect = −1103.6827 − (−1104.6211) = 0.938 eV.

With the second sampling of k the same atoms gave this.

```
   1 F= -.11036815E+04 E0= -.11036815E+04  d E =-.102819E-17
```

There the difference is −1103.6815 − (−1104.6315) = 0.950 eV. The error bar is √(0.012² + 0.076² + 0.031²), which is rounded to 0.08 eV.

Against the pure elements, with E_F = 0, E_f = 0.938 + (0.119) + (−5.676) − (−2.857) + (+1)(−1.049) = −2.81 ± 0.08 eV. It becomes −2.81 + (−1.28) − (−2.92) = −1.18 eV when F-rich and −2.81 + (−1.61) − (−3.54) = −0.87 eV when F-poor.

##### Charge +1, another start, from the atoms of charge 0

VASP printed this energy after each step of the relaxation, in eV, and then these last iterations.

```
   1 F= -.11022808E+04 E0= -.11022808E+04  d E =-.163395E-13
   1 F= -.11029398E+04 E0= -.11029398E+04  d E =-.110294E+04
   2 F= -.11032395E+04 E0= -.11032395E+04  d E =-.110324E+04
   3 F= -.11033528E+04 E0= -.11033528E+04  d E =-.110335E+04
   4 F= -.11032482E+04 E0= -.11032482E+04  d E =-.110325E+04
   5 F= -.11035123E+04 E0= -.11035123E+04  d E =-.110351E+04
   6 F= -.11035923E+04 E0= -.11035923E+04  d E =-.110359E+04
   7 F= -.11035971E+04 E0= -.11035971E+04  d E =-.110360E+04
   8 F= -.11036035E+04 E0= -.11036035E+04  d E =-.110360E+04
   9 F= -.11036200E+04 E0= -.11036200E+04  d E =-.110362E+04
  10 F= -.11036153E+04 E0= -.11036153E+04  d E =-.110362E+04
  11 F= -.11036276E+04 E0= -.11036276E+04  d E =-.110363E+04
  12 F= -.11036253E+04 E0= -.11036253E+04  d E =-.110363E+04
  13 F= -.11036370E+04 E0= -.11036370E+04  d E =-.110364E+04
  14 F= -.11036287E+04 E0= -.11036287E+04  d E =-.110363E+04
  15 F= -.11036399E+04 E0= -.11036399E+04  d E =-.110364E+04
  16 F= -.11036305E+04 E0= -.11036305E+04  d E =-.110363E+04
  17 F= -.11036426E+04 E0= -.11036426E+04  d E =-.110364E+04
  18 F= -.11036333E+04 E0= -.11036333E+04  d E =-.110363E+04
  19 F= -.11036443E+04 E0= -.11036443E+04  d E =-.110364E+04
  20 F= -.11036383E+04 E0= -.11036383E+04  d E =-.110364E+04
  21 F= -.11036447E+04 E0= -.11036447E+04  d E =-.110364E+04
   1 F= -.11036420E+04 E0= -.11036420E+04  d E =-.316172E-19

       N       E                     dE             d eps       ncg     rms          rms(c)
...
DAV:   3    -0.110364449919E+04    0.73305E-01   -0.19101E-01   792   0.139E+00    0.529E-01
DAV:   4    -0.110364467339E+04   -0.17420E-03   -0.10257E-01   856   0.790E-01    0.386E-01
DAV:   5    -0.110364293951E+04    0.17339E-02   -0.23490E-02   848   0.377E-01    0.156E-01
DAV:   6    -0.110364259936E+04    0.34015E-03   -0.29385E-03   784   0.151E-01    0.105E-01
DAV:   7    -0.110364212011E+04    0.47925E-03   -0.12008E-03   656   0.147E-01    0.356E-02
DAV:   8    -0.110364204739E+04    0.72720E-04   -0.68148E-04   520   0.898E-02
   1 F= -.11036420E+04 E0= -.11036420E+04  d E =-.316172E-19

  free  energy   TOTEN  =     -1103.64204739 eV
  energy  without entropy=    -1103.64204739  energy(sigma->0) =    -1103.64204739
```

At this charge every ion could keep its nominal one. It started from an earlier relaxed structure of charge 0, whose atoms had ended in other places. In 23 steps F fell by 1.36 eV, E0 ended at −1103.6420 eV, and the largest force ended at 0.126 eV/Å. Its electrons are even in number, and this run had no unpaired spins. The relaxation and the second sampling of k took 21 min of wall time on 16 CPU cores.

Its atoms are O 1 to 47, F 48 to 56, K 57 to 80, Ca 81 to 84, Se 85 to 100 and Pb 101 to 104. These are the relaxed atoms nearest to the defect, and any others that moved far.

| Atom | From the defect (Å) | Offset x, y, z (Å) | Moved (Å) |
|---|---|---|---|
| F48 (the defect's) | 0.00 | 0.00 0.00 0.00 | 0.32 |
| Se87 | 1.91 | 1.09 0.07 −1.56 | 0.28 |
| O9 | 2.59 | −0.20 −0.05 −2.58 | 0.29 |
| O11 | 2.65 | 1.42 1.69 −1.47 | 0.32 |
| K61 | 2.72 | 1.32 0.86 2.21 | 0.16 |
| K60 | 2.74 | −0.85 −2.41 1.01 | 0.05 |
| Se93 | 3.12 | −2.29 0.65 2.02 | 0.17 |
| K59 | 3.34 | −0.74 3.25 −0.19 | 0.31 |
| K79 | 3.38 | −2.94 0.00 −1.68 | 0.13 |
| O29 | 3.38 | −1.30 1.96 2.43 | 0.17 |
| O27 | 3.69 | −3.35 1.30 0.85 | 0.16 |
| Se88 | 3.69 | 2.78 −2.26 0.87 | 0.15 |
| O3 | 3.75 | 0.97 −1.69 3.21 | 0.02 |
| O2 | 3.96 | −0.26 −3.64 −1.55 | 0.11 |
| O6 | 4.21 | 1.91 −3.70 0.65 | 0.32 |
| O22 | 4.49 | 2.61 −0.41 −3.62 | 0.38 |
| K66 | 4.50 | −1.18 2.25 −3.71 | 0.30 |
| O41 | 5.03 | −2.17 −0.07 −4.54 | 0.31 |
| K77 | 5.19 | 0.13 3.93 3.38 | 0.33 |
| O39 | 7.53 | −4.12 0.28 −6.30 | 0.45 |
| O37 | 7.91 | 2.51 5.27 5.34 | 0.35 |

VASP's levels round the last filled one were these, in eV.

```
 k-point     1 :       0.2300   -0.2300    0.3330
  band No.  band energies     occupation
    347      -0.7913      2.00000
    348      -0.7603      2.00000
    349      -0.7268      2.00000
    350      -0.6611      2.00000
    351      -0.6147      2.00000
    352      -0.5128      2.00000
    353       2.6186      0.00000
    354       3.7690      0.00000
    355       4.0032      0.00000
    356       4.1506      0.00000
    357       4.1886      0.00000
    358       4.2096      0.00000
```

The mean potential at the atoms differs from the perfect cell's so that +0.012 eV is added to each, and the perfect cell's highest filled level, −0.549 eV, is taken away. The shares are from VASP's projections on the atoms.

| Band | Level (eV) | Filling | Atoms spanned | Largest shares |
|---|---|---|---|---|
| 352 | 0.05 | 1.00 | 20.8 | Pb104 12%, O26 10%, O44 6% |
| 353 | 3.18 | 0.00 | 3.4 | Se87 50%, F48 15%, O11 10% |

VASP's potentials at the atoms were these, in eV.

```
       1 -77.6683       2 -77.8327       3 -77.7890       4 -77.8144       5 -77.6455
       6 -77.7655       7 -77.8967       8 -77.6063       9 -79.0285      10 -77.9544
      11 -79.0706      12 -78.0267      13 -77.9117      14 -78.0197      15 -78.0507
      16 -78.1076      17 -78.1111      18 -77.7492      19 -77.6082      20 -77.6909
      21 -77.8548      22 -77.9858      23 -78.0177      24 -77.6856      25 -77.8317
      26 -77.7574      27 -77.8425      28 -77.5855      29 -77.6967      30 -77.7732
      31 -77.8797      32 -77.5847      33 -77.8777      34 -78.0567      35 -77.7570
      36 -77.9947      37 -77.8852      38 -77.9619      39 -78.0217      40 -77.6412
      41 -78.2518      42 -77.8108      43 -77.6423      44 -77.7662      45 -77.5383
      46 -77.9192      47 -77.6907      48 -84.3871      49 -81.9673      50 -82.0614
      51 -82.2116      52 -82.2921      53 -82.0792      54 -81.9969      55 -82.2986
      56 -82.1981      57 -15.4842      58 -15.1923      59 -15.5001      60 -15.2674
      61 -15.0956      62 -15.4425      63 -15.3991      64 -15.3354      65 -14.6952
      66 -14.8727      67 -15.0733      68 -15.1858      69 -15.4385      70 -15.0140
      71 -15.3347      72 -15.1660      73 -15.0596      74 -15.4604      75 -15.4198
      76 -15.2200      77 -14.8115      78 -14.8178      79 -15.3158      80 -15.3622
      81 -50.5527      82 -50.5205      83 -50.4466      84 -50.7002      85 -64.1199
      86 -64.1621      87 -65.5536      88 -64.1347      89 -64.2743      90 -64.3572
      91 -64.0765      92 -64.4595      93 -64.1934      94 -64.1406      95 -64.1218
      96 -64.1277      97 -64.2625      98 -64.0197      99 -64.1267     100 -64.4148
     101-102.1523     102-101.9456     103-101.9807     104-101.8998
```

The point-charge model gives +0.127 eV for the images. Beyond 4.92 Å the 75 far atoms' potentials differ from the model's by +0.004 V, with a scatter of 0.089 V. So E_corr = 0.127 − (+1)(0.004) = +0.123 eV.

E_defect − E_perfect = −1103.6420 − (−1104.6211) = 0.979 eV.

With the second sampling of k the same atoms gave this.

```
   1 F= -.11036388E+04 E0= -.11036388E+04  d E =-.193636E-18
```

There the difference is −1103.6388 − (−1104.6315) = 0.993 eV. The error bar is √(0.014² + 0.089² + 0.006²), which is rounded to 0.09 eV.

Against the pure elements, with E_F = 0, E_f = 0.979 + (0.123) + (−5.676) − (−2.857) + (+1)(−1.049) = −2.77 ± 0.09 eV. It becomes −2.77 + (−1.28) − (−2.92) = −1.13 eV when F-rich and −2.77 + (−1.61) − (−3.54) = −0.83 eV when F-poor. The first start shown for this charge has a formation energy lower by 0.045 eV, and that one counts.

##### Charge 0

VASP printed this energy after each step of the relaxation, in eV, and then these last iterations.

```
   1 F= -.11004310E+04 E0= -.11004310E+04  d E =-.664903E-18  mag=     1.0000
   1 F= -.11014984E+04 E0= -.11014984E+04  d E =-.110150E+04  mag=     1.0000
   2 F= -.11018520E+04 E0= -.11018520E+04  d E =-.110185E+04  mag=     1.0000
   3 F= -.11019546E+04 E0= -.11019546E+04  d E =-.110195E+04  mag=     1.0000
   4 F= -.11019975E+04 E0= -.11019975E+04  d E =-.110200E+04  mag=     1.0000
   5 F= -.11020220E+04 E0= -.11020220E+04  d E =-.110202E+04  mag=     1.0000
   6 F= -.11020625E+04 E0= -.11020625E+04  d E =-.110206E+04  mag=     1.0000
   7 F= -.11020492E+04 E0= -.11020492E+04  d E =-.110205E+04  mag=     1.0000
   8 F= -.11020717E+04 E0= -.11020717E+04  d E =-.110207E+04  mag=     1.0000
   9 F= -.11020557E+04 E0= -.11020557E+04  d E =-.110206E+04  mag=     1.0000
  10 F= -.11020892E+04 E0= -.11020892E+04  d E =-.110209E+04  mag=     1.0000
  11 F= -.11020694E+04 E0= -.11020694E+04  d E =-.110207E+04  mag=     1.0000
  12 F= -.11020939E+04 E0= -.11020939E+04  d E =-.110209E+04  mag=     1.0000
  13 F= -.11020725E+04 E0= -.11020725E+04  d E =-.110207E+04  mag=     1.0000
  14 F= -.11021017E+04 E0= -.11021017E+04  d E =-.110210E+04  mag=     1.0000
  15 F= -.11020937E+04 E0= -.11020937E+04  d E =-.110209E+04  mag=     1.0000
  16 F= -.11021045E+04 E0= -.11021045E+04  d E =-.110210E+04  mag=     1.0000
  17 F= -.11020902E+04 E0= -.11020902E+04  d E =-.110209E+04  mag=     1.0000
  18 F= -.11021072E+04 E0= -.11021072E+04  d E =-.110211E+04  mag=     1.0000
  19 F= -.11020727E+04 E0= -.11020727E+04  d E =-.110207E+04  mag=     1.0000
  20 F= -.11021118E+04 E0= -.11021118E+04  d E =-.110211E+04  mag=     1.0000
  21 F= -.11021067E+04 E0= -.11021067E+04  d E =-.110211E+04  mag=     1.0000
  22 F= -.11021162E+04 E0= -.11021162E+04  d E =-.110212E+04  mag=     1.0000
  23 F= -.11021108E+04 E0= -.11021108E+04  d E =-.110211E+04  mag=     1.0000
  24 F= -.11021233E+04 E0= -.11021233E+04  d E =-.110212E+04  mag=     1.0000
  25 F= -.11020559E+04 E0= -.11020559E+04  d E =-.110206E+04  mag=     1.0000
  26 F= -.11021299E+04 E0= -.11021299E+04  d E =-.110213E+04  mag=     1.0000
  27 F= -.11021251E+04 E0= -.11021251E+04  d E =-.110213E+04  mag=     1.0000
  28 F= -.11021363E+04 E0= -.11021363E+04  d E =-.110214E+04  mag=     1.0000
  29 F= -.11021356E+04 E0= -.11021356E+04  d E =-.110214E+04  mag=     1.0000
  30 F= -.11021440E+04 E0= -.11021440E+04  d E =-.110214E+04  mag=     1.0000
  31 F= -.11021458E+04 E0= -.11021458E+04  d E =-.110215E+04  mag=     1.0000
  32 F= -.11021516E+04 E0= -.11021516E+04  d E =-.110215E+04  mag=     1.0000
  33 F= -.11021500E+04 E0= -.11021500E+04  d E =-.110215E+04  mag=     1.0000
  34 F= -.11021601E+04 E0= -.11021601E+04  d E =-.110216E+04  mag=     1.0000
  35 F= -.11021568E+04 E0= -.11021568E+04  d E =-.110216E+04  mag=     1.0000
  36 F= -.11021658E+04 E0= -.11021658E+04  d E =-.110217E+04  mag=     1.0000
  37 F= -.11021579E+04 E0= -.11021579E+04  d E =-.110216E+04  mag=     1.0000
  38 F= -.11021706E+04 E0= -.11021706E+04  d E =-.110217E+04  mag=     1.0000
  39 F= -.11021577E+04 E0= -.11021577E+04  d E =-.110216E+04  mag=     1.0000
  40 F= -.11021774E+04 E0= -.11021774E+04  d E =-.110218E+04  mag=     1.0000
  41 F= -.11021471E+04 E0= -.11021471E+04  d E =-.110215E+04  mag=     1.0000
  42 F= -.11021815E+04 E0= -.11021815E+04  d E =-.110218E+04  mag=     1.0000
  43 F= -.11021856E+04 E0= -.11021856E+04  d E =-.110219E+04  mag=     1.0000
  44 F= -.11021858E+04 E0= -.11021858E+04  d E =-.110219E+04  mag=     1.0000
  45 F= -.11021825E+04 E0= -.11021825E+04  d E =-.110218E+04  mag=     1.0000
  46 F= -.11021888E+04 E0= -.11021888E+04  d E =-.110219E+04  mag=     1.0000
  47 F= -.11021644E+04 E0= -.11021644E+04  d E =-.110216E+04  mag=     1.0000
  48 F= -.11021893E+04 E0= -.11021893E+04  d E =-.110219E+04  mag=     1.0000
  49 F= -.11021873E+04 E0= -.11021873E+04  d E =-.110219E+04  mag=     1.0000
  50 F= -.11021723E+04 E0= -.11021723E+04  d E =-.110217E+04  mag=     1.0000
   1 F= -.11021729E+04 E0= -.11021729E+04  d E =-.650895E-11  mag=     1.0000
   1 F= -.11021898E+04 E0= -.11021898E+04  d E =-.835592E-55  mag=     1.0000

       N       E                     dE             d eps       ncg     rms          rms(c)
DAV:   1    -0.110218979132E+04   -0.11022E+04   -0.52040E-04   768   0.488E-02    0.105E-02
DAV:   2    -0.110218980143E+04   -0.10113E-04   -0.12736E-04   832   0.300E-02    0.106E-02
DAV:   3    -0.110218980698E+04   -0.55456E-05   -0.56813E-05   800   0.205E-02
   1 F= -.11021898E+04 E0= -.11021898E+04  d E =-.835592E-55  mag=     1.0000

  free  energy   TOTEN  =     -1102.18980698 eV
  energy  without entropy=    -1102.18980698  energy(sigma->0) =    -1102.18980698
```

It has 1 electron more than the nominal charges would give. It started from PET-MAD's structure, with the bonds round one or two ions bent to hold the extra charge, slightly shaken. In 53 steps F fell by 1.76 eV, E0 ended at −1102.1898 eV, and the largest force ended at 0.186 eV/Å. The cell's moment is 1.00 μB. The relaxation and the second sampling of k took 71 min of wall time on 16 CPU cores.

Its atoms are O 1 to 47, F 48 to 56, K 57 to 80, Ca 81 to 84, Se 85 to 100 and Pb 101 to 104. These are the relaxed atoms nearest to the defect, and any others that moved far or hold much spin, with the moments that VASP found in their spheres.

| Atom | From the defect (Å) | Offset x, y, z (Å) | Moved (Å) | Moment (μB) |
|---|---|---|---|---|
| F48 (the defect's) | 0.00 | 0.00 0.00 0.00 | 0.67 | 0.06 |
| Se87 | 2.56 | 1.90 −0.30 −1.68 | 0.32 | 0.39 |
| Se93 | 2.57 | −1.66 0.33 1.93 | 0.21 | 0.00 |
| K79 | 2.71 | −2.06 −0.35 −1.73 | 0.14 | 0.00 |
| K61 | 2.72 | 1.91 0.47 1.87 | 0.12 | 0.00 |
| K59 | 2.73 | −0.08 2.71 −0.27 | 0.31 | 0.00 |
| K60 | 2.73 | −0.14 −2.62 0.76 | 0.12 | 0.00 |
| O9 | 2.92 | 0.65 −0.55 −2.79 | 0.40 | 0.10 |
| O29 | 3.00 | −0.70 1.64 2.42 | 0.30 | 0.00 |
| O11 | 3.01 | 2.10 1.39 −1.65 | 0.39 | 0.14 |
| O27 | 3.02 | −2.73 1.01 0.79 | 0.24 | 0.00 |
| F54 | 3.81 | −2.16 2.34 −2.09 | 0.09 | 0.00 |
| F53 | 3.97 | 2.25 3.06 1.17 | 0.06 | 0.00 |
| O3 | 4.01 | 1.69 −2.04 3.01 | 0.03 | 0.00 |
| K66 | 4.21 | −0.36 1.84 −3.78 | 0.45 | 0.00 |
| O6 | 4.87 | 2.64 −4.07 0.47 | 0.32 | 0.00 |
| K77 | 4.89 | 0.86 3.57 3.23 | 0.36 | 0.00 |
| O41 | 4.92 | −1.42 −0.38 −4.70 | 0.34 | 0.00 |
| O13 | 6.33 | 1.24 −2.98 5.44 | 0.33 | 0.00 |
| O39 | 7.27 | −3.42 −0.08 −6.42 | 0.42 | 0.00 |
| K75 | 7.56 | −1.21 1.30 −7.35 | 0.35 | 0.00 |
| O37 | 7.81 | 3.21 4.90 5.16 | 0.36 | 0.00 |

VASP's levels round the last filled one were these, in eV.

```
 spin component 1
 k-point     1 :       0.2300   -0.2300    0.3330
  band No.  band energies     occupation
    348      -0.7789      1.00000
    349      -0.7158      1.00000
    350      -0.6711      1.00000
    351      -0.5975      1.00000
    352      -0.5344      1.00000
    353       0.6999      1.00000
    354       3.8293      0.00000
    355       3.9690      0.00000
    356       4.0623      0.00000
    357       4.1415      0.00000
    358       4.1862      0.00000
    359       4.2254      0.00000
 spin component 2
 k-point     1 :       0.2300   -0.2300    0.3330
  band No.  band energies     occupation
    347      -0.8174      1.00000
    348      -0.7775      1.00000
    349      -0.7084      1.00000
    350      -0.6625      1.00000
    351      -0.5857      1.00000
    352      -0.5231      1.00000
    353       2.0337      0.00000
    354       3.8503      0.00000
    355       4.0077      0.00000
    356       4.1234      0.00000
    357       4.1734      0.00000
    358       4.2346      0.00000
```

The mean potential at the atoms differs from the perfect cell's so that +0.013 eV is added to each, and the perfect cell's highest filled level, −0.549 eV, is taken away. The shares are from VASP's projections on the atoms.

| Spin | Band | Level (eV) | Filling | Atoms spanned | Largest shares |
|---|---|---|---|---|---|
| up | 353 | 1.26 | 1.00 | 3.7 | Se87 46%, O11 17%, O9 15% |
| up | 354 | 4.39 | 0.00 | 38.4 | Pb101 8%, Se100 5%, Se92 4% |
| down | 352 | 0.04 | 1.00 | 23.8 | O34 10%, Pb104 8%, Se93 6% |
| down | 353 | 2.60 | 0.00 | 3.1 | Se87 52%, O11 16%, O9 12% |

E_defect − E_perfect = −1102.1898 − (−1104.6211) = 2.431 eV.

With the second sampling of k the same atoms gave this.

```
   1 F= -.11021945E+04 E0= -.11021945E+04  d E =-.317874E-14  mag=     1.0000
```

There the difference is −1102.1945 − (−1104.6315) = 2.437 eV. The error bar is √(0.006² + 0.006²), which is rounded to 0.01 eV.

Against the pure elements, with E_F = 0, E_f = 2.431 + (−5.676) − (−2.857) = −0.39 ± 0.01 eV. It becomes −0.39 + (−1.28) − (−2.92) = 1.25 eV when F-rich and −0.39 + (−1.61) − (−3.54) = 1.55 eV when F-poor.

##### Charge 0, another start, from the atoms of charge +1

VASP printed this energy after each step of the relaxation, in eV, and then these last iterations.

```
   1 F= -.11004299E+04 E0= -.11004299E+04  d E =-.708608E-09  mag=     1.0000
   1 F= -.11015082E+04 E0= -.11015082E+04  d E =-.110151E+04  mag=     1.0000
   2 F= -.11018519E+04 E0= -.11018519E+04  d E =-.110185E+04  mag=     1.0000
   3 F= -.11019085E+04 E0= -.11019085E+04  d E =-.110191E+04  mag=     1.0000
   4 F= -.11020150E+04 E0= -.11020150E+04  d E =-.110202E+04  mag=     1.0000
   5 F= -.11019817E+04 E0= -.11019817E+04  d E =-.110198E+04  mag=     1.0000
   6 F= -.11020821E+04 E0= -.11020821E+04  d E =-.110208E+04  mag=     1.0000
   7 F= -.11020374E+04 E0= -.11020374E+04  d E =-.110204E+04  mag=     1.0000
   8 F= -.11021051E+04 E0= -.11021051E+04  d E =-.110211E+04  mag=     1.0000
   9 F= -.11021110E+04 E0= -.11021110E+04  d E =-.110211E+04  mag=     1.0000
  10 F= -.11021171E+04 E0= -.11021171E+04  d E =-.110212E+04  mag=     1.0000
  11 F= -.11021080E+04 E0= -.11021080E+04  d E =-.110211E+04  mag=     1.0000
  12 F= -.11021199E+04 E0= -.11021199E+04  d E =-.110212E+04  mag=     1.0000
  13 F= -.11020906E+04 E0= -.11020906E+04  d E =-.110209E+04  mag=     1.0000
  14 F= -.11021262E+04 E0= -.11021262E+04  d E =-.110213E+04  mag=     1.0000
  15 F= -.11021170E+04 E0= -.11021170E+04  d E =-.110212E+04  mag=     1.0000
  16 F= -.11021271E+04 E0= -.11021271E+04  d E =-.110213E+04  mag=     1.0000
  17 F= -.11020963E+04 E0= -.11020963E+04  d E =-.110210E+04  mag=     1.0000
  18 F= -.11021293E+04 E0= -.11021293E+04  d E =-.110213E+04  mag=     1.0000
  19 F= -.11021210E+04 E0= -.11021210E+04  d E =-.110212E+04  mag=     1.0000
  20 F= -.11021279E+04 E0= -.11021279E+04  d E =-.110213E+04  mag=     1.0000
  21 F= -.11021170E+04 E0= -.11021170E+04  d E =-.110212E+04  mag=     1.0000
   1 F= -.11021175E+04 E0= -.11021175E+04  d E =-.356825E-22  mag=     1.0000

       N       E                     dE             d eps       ncg     rms          rms(c)
DAV:   1    -0.110211754664E+04   -0.11021E+04   -0.65724E-05   784   0.223E-02    0.691E-03
DAV:   2    -0.110211754851E+04   -0.18716E-05   -0.16802E-05   784   0.128E-02    0.793E-03
DAV:   3    -0.110211754894E+04   -0.42656E-06   -0.65184E-06   784   0.684E-03
   1 F= -.11021175E+04 E0= -.11021175E+04  d E =-.356825E-22  mag=     1.0000

  free  energy   TOTEN  =     -1102.11754894 eV
  energy  without entropy=    -1102.11754894  energy(sigma->0) =    -1102.11754894
```

It has 1 electron more than the nominal charges would give. It started from an earlier relaxed structure of charge +1, whose atoms had ended in other places. In 23 steps F fell by 1.69 eV, E0 ended at −1102.1175 eV, and the largest force ended at 0.255 eV/Å. The cell's moment is 1.00 μB. The relaxation and the second sampling of k took 123 min of wall time on 16 CPU cores.

Its atoms are O 1 to 47, F 48 to 56, K 57 to 80, Ca 81 to 84, Se 85 to 100 and Pb 101 to 104. These are the relaxed atoms nearest to the defect, and any others that moved far or hold much spin, with the moments that VASP found in their spheres.

| Atom | From the defect (Å) | Offset x, y, z (Å) | Moved (Å) | Moment (μB) |
|---|---|---|---|---|
| F48 (the defect's) | 0.00 | 0.00 0.00 0.00 | 0.63 | 0.06 |
| Se87 | 2.58 | 1.87 −0.41 −1.74 | 0.31 | 0.41 |
| Se93 | 2.60 | −1.78 0.24 1.88 | 0.18 | 0.00 |
| K79 | 2.66 | −2.00 −0.28 −1.73 | 0.04 | 0.00 |
| K60 | 2.67 | −0.11 −2.50 0.93 | 0.11 | 0.00 |
| K59 | 2.69 | 0.10 2.63 −0.56 | 0.17 | 0.00 |
| K61 | 2.77 | 2.00 0.52 1.85 | 0.16 | 0.00 |
| O29 | 2.88 | −0.72 1.43 2.40 | 0.23 | 0.00 |
| O11 | 3.05 | 2.52 1.11 −1.33 | 0.20 | 0.13 |
| O27 | 3.07 | −2.81 1.00 0.74 | 0.15 | 0.00 |
| O9 | 3.07 | 0.76 −0.04 −2.98 | 0.14 | 0.11 |
| O32 | 3.73 | −2.60 −2.64 −0.47 | 0.15 | 0.00 |
| F54 | 3.86 | −2.17 2.40 −2.11 | 0.06 | 0.00 |
| F53 | 3.99 | 2.23 3.10 1.14 | 0.11 | 0.00 |
| O35 | 5.55 | −5.12 1.44 −1.59 | 0.32 | 0.00 |
| K65 | 5.93 | −1.33 −4.75 3.28 | 0.33 | 0.00 |
| O30 | 6.14 | −4.66 −3.96 0.52 | 0.34 | 0.00 |
| O13 | 6.33 | 1.05 −3.41 5.23 | 0.36 | 0.00 |
| O17 | 7.59 | 5.97 −0.22 −4.69 | 0.41 | 0.00 |
| O15 | 7.59 | 4.01 −0.02 −6.45 | 0.55 | 0.00 |
| K78 | 7.89 | −2.62 −6.42 −3.78 | 0.35 | 0.00 |
| O42 | 8.23 | 3.55 3.24 −6.68 | 0.32 | 0.00 |
| O37 | 8.61 | 3.53 5.56 5.54 | 0.30 | 0.00 |

VASP's levels round the last filled one were these, in eV.

```
 spin component 1
 k-point     1 :       0.2300   -0.2300    0.3330
  band No.  band energies     occupation
    348      -0.7886      1.00000
    349      -0.7218      1.00000
    350      -0.6298      1.00000
    351      -0.6151      1.00000
    352      -0.5483      1.00000
    353       0.7997      1.00000
    354       3.8096      0.00000
    355       3.9743      0.00000
    356       4.0592      0.00000
    357       4.1478      0.00000
    358       4.1719      0.00000
    359       4.2315      0.00000
 spin component 2
 k-point     1 :       0.2300   -0.2300    0.3330
  band No.  band energies     occupation
    347      -0.8091      1.00000
    348      -0.7866      1.00000
    349      -0.7139      1.00000
    350      -0.6268      1.00000
    351      -0.6018      1.00000
    352      -0.5415      1.00000
    353       2.1377      0.00000
    354       3.8451      0.00000
    355       4.0034      0.00000
    356       4.1256      0.00000
    357       4.1891      0.00000
    358       4.2166      0.00000
```

The mean potential at the atoms differs from the perfect cell's so that +0.012 eV is added to each, and the perfect cell's highest filled level, −0.549 eV, is taken away. The shares are from VASP's projections on the atoms.

| Spin | Band | Level (eV) | Filling | Atoms spanned | Largest shares |
|---|---|---|---|---|---|
| up | 353 | 1.36 | 1.00 | 3.6 | Se87 47%, O11 16%, O9 15% |
| up | 354 | 4.37 | 0.00 | 31.1 | Se87 8%, Pb101 8%, Se100 6% |
| down | 352 | 0.02 | 1.00 | 29.6 | Pb104 8%, O34 7%, O40 6% |
| down | 353 | 2.70 | 0.00 | 3.1 | Se87 53%, O11 15%, O9 13% |

E_defect − E_perfect = −1102.1175 − (−1104.6211) = 2.504 eV.

With the second sampling of k the same atoms gave this.

```
   1 F= -.11021197E+04 E0= -.11021197E+04  d E =-.439503E-11  mag=     1.0000
```

There the difference is −1102.1197 − (−1104.6315) = 2.512 eV. The error bar is √(0.008² + 0.018²), which is rounded to 0.02 eV.

Against the pure elements, with E_F = 0, E_f = 2.504 + (−5.676) − (−2.857) = −0.32 ± 0.02 eV. It becomes −0.32 + (−1.28) − (−2.92) = 1.32 eV when F-rich and −0.32 + (−1.61) − (−3.54) = 1.62 eV when F-poor. The first start shown for this charge has a formation energy lower by 0.072 eV, and that one counts.

##### Charge −1

VASP printed this energy after each step of the relaxation, in eV, and then these last iterations.

```
   1 F= -.10954279E+04 E0= -.10954218E+04  d E =-.121216E-01
   1 F= -.10976596E+04 E0= -.10976596E+04  d E =-.109766E+04
   2 F= -.10989465E+04 E0= -.10989465E+04  d E =-.109895E+04
   3 F= -.10995829E+04 E0= -.10995829E+04  d E =-.109958E+04
   4 F= -.10999251E+04 E0= -.10999251E+04  d E =-.109993E+04
   5 F= -.10999594E+04 E0= -.10999594E+04  d E =-.109996E+04
   6 F= -.11000559E+04 E0= -.11000559E+04  d E =-.110006E+04
   7 F= -.11000723E+04 E0= -.11000723E+04  d E =-.110007E+04
   8 F= -.11001382E+04 E0= -.11001382E+04  d E =-.110014E+04
   9 F= -.11001250E+04 E0= -.11001250E+04  d E =-.110013E+04
  10 F= -.11002249E+04 E0= -.11002249E+04  d E =-.110022E+04
  11 F= -.11001804E+04 E0= -.11001804E+04  d E =-.110018E+04
  12 F= -.11002616E+04 E0= -.11002616E+04  d E =-.110026E+04
  13 F= -.11002522E+04 E0= -.11002522E+04  d E =-.110025E+04
  14 F= -.11002823E+04 E0= -.11002823E+04  d E =-.110028E+04
  15 F= -.11002638E+04 E0= -.11002638E+04  d E =-.110026E+04
  16 F= -.11003040E+04 E0= -.11003040E+04  d E =-.110030E+04
  17 F= -.11002845E+04 E0= -.11002845E+04  d E =-.110028E+04
  18 F= -.11003250E+04 E0= -.11003250E+04  d E =-.110033E+04
  19 F= -.11003008E+04 E0= -.11003008E+04  d E =-.110030E+04
  20 F= -.11003384E+04 E0= -.11003384E+04  d E =-.110034E+04
  21 F= -.11003540E+04 E0= -.11003540E+04  d E =-.110035E+04
  22 F= -.11003782E+04 E0= -.11003782E+04  d E =-.110038E+04
  23 F= -.11004014E+04 E0= -.11004014E+04  d E =-.110040E+04
  24 F= -.11003420E+04 E0= -.11003420E+04  d E =-.110034E+04
  25 F= -.11004157E+04 E0= -.11004157E+04  d E =-.110042E+04
  26 F= -.11004333E+04 E0= -.11004333E+04  d E =-.110043E+04
  27 F= -.11004299E+04 E0= -.11004299E+04  d E =-.110043E+04
  28 F= -.11004481E+04 E0= -.11004481E+04  d E =-.110045E+04
  29 F= -.11004359E+04 E0= -.11004359E+04  d E =-.110044E+04
  30 F= -.11004563E+04 E0= -.11004563E+04  d E =-.110046E+04
  31 F= -.11004333E+04 E0= -.11004333E+04  d E =-.110043E+04
  32 F= -.11004626E+04 E0= -.11004626E+04  d E =-.110046E+04
  33 F= -.11004604E+04 E0= -.11004604E+04  d E =-.110046E+04
  34 F= -.11004657E+04 E0= -.11004657E+04  d E =-.110047E+04
  35 F= -.11004587E+04 E0= -.11004587E+04  d E =-.110046E+04
  36 F= -.11004669E+04 E0= -.11004669E+04  d E =-.110047E+04
  37 F= -.11004623E+04 E0= -.11004623E+04  d E =-.110046E+04
  38 F= -.11004682E+04 E0= -.11004682E+04  d E =-.110047E+04
  39 F= -.11004643E+04 E0= -.11004643E+04  d E =-.110046E+04
   1 F= -.11004643E+04 E0= -.11004643E+04  d E =-.489558E-16

       N       E                     dE             d eps       ncg     rms          rms(c)
DAV:   1    -0.110046429316E+04   -0.11005E+04   -0.26312E-04   440   0.673E-02    0.218E-02
DAV:   2    -0.110046427900E+04    0.14164E-04   -0.11447E-04   400   0.353E-02    0.153E-02
DAV:   3    -0.110046427423E+04    0.47669E-05   -0.63193E-05   392   0.272E-02    0.571E-03
DAV:   4    -0.110046427760E+04   -0.33632E-05   -0.28749E-05   392   0.159E-02
   1 F= -.11004643E+04 E0= -.11004643E+04  d E =-.489558E-16

  free  energy   TOTEN  =     -1100.46427760 eV
  energy  without entropy=    -1100.46427760  energy(sigma->0) =    -1100.46427760
```

It has 2 electrons more than the nominal charges would give. It started from the perfect crystal's positions, slightly shaken. In 41 steps F fell by 5.04 eV, E0 ended at −1100.4643 eV, and the largest force ended at 0.212 eV/Å. Its electrons are even in number, and this run had no unpaired spins. The relaxation and the second sampling of k took 51 min of wall time on 16 CPU cores.

Its atoms are O 1 to 47, F 48 to 56, K 57 to 80, Ca 81 to 84, Se 85 to 100 and Pb 101 to 104. These are the relaxed atoms nearest to the defect, and any others that moved far.

| Atom | From the defect (Å) | Offset x, y, z (Å) | Moved (Å) |
|---|---|---|---|
| F48 (the defect's) | 0.00 | 0.00 0.00 0.00 | 0.95 |
| Se93 | 2.37 | −1.42 0.24 1.87 | 0.25 |
| K79 | 2.59 | −1.77 −0.45 −1.84 | 0.15 |
| K59 | 2.65 | 0.18 2.63 −0.32 | 0.35 |
| K61 | 2.71 | 2.14 0.35 1.63 | 0.21 |
| K60 | 2.71 | 0.15 −2.65 0.56 | 0.25 |
| O27 | 2.83 | −2.54 0.96 0.80 | 0.35 |
| O29 | 2.88 | −0.48 1.56 2.37 | 0.36 |
| Se87 | 2.97 | 2.34 −0.38 −1.79 | 0.51 |
| O11 | 3.12 | 2.27 1.38 −1.64 | 0.51 |
| O9 | 3.12 | 0.97 −0.71 −2.88 | 0.46 |
| F54 | 3.66 | −1.91 2.25 −2.16 | 0.11 |
| O32 | 3.96 | −2.49 −2.96 −0.87 | 0.10 |
| O3 | 4.07 | 1.92 −2.13 2.88 | 0.06 |
| K66 | 4.13 | −0.04 1.71 −3.75 | 0.59 |
| K77 | 4.84 | 1.15 3.45 3.19 | 0.43 |
| O6 | 4.89 | −2.24 4.34 0.31 | 0.42 |
| O41 | 4.93 | −1.24 −0.39 −4.76 | 0.43 |
| O7 | 5.58 | −0.41 5.19 1.99 | 0.37 |
| O22 | 5.94 | 3.59 −1.44 −4.50 | 0.44 |
| O13 | 6.32 | 1.52 −3.02 5.35 | 0.39 |
| O47 | 6.84 | −3.20 2.14 5.65 | 0.34 |
| O36 | 7.26 | 1.72 6.12 3.52 | 0.30 |
| O39 | 7.28 | −3.22 −0.22 −6.52 | 0.47 |

VASP's levels round the last filled one were these, in eV.

```
 k-point     1 :       0.2300   -0.2300    0.3330
  band No.  band energies     occupation
    348      -0.7606      2.00000
    349      -0.7047      2.00000
    350      -0.6283      2.00000
    351      -0.5567      2.00000
    352      -0.4038      2.00000
    353       1.6388      2.00000
    354       3.8273      0.00000
    355       4.0150      0.00000
    356       4.1106      0.00000
    357       4.1409      0.00000
    358       4.1835      0.00000
    359       4.2444      0.00000
```

The mean potential at the atoms differs from the perfect cell's so that +0.007 eV is added to each, and the perfect cell's highest filled level, −0.549 eV, is taken away. The shares are from VASP's projections on the atoms.

| Band | Level (eV) | Filling | Atoms spanned | Largest shares |
|---|---|---|---|---|
| 352 | 0.15 | 1.00 | 8.4 | O34 19%, Se93 18%, F48 16% |
| 353 | 2.19 | 1.00 | 3.2 | Se87 50%, O11 22%, O9 13% |
| 354 | 4.38 | 0.00 | 31.5 | Pb104 9%, Se97 7%, Se89 5% |

VASP's potentials at the atoms were these, in eV.

```
       1 -77.7394       2 -77.8944       3 -77.9344       4 -77.9278       5 -77.7917
       6 -77.8507       7 -77.9759       8 -77.6794       9 -77.5802      10 -78.0520
      11 -77.1695      12 -78.1133      13 -78.0510      14 -78.0806      15 -78.0862
      16 -77.6988      17 -78.1685      18 -77.8051      19 -77.6177      20 -77.7235
      21 -77.6122      22 -77.9674      23 -77.8428      24 -77.8099      25 -77.9587
      26 -77.9658      27 -77.6237      28 -77.7279      29 -77.4474      30 -77.8659
      31 -77.9919      32 -77.7120      33 -78.0475      34 -77.7165      35 -77.9083
      36 -78.1909      37 -78.1000      38 -78.1129      39 -78.0054      40 -77.7799
      41 -78.0109      42 -77.9988      43 -77.8307      44 -77.9186      45 -77.6937
      46 -77.8780      47 -77.8471      48 -80.9566      49 -81.9808      50 -82.2292
      51 -82.3177      52 -82.4183      53 -82.1364      54 -82.0406      55 -82.4382
      56 -82.2581      57 -15.5619      58 -15.1956      59 -15.1475      60 -15.2768
      61 -15.1178      62 -15.5651      63 -15.5818      64 -15.5675      65 -14.8643
      66 -14.9386      67 -15.2593      68 -15.3463      69 -15.5116      70 -15.0982
      71 -15.5201      72 -15.3406      73 -15.1867      74 -15.7145      75 -15.4565
      76 -15.1965      77 -14.8916      78 -15.0254      79 -15.0918      80 -15.5342
      81 -50.5021      82 -50.6787      83 -50.4846      84 -50.8811      85 -64.2780
      86 -64.2431      87 -62.0345      88 -64.2131      89 -64.4101      90 -64.1514
      91 -64.1136      92 -64.4002      93 -63.9172      94 -64.2963      95 -64.2797
      96 -64.2564      97 -64.4806      98 -64.1702      99 -64.3302     100 -64.3664
     101-101.8699     102-102.1228     103-102.1309     104-102.0159
```

The point-charge model gives +0.127 eV for the images. Beyond 4.92 Å the 75 far atoms' potentials differ from the model's by +0.011 V, with a scatter of 0.089 V. So E_corr = 0.127 − (−1)(0.011) = +0.138 eV.

E_defect − E_perfect = −1100.4643 − (−1104.6211) = 4.157 eV.

With the second sampling of k the same atoms gave this.

```
   1 F= -.11004719E+04 E0= -.11004719E+04  d E =-.436358E-61
```

There the difference is −1100.4719 − (−1104.6315) = 4.160 eV. The error bar is √(0.003² + 0.089² + 0.010²), which is rounded to 0.09 eV.

Against the pure elements, with E_F = 0, E_f = 4.157 + (0.138) + (−5.676) − (−2.857) + (−1)(−1.049) = 2.52 ± 0.09 eV. It becomes 2.52 + (−1.28) − (−2.92) = 4.16 eV when F-rich and 2.52 + (−1.61) − (−3.54) = 4.46 eV when F-poor.

##### Its transition levels

Its lowest states cross where E_F = (−0.39 − (−2.81))/1 = 2.42 eV, from +1 to 0 and E_F = (2.52 − (−0.39))/1 = 2.91 eV, from 0 to −1.

### Self-trapping

A carrier can trap itself in the perfect crystal, if the ions' relaxation pays for its confinement. To test that, it's added to the perfect supercell and started on one ion of the kind that makes up its band's edge, which needn't be the best site.

#### An added hole

VASP printed this energy after each step of the relaxation, in eV, and then these last iterations.

```
   1 F= -.11038276E+04 E0= -.11038254E+04  d E =-.455469E-02  mag=     0.9999
   1 F= -.11033661E+04 E0= -.11033661E+04  d E =-.110337E+04  mag=     1.0000
   2 F= -.11040478E+04 E0= -.11040478E+04  d E =-.110405E+04  mag=     1.0000
   3 F= -.11038490E+04 E0= -.11038490E+04  d E =-.110385E+04  mag=     1.0000
   4 F= -.11041333E+04 E0= -.11041333E+04  d E =-.110413E+04  mag=     1.0000
   5 F= -.11041048E+04 E0= -.11041048E+04  d E =-.110410E+04  mag=     1.0000
   6 F= -.11041590E+04 E0= -.11041590E+04  d E =-.110416E+04  mag=     1.0000
   7 F= -.11041773E+04 E0= -.11041773E+04  d E =-.110418E+04  mag=     1.0000
   8 F= -.11041814E+04 E0= -.11041814E+04  d E =-.110418E+04  mag=     1.0000
   9 F= -.11041811E+04 E0= -.11041811E+04  d E =-.110418E+04  mag=     1.0000
  10 F= -.11041969E+04 E0= -.11041969E+04  d E =-.110420E+04  mag=     1.0000
  11 F= -.11042048E+04 E0= -.11042048E+04  d E =-.110420E+04  mag=     1.0000
  12 F= -.11042174E+04 E0= -.11042174E+04  d E =-.110422E+04  mag=     1.0000
  13 F= -.11042369E+04 E0= -.11042369E+04  d E =-.110424E+04  mag=     1.0000
  14 F= -.11042431E+04 E0= -.11042431E+04  d E =-.110424E+04  mag=     1.0000
  15 F= -.11042495E+04 E0= -.11042495E+04  d E =-.110425E+04  mag=     1.0000
  16 F= -.11042547E+04 E0= -.11042547E+04  d E =-.110425E+04  mag=     1.0000
  17 F= -.11042555E+04 E0= -.11042555E+04  d E =-.110426E+04  mag=     1.0000
  18 F= -.11042592E+04 E0= -.11042592E+04  d E =-.110426E+04  mag=     1.0000
  19 F= -.11042614E+04 E0= -.11042614E+04  d E =-.110426E+04  mag=     1.0000
  20 F= -.11042649E+04 E0= -.11042649E+04  d E =-.110426E+04  mag=     1.0000
  21 F= -.11042621E+04 E0= -.11042621E+04  d E =-.110426E+04  mag=     1.0000
  22 F= -.11042611E+04 E0= -.11042611E+04  d E =-.110426E+04  mag=     1.0000
  23 F= -.11042648E+04 E0= -.11042648E+04  d E =-.110426E+04  mag=     1.0000
  24 F= -.11042670E+04 E0= -.11042670E+04  d E =-.110427E+04  mag=     1.0000
  25 F= -.11042658E+04 E0= -.11042658E+04  d E =-.110427E+04  mag=     1.0000
  26 F= -.11042660E+04 E0= -.11042660E+04  d E =-.110427E+04  mag=     1.0000
   1 F= -.11042663E+04 E0= -.11042663E+04  d E =-.359100E-18  mag=     1.0000

       N       E                     dE             d eps       ncg     rms          rms(c)
DAV:   1    -0.110426631803E+04   -0.11043E+04   -0.82039E-06   800   0.752E-03    0.250E-03
DAV:   2    -0.110426631782E+04    0.21148E-06   -0.19270E-06   784   0.382E-03    0.278E-03
DAV:   3    -0.110426631798E+04   -0.15682E-06   -0.79389E-07   752   0.249E-03
   1 F= -.11042663E+04 E0= -.11042663E+04  d E =-.359100E-18  mag=     1.0000

  free  energy   TOTEN  =     -1104.26631798 eV
  energy  without entropy=    -1104.26631798  energy(sigma->0) =    -1104.26631798
```

It started from the perfect crystal's positions, with the bonds round one or two ions bent to hold the extra charge, slightly shaken. In 28 steps F fell by 0.44 eV, E0 ended at −1104.2663 eV, and the largest force ended at 0.183 eV/Å. The cell's moment is 1.00 μB. The relaxation and the second sampling of k took 101 min of wall time on 16 CPU cores.

Its atoms are O 1 to 48, F 49 to 56, K 57 to 80, Ca 81 to 84, Se 85 to 100 and Pb 101 to 104. These are the relaxed atoms nearest to the carrier, which is placed at the centre of the change in the moments, and any others that moved far or hold much spin, with the moments that VASP found in their spheres.

| Atom | From the carrier (Å) | Offset x, y, z (Å) | Moved (Å) | Moment (μB) |
|---|---|---|---|---|
| Pb101 | 0.20 | −0.17 0.11 0.01 | 0.12 | 0.21 |
| O15 | 2.23 | −0.43 −1.99 0.91 | 0.04 | 0.08 |
| O23 | 2.28 | 2.14 0.21 0.74 | 0.42 | 0.15 |
| O10 | 2.39 | −0.35 1.12 2.09 | 0.07 | 0.07 |
| O17 | 2.52 | −1.40 −0.37 −2.07 | 0.27 | 0.14 |
| O42 | 2.55 | −2.45 0.44 0.57 | 0.17 | 0.07 |
| F51 | 2.70 | 0.11 2.57 −0.83 | 0.22 | 0.03 |
| O24 | 3.25 | 0.91 0.51 −3.08 | 0.18 | 0.01 |
| Se91 | 3.36 | 1.42 −2.65 −1.49 | 0.06 | 0.01 |
| Se92 | 3.45 | 3.42 0.20 −0.44 | 0.20 | −0.01 |
| Se86 | 3.46 | −1.51 −2.10 2.30 | 0.07 | 0.00 |
| Se90 | 3.54 | −0.39 −0.51 −3.49 | 0.15 | 0.00 |
| Se87 | 3.61 | 0.69 0.83 3.45 | 0.06 | 0.00 |
| K66 | 3.64 | −1.71 3.08 0.92 | 0.15 | 0.00 |
| O18 | 4.79 | 4.75 0.30 0.60 | 0.36 | 0.04 |

VASP's levels round the last filled one were these, in eV.

```
 spin component 1
 k-point     1 :       0.2300   -0.2300    0.3330
  band No.  band energies     occupation
    347      -0.7920      1.00000
    348      -0.7290      1.00000
    349      -0.7133      1.00000
    350      -0.6466      1.00000
    351      -0.6035      1.00000
    352      -0.4507      1.00000
    353       3.8611      0.00000
    354       3.9530      0.00000
    355       4.0699      0.00000
    356       4.1873      0.00000
    357       4.2346      0.00000
    358       4.2823      0.00000
 spin component 2
 k-point     1 :       0.2300   -0.2300    0.3330
  band No.  band energies     occupation
    346      -0.8023      1.00000
    347      -0.7641      1.00000
    348      -0.7257      1.00000
    349      -0.7101      1.00000
    350      -0.6305      1.00000
    351      -0.5831      1.00000
    352       0.0165      0.00000
    353       3.8879      0.00000
    354       3.9766      0.00000
    355       4.0995      0.00000
    356       4.2045      0.00000
    357       4.2709      0.00000
```

The mean potential at the atoms differs from the perfect cell's so that +0.028 eV is added to each, and the perfect cell's highest filled level, −0.549 eV, is taken away. The shares are from VASP's projections on the atoms.

| Spin | Band | Level (eV) | Filling | Atoms spanned | Largest shares |
|---|---|---|---|---|---|
| up | 352 | 0.13 | 1.00 | 14.3 | Pb101 19%, O23 9%, O17 7% |
| up | 353 | 4.44 | 0.00 | 39.7 | Pb103 6%, Se100 6%, Se92 4% |
| down | 351 | −0.01 | 1.00 | 23.4 | Pb104 10%, O45 9%, O41 6% |
| down | 352 | 0.59 | 0.00 | 7.9 | Pb101 27%, O23 14%, O17 12% |

VASP's potentials at the atoms were these, in eV.

```
       1 -77.8374       2 -77.9836       3 -77.8100       4 -77.8026       5 -77.8174
       6 -77.6584       7 -77.7198       8 -77.8420       9 -77.5612      10 -78.3152
      11 -78.0008      12 -77.9630      13 -78.0634      14 -77.9694      15 -78.3541
      16 -78.1814      17 -78.4165      18 -78.3682      19 -77.8161      20 -77.6862
      21 -77.7792      22 -78.0197      23 -78.5661      24 -78.1301      25 -77.6812
      26 -77.8158      27 -77.8084      28 -77.7830      29 -77.6075      30 -77.6444
      31 -77.7087      32 -77.8226      33 -77.5565      34 -77.9583      35 -77.9609
      36 -77.7701      37 -78.0749      38 -77.9876      39 -78.0170      40 -78.1261
      41 -77.7943      42 -78.3846      43 -77.7474      44 -77.5920      45 -77.7150
      46 -77.6795      47 -78.1538      48 -77.8393      49 -81.9539      50 -81.9468
      51 -82.6130      52 -82.2771      53 -82.0086      54 -81.9633      55 -82.1776
      56 -82.2675      57 -15.5431      58 -15.1266      59 -15.3804      60 -15.1439
      61 -15.1169      62 -15.4537      63 -15.3668      64 -15.2958      65 -14.6977
      66 -14.9251      67 -15.1545      68 -15.3607      69 -15.4579      70 -15.0060
      71 -15.3067      72 -15.1105      73 -15.0610      74 -15.4809      75 -15.4729
      76 -15.4642      77 -14.7269      78 -14.9196      79 -15.1620      80 -15.4505
      81 -50.4030      82 -50.5795      83 -50.3769      84 -50.6924      85 -64.1270
      86 -64.3204      87 -64.3738      88 -64.0812      89 -64.3277      90 -64.5065
      91 -64.1478      92 -64.6263      93 -64.1133      94 -64.1442      95 -64.1533
      96 -64.0816      97 -64.3357      98 -64.1620      99 -64.0808     100 -64.5269
     101-102.4111     102-101.9202     103-102.0556     104-101.9097
```

The point-charge model gives +0.127 eV for the images. Beyond 4.92 Å the 72 far atoms' potentials differ from the model's by +0.002 V, with a scatter of 0.055 V. So E_corr = 0.127 − (+1)(0.002) = +0.125 eV.

E_defect − E_perfect = −1104.2663 − (−1104.6211) = 0.355 eV.

With the second sampling of k the same atoms gave this.

```
   1 F= -.11042301E+04 E0= -.11042301E+04  d E =-.484971E-37  mag=     1.0000
```

There the difference is −1104.2301 − (−1104.6315) = 0.401 eV. The error bar is √(0.047² + 0.055² + 0.007²), which is rounded to 0.07 eV.

Against a free hole at the band's edge its energy is 0.355 + 0.125 + (+1)(−1.049) = −0.57 ± 0.07 eV, or −0.06 eV with the edge of r²SCAN+rVV10. A negative value means that it traps itself.

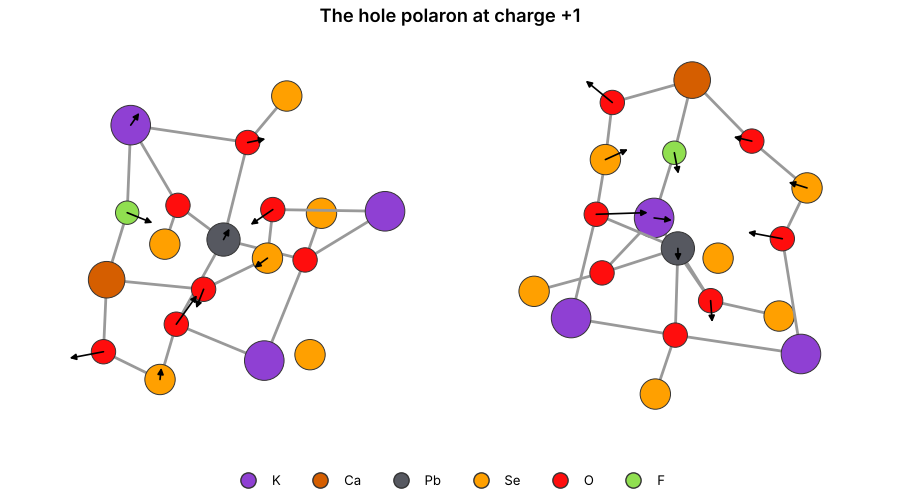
The relaxed atoms within 4.0 Å of the hole polaron at charge +1, in two views. An arrow starts at an atom's new place and shows the move that brought it there, 3 times enlarged, where that is over 0.1 Å.

#### An added electron

VASP printed this energy after each step of the relaxation, in eV, and then these last iterations.

```
   1 F= -.11005239E+04 E0= -.11005238E+04  d E =-.221452E-04  mag=     1.0000
   1 F= -.10999092E+04 E0= -.10999092E+04  d E =-.109991E+04  mag=     1.0000
   2 F= -.11007369E+04 E0= -.11007369E+04  d E =-.110074E+04  mag=     1.0000
   3 F= -.11005860E+04 E0= -.11005860E+04  d E =-.110059E+04  mag=     1.0000
   4 F= -.11008477E+04 E0= -.11008477E+04  d E =-.110085E+04  mag=     1.0000
   5 F= -.11008457E+04 E0= -.11008457E+04  d E =-.110085E+04  mag=     1.0000
   6 F= -.11009559E+04 E0= -.11009559E+04  d E =-.110096E+04  mag=     1.0000
   7 F= -.11009167E+04 E0= -.11009167E+04  d E =-.110092E+04  mag=     1.0000
   8 F= -.11010325E+04 E0= -.11010325E+04  d E =-.110103E+04  mag=     1.0000
   9 F= -.11010218E+04 E0= -.11010218E+04  d E =-.110102E+04  mag=     1.0000
  10 F= -.11010666E+04 E0= -.11010666E+04  d E =-.110107E+04  mag=     1.0000
  11 F= -.11010347E+04 E0= -.11010347E+04  d E =-.110103E+04  mag=     1.0000
  12 F= -.11010956E+04 E0= -.11010956E+04  d E =-.110110E+04  mag=     1.0000
  13 F= -.11010703E+04 E0= -.11010703E+04  d E =-.110107E+04  mag=     1.0000
  14 F= -.11011164E+04 E0= -.11011164E+04  d E =-.110112E+04  mag=     1.0000
  15 F= -.11010963E+04 E0= -.11010963E+04  d E =-.110110E+04  mag=     1.0000
  16 F= -.11011211E+04 E0= -.11011211E+04  d E =-.110112E+04  mag=     1.0000
  17 F= -.11011176E+04 E0= -.11011176E+04  d E =-.110112E+04  mag=     1.0000
  18 F= -.11011246E+04 E0= -.11011246E+04  d E =-.110112E+04  mag=     1.0000
  19 F= -.11011178E+04 E0= -.11011178E+04  d E =-.110112E+04  mag=     1.0000
  20 F= -.11011293E+04 E0= -.11011293E+04  d E =-.110113E+04  mag=     1.0000
  21 F= -.11011109E+04 E0= -.11011109E+04  d E =-.110111E+04  mag=     1.0000
  22 F= -.11011324E+04 E0= -.11011324E+04  d E =-.110113E+04  mag=     1.0000
  23 F= -.11010360E+04 E0= -.11010360E+04  d E =-.110104E+04  mag=     1.0000
  24 F= -.11011324E+04 E0= -.11011324E+04  d E =-.110113E+04  mag=     1.0000
  25 F= -.11011295E+04 E0= -.11011295E+04  d E =-.110113E+04  mag=     1.0000
  26 F= -.11011264E+04 E0= -.11011264E+04  d E =-.110113E+04  mag=     1.0000
  27 F= -.11011307E+04 E0= -.11011307E+04  d E =-.110113E+04  mag=     1.0000
   1 F= -.11011313E+04 E0= -.11011313E+04  d E =-.193302E-18  mag=     1.0000

       N       E                     dE             d eps       ncg     rms          rms(c)
DAV:   1    -0.110113126776E+04   -0.11011E+04   -0.10375E-05   832   0.657E-03    0.211E-03
DAV:   2    -0.110113126780E+04   -0.44041E-07   -0.28097E-06   784   0.488E-03    0.217E-03
DAV:   3    -0.110113126793E+04   -0.13276E-06   -0.15000E-06   784   0.281E-03
   1 F= -.11011313E+04 E0= -.11011313E+04  d E =-.193302E-18  mag=     1.0000

  free  energy   TOTEN  =     -1101.13126793 eV
  energy  without entropy=    -1101.13126793  energy(sigma->0) =    -1101.13126793
```

It started from the perfect crystal's positions, with the bonds round one or two ions bent to hold the extra charge, slightly shaken. In 29 steps F fell by 0.61 eV, E0 ended at −1101.1313 eV, and the largest force ended at 0.169 eV/Å. The cell's moment is 1.00 μB. The relaxation and the second sampling of k took 122 min of wall time on 16 CPU cores.

Its atoms are O 1 to 48, F 49 to 56, K 57 to 80, Ca 81 to 84, Se 85 to 100 and Pb 101 to 104. These are the relaxed atoms nearest to the carrier, which is placed at the centre of the change in the moments, and any others that moved far or hold much spin, with the moments that VASP found in their spheres.

| Atom | From the carrier (Å) | Offset x, y, z (Å) | Moved (Å) | Moment (μB) |
|---|---|---|---|---|
| Se89 | 0.45 | −0.35 0.19 0.20 | 0.20 | 0.15 |
| O3 | 1.37 | 0.46 −0.15 −1.28 | 0.26 | 0.06 |
| O14 | 1.68 | 0.01 −1.14 1.23 | 0.09 | 0.04 |
| O13 | 2.07 | −1.96 −0.55 −0.38 | 0.14 | 0.12 |
| Pb102 | 2.84 | 2.84 0.13 0.10 | 0.22 | 0.10 |
| K69 | 3.33 | 0.81 −3.09 −0.96 | 0.05 | 0.00 |
| K61 | 3.43 | 0.84 2.50 −2.19 | 0.03 | 0.00 |
| K60 | 3.60 | −1.36 −0.68 −3.27 | 0.04 | 0.00 |
| O45 | 3.63 | −2.76 0.80 2.22 | 0.06 | 0.00 |
| Ca82 | 3.72 | 1.45 −2.27 2.57 | 0.05 | 0.00 |
| Se90 | 3.80 | 1.67 3.07 1.51 | 0.10 | 0.02 |
| K76 | 3.86 | −1.91 3.17 1.08 | 0.07 | 0.01 |
| K63 | 3.89 | −2.17 −2.26 2.30 | 0.17 | 0.00 |
| K68 | 3.89 | −0.27 0.66 3.83 | 0.06 | 0.00 |

VASP's levels round the last filled one were these, in eV.

```
 spin component 1
 k-point     1 :       0.2300   -0.2300    0.3330
  band No.  band energies     occupation
    348      -0.7059      1.00000
    349      -0.6931      1.00000
    350      -0.6448      1.00000
    351      -0.5571      1.00000
    352      -0.4495      1.00000
    353       2.8540      1.00000
    354       3.8573      0.00000
    355       4.1058      0.00000
    356       4.1746      0.00000
    357       4.2029      0.00000
    358       4.2779      0.00000
    359       4.3043      0.00000
 spin component 2
 k-point     1 :       0.2300   -0.2300    0.3330
  band No.  band energies     occupation
    347      -0.7382      1.00000
    348      -0.6813      1.00000
    349      -0.6563      1.00000
    350      -0.5928      1.00000
    351      -0.5475      1.00000
    352      -0.3786      1.00000
    353       3.6989      0.00000
    354       3.8739      0.00000
    355       4.1176      0.00000
    356       4.1909      0.00000
    357       4.2673      0.00000
    358       4.3097      0.00000
```

The mean potential at the atoms differs from the perfect cell's so that −0.014 eV is added to each, and the perfect cell's highest filled level, −0.549 eV, is taken away. The shares are from VASP's projections on the atoms.

| Spin | Band | Level (eV) | Filling | Atoms spanned | Largest shares |
|---|---|---|---|---|---|
| up | 353 | 3.39 | 1.00 | 7.6 | Se89 25%, Pb102 17%, O13 15% |
| up | 354 | 4.39 | 0.00 | 22.1 | Se100 9%, Se92 9%, Pb101 8% |
| down | 352 | 0.16 | 1.00 | 8.5 | O13 23%, O3 15%, Pb104 15% |
| down | 353 | 4.23 | 0.00 | 11.6 | Se89 18%, Pb102 17%, O13 10% |

VASP's potentials at the atoms were these, in eV.

```
       1 -77.7727       2 -77.9146       3 -77.5144       4 -77.8272       5 -77.7009
       6 -77.7002       7 -77.7600       8 -77.8048       9 -77.5936      10 -77.9766
      11 -77.9995      12 -77.8610      13 -77.0432      14 -77.6115      15 -78.0858
      16 -78.0671      17 -77.7570      18 -78.1781      19 -77.8006      20 -77.6748
      21 -77.7125      22 -77.6463      23 -77.9756      24 -77.6937      25 -77.8017
      26 -77.9483      27 -77.5647      28 -77.8768      29 -77.6978      30 -77.7332
      31 -77.8003      32 -77.8537      33 -77.6132      34 -77.9950      35 -78.0541
      36 -77.8722      37 -77.6180      38 -77.7634      39 -78.1148      40 -78.0664
      41 -77.8343      42 -78.1776      43 -77.8786      44 -77.7322      45 -77.8414
      46 -77.7470      47 -77.9820      48 -77.8911      49 -82.1162      50 -82.1426
      51 -82.2790      52 -82.2429      53 -82.0686      54 -82.1255      55 -82.3648
      56 -82.2500      57 -15.4939      58 -15.1616      59 -15.4634      60 -15.0697
      61 -15.1852      62 -15.5826      63 -15.4682      64 -15.4184      65 -14.7450
      66 -14.9755      67 -15.2671      68 -15.4394      69 -15.5204      70 -15.1342
      71 -15.4991      72 -15.2147      73 -15.2186      74 -15.5907      75 -15.5283
      76 -15.3977      77 -14.8511      78 -14.9644      79 -15.2463      80 -15.4777
      81 -50.5031      82 -50.5820      83 -50.4870      84 -50.5765      85 -64.1469
      86 -64.2629      87 -64.2467      88 -64.1009      89 -63.6197      90 -64.0629
      91 -64.1463      92 -64.4644      93 -64.2093      94 -64.2953      95 -64.2594
      96 -64.1448      97 -64.0799      98 -64.2238      99 -64.2279     100 -64.4639
     101-102.0351     102-101.7544     103-102.0937     104-101.7362
```

The point-charge model gives +0.127 eV for the images. Beyond 4.92 Å the 71 far atoms' potentials differ from the model's by −0.018 V, with a scatter of 0.097 V. So E_corr = 0.127 − (−1)(−0.018) = +0.109 eV.

E_defect − E_perfect = −1101.1313 − (−1104.6211) = 3.490 eV.

With the second sampling of k the same atoms gave this.

```
   1 F= -.11011433E+04 E0= -.11011433E+04  d E =-.137614E-16  mag=     1.0000
```

There the difference is −1101.1434 − (−1104.6315) = 3.488 eV. The error bar is √(0.002² + 0.097² + 0.007²), which is rounded to 0.10 eV.

Against a free electron at the band's edge its energy is 3.490 + 0.109 + (−1)(4.193) = −0.59 ± 0.10 eV, or −0.25 eV with the edge of r²SCAN+rVV10. A negative value means that it traps itself.

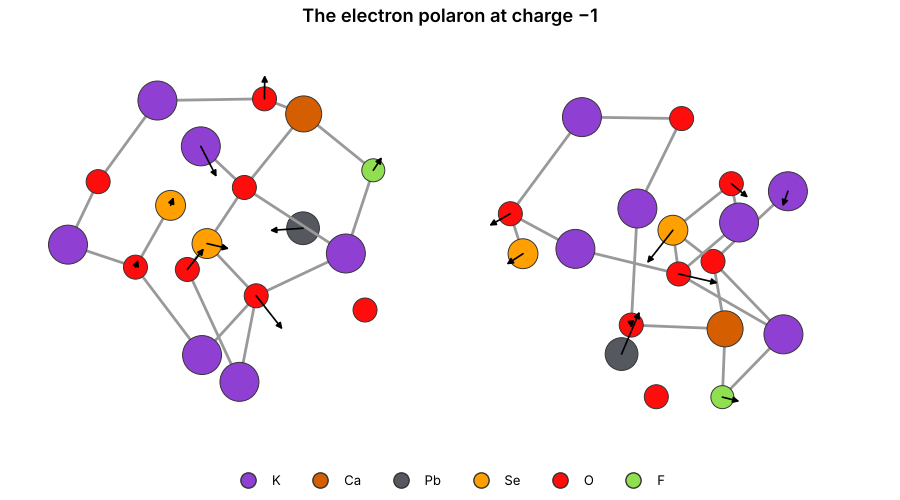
The relaxed atoms within 4.1 Å of the electron polaron at charge −1, in two views. An arrow starts at an atom's new place and shows the move that brought it there, 5 times enlarged, where that is over 0.1 Å.

### All the formation energies

| Defect | Charge | F-rich (eV) | F-poor (eV) | Error bar (eV) |
|---|---|---|---|---|
| K vacancy | +1 | 0.15 | 0.60 | 0.17 |
| K vacancy | 0 | 1.41 | 1.87 | 0.02 |
| K vacancy | −1 | 2.19 | 2.65 | 0.05 |
| K interstitial | +1 | 0.69 | 0.23 | 0.11 |
| K interstitial | 0 | 4.73 | 4.28 | 0.01 |
| K interstitial | −1 | 7.74 | 7.28 | 0.21 |
| K-on-Ca antisite | +1 | −0.02 | 0.78 | 0.24 |
| K-on-Ca antisite | 0 | 1.12 | 1.92 | 0.03 |
| K-on-Ca antisite | −1 | 1.98 | 2.78 | 0.08 |
| K-on-Pb antisite | +1 | −0.02 | 0.32 | 0.25 |
| K-on-Pb antisite | 0 | 1.37 | 1.71 | 0.02 |
| K-on-Pb antisite | −1 | 2.18 | 2.52 | 0.06 |
| K-on-Se antisite | +1 | 6.41 | 6.04 | 0.09 |
| K-on-Se antisite | 0 | 6.92 | 6.56 | 0.02 |
| K-on-Se antisite | −1 | 8.57 | 8.21 | 0.13 |
| K-on-Se antisite | −2 | 10.71 | 10.34 | 0.43 |
| K-on-Se antisite | −3 | 13.32 | 12.96 | 0.77 |
| Ca vacancy | 0 | 2.25 | 3.50 | 0.03 |
| Ca vacancy | −1 | 3.71 | 4.96 | 0.14 |
| Ca vacancy | −2 | 4.82 | 6.07 | 0.27 |
| Ca interstitial | +2 | 0.51 | −0.74 | 0.23 |
| Ca interstitial | +1 | 4.11 | 2.86 | 0.10 |
| Ca interstitial | 0 | 6.00 | 4.75 | 0.02 |
| Ca-on-K antisite | +1 | −1.28 | −2.08 | 0.05 |
| Ca-on-K antisite | 0 | 2.77 | 1.97 | 0.02 |
| Ca-on-K antisite | −1 | 5.73 | 4.93 | 0.13 |
| Ca-on-Pb antisite | +2 | −1.27 | −1.72 | 0.78 |
| Ca-on-Pb antisite | 0 | 0.54 | 0.08 | 0.02 |
| Ca-on-Se antisite | 0 | 5.83 | 4.67 | 0.02 |
| Ca-on-Se antisite | −1 | 9.04 | 7.89 | 0.14 |
| Ca-on-Se antisite | −2 | 11.26 | 10.10 | 0.39 |
| Pb vacancy | 0 | 2.34 | 3.14 | 0.02 |
| Pb vacancy | −1 | 4.17 | 4.97 | 0.14 |
| Pb vacancy | −2 | 5.40 | 6.20 | 0.21 |
| Pb interstitial | +2 | 0.17 | −0.62 | 0.24 |
| Pb interstitial | +1 | 3.03 | 2.24 | 0.13 |
| Pb interstitial | 0 | 6.73 | 5.94 | 0.15 |
| Pb-on-K antisite | +1 | −1.63 | −1.97 | 0.06 |
| Pb-on-K antisite | 0 | 2.46 | 2.12 | 0.02 |
| Pb-on-K antisite | −1 | 6.26 | 5.92 | 0.10 |
| Pb-on-Ca antisite | +2 | −1.69 | −1.24 | 0.20 |
| Pb-on-Ca antisite | 0 | −0.10 | 0.36 | 0.01 |
| Pb-on-Ca antisite | −1 | 4.20 | 4.66 | 0.08 |
| Pb-on-Ca antisite | −2 | 8.19 | 8.64 | 0.34 |
| Pb-on-Se antisite | 0 | 3.91 | 3.21 | 0.02 |
| Pb-on-Se antisite | −1 | 6.28 | 5.57 | 0.07 |
| Pb-on-Se antisite | −2 | 9.00 | 8.30 | 0.20 |
| Se vacancy | 0 | 4.68 | 4.77 | 0.03 |
| Se vacancy | −1 | 8.75 | 8.84 | 0.09 |
| Se vacancy | −2 | 10.68 | 10.77 | 0.36 |
| Se vacancy | −3 | 13.17 | 13.26 | 0.63 |
| Se vacancy | −4 | 14.77 | 14.86 | 0.94 |
| Se interstitial | +4 | −0.49 | −0.58 | 1.37 |
| Se interstitial | +3 | 0.00 | −0.09 | 0.94 |
| Se interstitial | +2 | 0.53 | 0.44 | 0.61 |
| Se-on-K antisite | +3 | −0.99 | −0.63 | 0.99 |
| Se-on-K antisite | +2 | 2.00 | 2.36 | 0.32 |
| Se-on-K antisite | +1 | 0.51 | 0.87 | 0.10 |
| Se-on-K antisite | 0 | 2.39 | 2.76 | 0.02 |
| Se-on-K antisite | −1 | 4.30 | 4.66 | 0.10 |
| Se-on-Ca antisite | +2 | −1.13 | 0.03 | 0.19 |
| Se-on-Ca antisite | +1 | 0.73 | 1.89 | 0.09 |
| Se-on-Ca antisite | 0 | 2.39 | 3.55 | 0.01 |
| Se-on-Pb antisite | +2 | −1.39 | −0.69 | 0.20 |
| Se-on-Pb antisite | +1 | 0.48 | 1.19 | 0.11 |
| Se-on-Pb antisite | 0 | 1.75 | 2.46 | 0.01 |
| O vacancy | +2 | −1.84 | −2.16 | 0.55 |
| O vacancy | +1 | −0.49 | −0.81 | 0.07 |
| O vacancy | 0 | 1.50 | 1.18 | 0.04 |
| O interstitial | 0 | 0.38 | 0.70 | 0.01 |
| O interstitial | −1 | 4.03 | 4.36 | 0.09 |
| O interstitial | −2 | 6.86 | 7.18 | 0.27 |
| O-on-F antisite | +1 | 0.17 | −0.13 | 0.12 |
| O-on-F antisite | 0 | 1.87 | 1.57 | 0.01 |
| O-on-F antisite | −1 | 3.39 | 3.09 | 0.13 |
| F vacancy | +1 | −0.32 | −0.95 | 0.08 |
| F vacancy | 0 | 3.18 | 2.55 | 0.01 |
| F vacancy | −1 | 7.10 | 6.48 | 0.19 |
| F interstitial | +1 | −0.09 | 0.54 | 0.15 |
| F interstitial | 0 | 1.14 | 1.76 | 0.04 |
| F interstitial | −1 | 2.18 | 2.80 | 0.08 |
| F-on-O antisite | +1 | −1.18 | −0.87 | 0.08 |
| F-on-O antisite | 0 | 1.25 | 1.55 | 0.01 |
| F-on-O antisite | −1 | 4.16 | 4.46 | 0.09 |

These are for a Fermi level at the valence band's top, and each grows by its charge times the Fermi level.

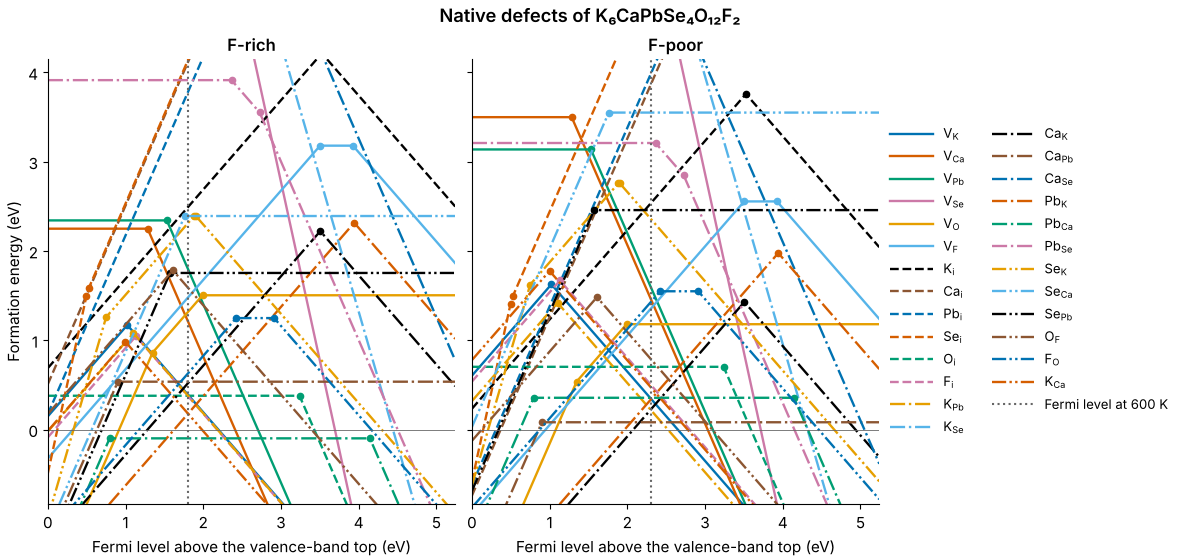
Each defect's formation energy against the Fermi level, in the lowest of the charge states that gave an energy, under F-rich and F-poor conditions. A line's slope is the charge, and a dot is a transition level. Vacancies (V) are solid, interstitials (i) dashed and antisites dash-dotted. The dotted line is the Fermi level at which the undoped crystal is neutral at 600 K. Lines above 4.1 eV or below −0.8 eV are cut off.

| Defect | Transition levels (eV above the valence band's top) |
|---|---|
| K vacancy | (+1/−1) at 1.02 ± 0.09 |
| K interstitial | (+1/−1) at 3.53 ± 0.12 |
| K-on-Pb antisite | (+1/−1) at 1.10 ± 0.12 |
| K-on-Se antisite | (+1/0) at 0.52 ± 0.09; (0/−1) at 1.65 ± 0.13; (−1/−2) at 2.14 ± 0.45; (−2/−3) at 2.61 ± 0.88 (at 0 an electron is on a host Pb 3.5 Å away) |
| Ca vacancy | (0/−2) at 1.28 ± 0.13 |
| Ca interstitial | (+2/0) at 2.74 ± 0.11 |
| Ca-on-K antisite | (+1/−1) at 3.51 ± 0.07 (at −1 an electron is on a host Se 4.7 Å away) |
| Ca-on-Pb antisite | (+2/0) at 0.90 ± 0.39 |
| Ca-on-Se antisite | (0/−2) at 2.72 ± 0.19 |
| Pb vacancy | (0/−2) at 1.53 ± 0.11 |
| Pb interstitial | (+2/+1) at 2.86 ± 0.27; (+1/0) at 3.70 ± 0.19 |
| Pb-on-K antisite | (+1/−1) at 3.94 ± 0.06 |
| Pb-on-Ca antisite | (+2/0) at 0.80 ± 0.10; (0/−2) at 4.14 ± 0.17 |
| Pb-on-Se antisite | (0/−1) at 2.36 ± 0.07; (−1/−2) at 2.73 ± 0.21 |
| Se vacancy | (0/−4) at 2.52 ± 0.24 |
| Se interstitial | (+4/+3) at 0.50 ± 1.65; (+3/+2) at 0.53 ± 1.11 |
| Se-on-K antisite | (+3/+1) at 0.75 ± 0.50; (+1/0) at 1.88 ± 0.10; (0/−1) at 1.90 ± 0.10 |
| Se-on-Ca antisite | (+2/0) at 1.76 ± 0.09 |
| Se-on-Pb antisite | (+2/0) at 1.57 ± 0.10 |
| O vacancy | (+2/+1) at 1.35 ± 0.55; (+1/0) at 1.99 ± 0.07 |
| O interstitial | (0/−2) at 3.24 ± 0.13 |
| O-on-F antisite | (+1/−1) at 1.61 ± 0.09 |
| F vacancy | (+1/0) at 3.50 ± 0.08; (0/−1) at 3.93 ± 0.19 |
| F interstitial | (+1/−1) at 1.13 ± 0.08 |
| F-on-O antisite | (+1/0) at 2.42 ± 0.08; (0/−1) at 2.91 ± 0.09 |
| K-on-Ca antisite | (+1/−1) at 1.00 ± 0.12 |

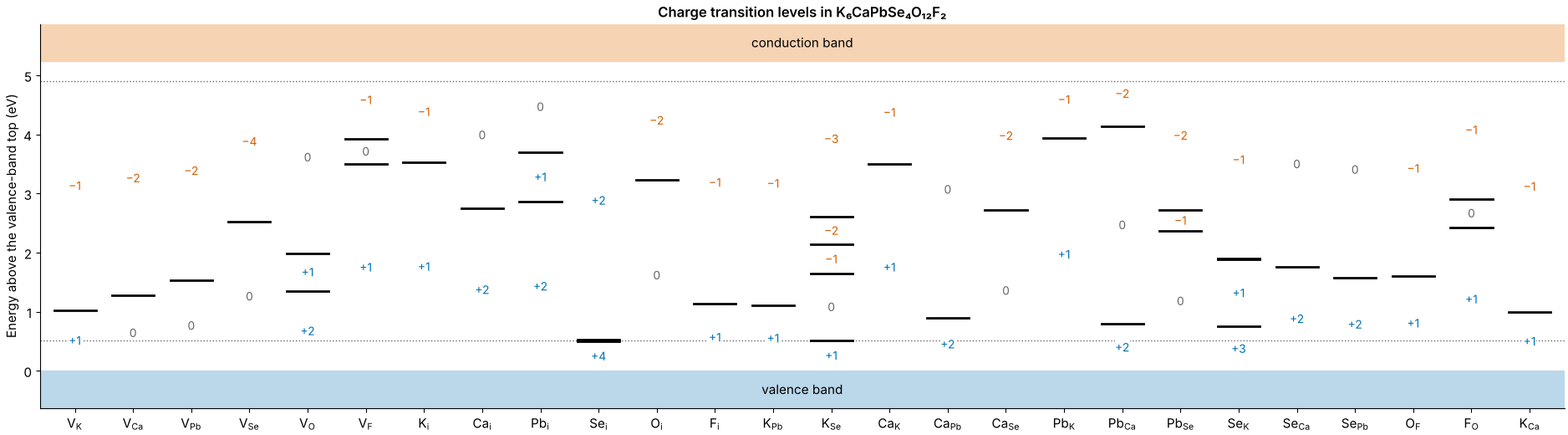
Each defect's transition levels in the gap, as black bars, with the charge that it takes for a Fermi level between them. Only some charges were tried, so a level can be missing, most of all for a dear defect. A defect without a bar keeps one of those charges across the gap, and a range too narrow for a label has none. No error bars are drawn, though for 2 of these levels they exceed 1 eV. The band edges are HSE06's, and the dotted lines are those of r²SCAN+rVV10.

### Disorder that keeps the composition

A set of defects that changes neither the composition nor the charge has an energy that depends on no chemical potential or band edge. Its members are far apart, and take the cheapest of their calculated charges that cancel, one for each kind. Where a charge gave no energy, that can force unlikely ones, and the sum is only an upper bound. In its error bar their changes with k add with their signs.

| Set | Defects | Their E_f against the pure elements (eV) | Sum (eV) | For each defect (eV) |
|---|---|---|---|---|
| Ca–Pb exchange | Ca-on-Pb antisite at 0, Pb-on-Ca antisite at 0 | (−4.54) + (4.98) | 0.44 ± 0.04 | 0.22 |
| K–Pb exchange | K-on-Pb antisite at −1, Pb-on-K antisite at +1 | (1.13) + (−0.58) | 0.56 ± 0.08 | 0.28 |
| K–Ca exchange | K-on-Ca antisite at −1, Ca-on-K antisite at +1 | (6.01) + (−5.31) | 0.70 ± 0.10 | 0.35 |
| F Frenkel pair | F vacancy at +1, F interstitial at −1 | (2.59) + (−0.74) | 1.85 ± 0.12 | 0.93 |
| O Frenkel pair | O vacancy at 0, O interstitial at 0 | (2.78) + (−0.90) | 1.88 ± 0.04 | 0.94 |
| O–F exchange | O-on-F antisite at −1, F-on-O antisite at +1 | (5.03) + (−2.81) | 2.22 ± 0.16 | 1.11 |
| K Frenkel pair | K vacancy at −1, K interstitial at +1 | (5.10) + (−2.22) | 2.88 ± 0.13 | 1.44 |
| Schottky set | Ca vacancy at −2, 2 × F vacancy at −1, 6 × K vacancy at −1, 12 × O vacancy at +1, Pb vacancy at −2, 4 × Se vacancy at 0 | (11.75) + 2 × (10.02) + 6 × (5.10) + 12 × (0.79) + (7.26) + 4 × (5.01), with 26 atoms returned to the crystal at −1.876 each | 50.45 ± 1.07 | 1.94 |
| Ca Frenkel pair | Ca vacancy at −2, Ca interstitial at +2 | (11.75) + (−6.42) | 5.33 ± 0.36 | 2.66 |
| Pb Frenkel pair | Pb vacancy at −2, Pb interstitial at +2 | (7.26) + (−1.68) | 5.58 ± 0.32 | 2.79 |
| Pb–Se exchange | Pb-on-Se antisite at 0, Se-on-Pb antisite at 0 | (2.40) + (3.27) | 5.67 ± 0.03 | 2.83 |
| Ca–Se exchange | Ca-on-Se antisite at 0, Se-on-Ca antisite at 0 | (−0.77) + (8.98) | 8.22 ± 0.03 | 4.11 |
| K–Se exchange | K-on-Se antisite at −1, Se-on-K antisite at +1 | (6.01) + (3.07) | 9.08 ± 0.17 | 4.54 |
| Se Frenkel pair | Se vacancy at −2, Se interstitial at +2 | (11.02) + (0.19) | 11.21 ± 0.72 | 5.61 |

### A larger supercell

The error bars leave out the supercell's size, so the leading defects were relaxed again in 156 atoms, a cell with edges of 12.78, 14.71 and 15.00 Å. Only the directions in which it grew are tested. Each started from the smaller cell's displacements, with the k-point (0.230, 0.270, −0.250).

The perfect supercell's runs took 103 min of wall time on 16 CPU cores. VASP's last iterations for it, and its energy in eV, were these.

```
       N       E                     dE             d eps       ncg     rms          rms(c)
...
DAV:   5    -0.165690332278E+04    0.18378E-01   -0.21148E-01  1184   0.929E-01    0.310E-01
DAV:   6    -0.165690082921E+04    0.24936E-02   -0.35552E-02  1192   0.452E-01    0.278E-01
DAV:   7    -0.165689809742E+04    0.27318E-02   -0.15018E-02  1256   0.304E-01    0.119E-01
DAV:   8    -0.165689672153E+04    0.13759E-02   -0.53478E-03  1376   0.281E-01    0.839E-02
DAV:   9    -0.165689666087E+04    0.60664E-04   -0.37235E-03  1120   0.140E-01    0.569E-02
DAV:  10    -0.165689669749E+04   -0.36620E-04   -0.57668E-04   608   0.576E-02
   1 F= -.16568967E+04 E0= -.16568967E+04  d E =-.193941E-16

  free  energy   TOTEN  =     -1656.89669749 eV
  energy  without entropy=    -1656.89669749  energy(sigma->0) =    -1656.89669749
```

It printed this electrostatic potential at each atom, as an electron's energy in eV. Its atoms are O 1 to 72, F 73 to 84, K 85 to 120, Ca 121 to 126, Se 127 to 150 and Pb 151 to 156.

```
       1 -77.7338       2 -77.8744       3 -77.8934       4 -77.8575       5 -77.6149
       6 -77.7057       7 -77.7863       8 -77.9212       9 -77.6143      10 -77.9336
      11 -78.0313      12 -77.7849      13 -78.1148      14 -78.0081      15 -78.0440
      16 -78.0064      17 -77.8001      18 -78.1028      19 -77.8310      20 -77.6865
      21 -77.7736      22 -77.7205      23 -77.8926      24 -77.8695      25 -77.7210
      26 -77.8566      27 -77.8761      28 -77.8683      29 -77.6152      30 -77.7098
      31 -77.7851      32 -77.9114      33 -77.6139      34 -77.9302      35 -78.0397
      36 -77.7865      37 -78.0926      38 -78.0030      39 -78.0275      40 -77.9993
      41 -77.7900      42 -78.0995      43 -77.8298      44 -77.6907      45 -77.7824
      46 -77.7110      47 -77.8858      48 -77.8594      49 -77.7202      50 -77.8680
      51 -77.8740      52 -77.8665      53 -77.6145      54 -77.7116      55 -77.7823
      56 -77.9060      57 -77.6162      58 -77.9151      59 -78.0310      60 -77.7729
      61 -78.1023      62 -77.9966      63 -78.0333      64 -78.0024      65 -77.7982
      66 -78.0956      67 -77.8407      68 -77.6920      69 -77.7942      70 -77.7141
      71 -77.8851      72 -77.8616      73 -82.0691      74 -82.0621      75 -82.2766
      76 -82.3015      77 -82.0468      78 -82.0489      79 -82.2784      80 -82.3023
      81 -82.0672      82 -82.0573      83 -82.2903      84 -82.3086      85 -15.5380
      86 -15.1066      87 -15.4006      88 -15.1945      89 -15.1359      90 -15.5255
      91 -15.5135      92 -15.4093      93 -14.7819      94 -14.8253      95 -15.1681
      96 -15.4111      97 -15.5467      98 -15.0889      99 -15.4025     100 -15.1813
     101 -15.1272     102 -15.5290     103 -15.5045     104 -15.4124     105 -14.7807
     106 -14.8239     107 -15.1725     108 -15.3999     109 -15.5397     110 -15.1077
     111 -15.3947     112 -15.1986     113 -15.0997     114 -15.5338     115 -15.4986
     116 -15.4232     117 -14.7945     118 -14.8234     119 -15.1784     120 -15.3981
     121 -50.4316     122 -50.5837     123 -50.4510     124 -50.5940     125 -50.4284
     126 -50.5837     127 -64.1678     128 -64.1992     129 -64.1622     130 -64.1580
     131 -64.3812     132 -64.1930     133 -64.1634     134 -64.3699     135 -64.1809
     136 -64.1913     137 -64.1619     138 -64.1561     139 -64.3714     140 -64.1879
     141 -64.1592     142 -64.3666     143 -64.1715     144 -64.1930     145 -64.1584
     146 -64.1552     147 -64.3725     148 -64.1916     149 -64.1715     150 -64.3668
     151-101.9643     152-101.9829     153-101.9683     154-101.9808     155-101.9679
     156-101.9904
```

#### The Ca-on-Pb antisite at 0

VASP's energies, step by step, were these.

```
   1 F= -.16104481E+04 E0= -.16104481E+04  d E =-.190461E-24
   1 F= -.16116268E+04 E0= -.16116268E+04  d E =-.161163E+04
   2 F= -.16110414E+04 E0= -.16110414E+04  d E =-.161104E+04
   3 F= -.16118847E+04 E0= -.16118847E+04  d E =-.161188E+04
   4 F= -.16116976E+04 E0= -.16116976E+04  d E =-.161170E+04
   5 F= -.16120979E+04 E0= -.16120979E+04  d E =-.161210E+04
   6 F= -.16117738E+04 E0= -.16117738E+04  d E =-.161177E+04
   7 F= -.16121768E+04 E0= -.16121768E+04  d E =-.161218E+04
   8 F= -.16121604E+04 E0= -.16121604E+04  d E =-.161216E+04
   9 F= -.16121875E+04 E0= -.16121875E+04  d E =-.161219E+04
  10 F= -.16121679E+04 E0= -.16121679E+04  d E =-.161217E+04
  11 F= -.16122080E+04 E0= -.16122080E+04  d E =-.161221E+04
  12 F= -.16121858E+04 E0= -.16121858E+04  d E =-.161219E+04
  13 F= -.16122185E+04 E0= -.16122185E+04  d E =-.161222E+04
  14 F= -.16122110E+04 E0= -.16122110E+04  d E =-.161221E+04
  15 F= -.16122225E+04 E0= -.16122225E+04  d E =-.161222E+04
  16 F= -.16122162E+04 E0= -.16122162E+04  d E =-.161222E+04
  17 F= -.16122282E+04 E0= -.16122282E+04  d E =-.161223E+04
  18 F= -.16122220E+04 E0= -.16122220E+04  d E =-.161222E+04
  19 F= -.16122328E+04 E0= -.16122328E+04  d E =-.161223E+04
  20 F= -.16122245E+04 E0= -.16122245E+04  d E =-.161222E+04
  21 F= -.16122399E+04 E0= -.16122399E+04  d E =-.161224E+04
  22 F= -.16122335E+04 E0= -.16122335E+04  d E =-.161223E+04
  23 F= -.16122436E+04 E0= -.16122436E+04  d E =-.161224E+04
  24 F= -.16122343E+04 E0= -.16122343E+04  d E =-.161223E+04
  25 F= -.16122473E+04 E0= -.16122473E+04  d E =-.161225E+04
  26 F= -.16122405E+04 E0= -.16122405E+04  d E =-.161224E+04
  27 F= -.16122494E+04 E0= -.16122494E+04  d E =-.161225E+04
  28 F= -.16122432E+04 E0= -.16122432E+04  d E =-.161224E+04
  29 F= -.16122515E+04 E0= -.16122515E+04  d E =-.161225E+04
  30 F= -.16122487E+04 E0= -.16122487E+04  d E =-.161225E+04
  31 F= -.16122531E+04 E0= -.16122531E+04  d E =-.161225E+04
  32 F= -.16122482E+04 E0= -.16122482E+04  d E =-.161225E+04
   1 F= -.16122481E+04 E0= -.16122481E+04  d E =-.140256E-24

  free  energy   TOTEN  =     -1612.24810872 eV
  energy  without entropy=    -1612.24810872  energy(sigma->0) =    -1612.24810872
```

The difference from the perfect cell is −1612.2481 − (−1656.8967) = 44.649 eV. So the formation energy changes by (44.649) − (44.611) = +0.04 eV. The relaxation took 94 min of wall time on 16 CPU cores.

#### The Pb-on-Ca antisite at 0

VASP's energies, step by step, were these.

```
   1 F= -.16994435E+04 E0= -.16994435E+04  d E =-.230411E-33
   1 F= -.17004259E+04 E0= -.17004259E+04  d E =-.170043E+04
   2 F= -.16999964E+04 E0= -.16999964E+04  d E =-.170000E+04
   3 F= -.17007314E+04 E0= -.17007314E+04  d E =-.170073E+04
   4 F= -.17006481E+04 E0= -.17006481E+04  d E =-.170065E+04
   5 F= -.17008364E+04 E0= -.17008364E+04  d E =-.170084E+04
   6 F= -.17007667E+04 E0= -.17007667E+04  d E =-.170077E+04
   7 F= -.17008867E+04 E0= -.17008867E+04  d E =-.170089E+04
   8 F= -.17008454E+04 E0= -.17008454E+04  d E =-.170085E+04
   9 F= -.17009127E+04 E0= -.17009127E+04  d E =-.170091E+04
  10 F= -.17009063E+04 E0= -.17009063E+04  d E =-.170091E+04
  11 F= -.17009380E+04 E0= -.17009380E+04  d E =-.170094E+04
  12 F= -.17009357E+04 E0= -.17009357E+04  d E =-.170094E+04
  13 F= -.17009707E+04 E0= -.17009707E+04  d E =-.170097E+04
  14 F= -.17009551E+04 E0= -.17009551E+04  d E =-.170096E+04
  15 F= -.17009962E+04 E0= -.17009962E+04  d E =-.170100E+04
  16 F= -.17009754E+04 E0= -.17009754E+04  d E =-.170098E+04
  17 F= -.17010109E+04 E0= -.17010109E+04  d E =-.170101E+04
  18 F= -.17010080E+04 E0= -.17010080E+04  d E =-.170101E+04
  19 F= -.17010174E+04 E0= -.17010174E+04  d E =-.170102E+04
  20 F= -.17010143E+04 E0= -.17010143E+04  d E =-.170101E+04
  21 F= -.17010228E+04 E0= -.17010228E+04  d E =-.170102E+04
  22 F= -.17010167E+04 E0= -.17010167E+04  d E =-.170102E+04
  23 F= -.17010271E+04 E0= -.17010271E+04  d E =-.170103E+04
  24 F= -.17010202E+04 E0= -.17010202E+04  d E =-.170102E+04
  25 F= -.17010299E+04 E0= -.17010299E+04  d E =-.170103E+04
  26 F= -.17010221E+04 E0= -.17010221E+04  d E =-.170102E+04
  27 F= -.17010316E+04 E0= -.17010316E+04  d E =-.170103E+04
  28 F= -.17010268E+04 E0= -.17010268E+04  d E =-.170103E+04
  29 F= -.17010329E+04 E0= -.17010329E+04  d E =-.170103E+04
  30 F= -.17010286E+04 E0= -.17010286E+04  d E =-.170103E+04
   1 F= -.17010286E+04 E0= -.17010286E+04  d E =-.973785E-37

  free  energy   TOTEN  =     -1701.02858137 eV
  energy  without entropy=    -1701.02858137  energy(sigma->0) =    -1701.02858137
```

The difference from the perfect cell is −1701.0286 − (−1656.8967) = −44.132 eV. So the formation energy changes by (−44.132) − (−44.174) = +0.04 eV. The relaxation took 140 min of wall time on 16 CPU cores.

#### The Pb-on-K antisite at +1

VASP's energies, step by step, were these.

```
   1 F= -.17044313E+04 E0= -.17044313E+04  d E =-.149019E-56
   1 F= -.17060160E+04 E0= -.17060160E+04  d E =-.170602E+04
   2 F= -.17050870E+04 E0= -.17050870E+04  d E =-.170509E+04
   3 F= -.17064129E+04 E0= -.17064129E+04  d E =-.170641E+04
   4 F= -.17060859E+04 E0= -.17060859E+04  d E =-.170609E+04
   5 F= -.17066009E+04 E0= -.17066009E+04  d E =-.170660E+04
   6 F= -.17062859E+04 E0= -.17062859E+04  d E =-.170629E+04
   7 F= -.17066933E+04 E0= -.17066933E+04  d E =-.170669E+04
   8 F= -.17066114E+04 E0= -.17066114E+04  d E =-.170661E+04
   9 F= -.17067250E+04 E0= -.17067250E+04  d E =-.170672E+04
  10 F= -.17067101E+04 E0= -.17067101E+04  d E =-.170671E+04
  11 F= -.17067352E+04 E0= -.17067352E+04  d E =-.170674E+04
  12 F= -.17067183E+04 E0= -.17067183E+04  d E =-.170672E+04
  13 F= -.17067446E+04 E0= -.17067446E+04  d E =-.170674E+04
  14 F= -.17067201E+04 E0= -.17067201E+04  d E =-.170672E+04
  15 F= -.17067527E+04 E0= -.17067527E+04  d E =-.170675E+04
  16 F= -.17067537E+04 E0= -.17067537E+04  d E =-.170675E+04
  17 F= -.17067592E+04 E0= -.17067592E+04  d E =-.170676E+04
  18 F= -.17067601E+04 E0= -.17067601E+04  d E =-.170676E+04
  19 F= -.17067694E+04 E0= -.17067694E+04  d E =-.170677E+04
  20 F= -.17067696E+04 E0= -.17067696E+04  d E =-.170677E+04
  21 F= -.17067791E+04 E0= -.17067791E+04  d E =-.170678E+04
  22 F= -.17067781E+04 E0= -.17067781E+04  d E =-.170678E+04
  23 F= -.17067870E+04 E0= -.17067870E+04  d E =-.170679E+04
  24 F= -.17067820E+04 E0= -.17067820E+04  d E =-.170678E+04
  25 F= -.17067928E+04 E0= -.17067928E+04  d E =-.170679E+04
  26 F= -.17067859E+04 E0= -.17067859E+04  d E =-.170679E+04
  27 F= -.17067974E+04 E0= -.17067974E+04  d E =-.170680E+04
  28 F= -.17067882E+04 E0= -.17067882E+04  d E =-.170679E+04
  29 F= -.17068005E+04 E0= -.17068005E+04  d E =-.170680E+04
  30 F= -.17067931E+04 E0= -.17067931E+04  d E =-.170679E+04
  31 F= -.17068021E+04 E0= -.17068021E+04  d E =-.170680E+04
  32 F= -.17067961E+04 E0= -.17067961E+04  d E =-.170680E+04
  33 F= -.17068032E+04 E0= -.17068032E+04  d E =-.170680E+04
  34 F= -.17067993E+04 E0= -.17067993E+04  d E =-.170680E+04
   1 F= -.17067993E+04 E0= -.17067993E+04  d E =-.828410E-38

  free  energy   TOTEN  =     -1706.79929180 eV
  energy  without entropy=    -1706.79929180  energy(sigma->0) =    -1706.79929180
```

Its potentials at the atoms were these. Its atoms are O 1 to 72, F 73 to 84, K 85 to 119, Ca 120 to 125, Se 126 to 149 and Pb 150 to 156.

```
       1 -77.7687       2 -77.9192       3 -77.7951       4 -77.7188       5 -77.5366
       6 -77.5678       7 -77.8023       8 -77.9622       9 -77.7396      10 -77.8109
      11 -77.9403      12 -77.6574      13 -77.9849      14 -77.8853      15 -78.1124
      16 -78.0447      17 -77.7049      18 -78.1312      19 -77.8950      20 -78.0817
      21 -77.8468      22 -77.5725      23 -78.1936      24 -77.7227      25 -78.0718
      26 -77.9270      27 -77.7366      28 -77.6907      29 -77.5616      30 -77.5539
      31 -77.6723      32 -77.7754      33 -77.4713      34 -77.8382      35 -77.8471
      36 -77.7604      37 -77.9959      38 -77.8708      39 -78.0502      40 -77.9080
      41 -77.7550      42 -78.0090      43 -77.6135      44 -77.4651      45 -77.5936
      46 -77.6223      47 -77.8026      48 -77.7978      49 -77.5555      50 -77.6782
      51 -77.6895      52 -77.7071      53 -77.5014      54 -77.5460      55 -77.6368
      56 -77.7709      57 -77.4735      58 -77.8144      59 -77.8831      60 -77.6650
      61 -77.9475      62 -77.8288      63 -77.8635      64 -77.8846      65 -77.5768
      66 -78.0299      67 -77.6962      68 -77.5600      69 -77.6420      70 -77.4915
      71 -77.7615      72 -77.6496      73 -81.9667      74 -81.8804      75 -82.2224
      76 -82.1942      77 -81.8474      78 -82.3810      79 -82.2642      80 -82.1932
      81 -81.8434      82 -81.8931      83 -82.1282      84 -82.1066      85 -15.3388
      86 -15.3447      87 -15.1016      88 -14.9675      89 -15.4304      90 -15.4325
      91 -15.3038      92 -14.6638      93 -14.6948      94 -15.0124      95 -15.3806
      96 -15.4222      97 -15.0686      98 -15.3010      99 -15.0406     100 -14.9257
     101 -15.4287     102 -15.2689     103 -15.2762     104 -14.6726     105 -14.7508
     106 -15.1378     107 -15.2093     108 -15.3899     109 -14.8925     110 -15.3727
     111 -15.0125     112 -14.9027     113 -15.4044     114 -15.3650     115 -15.1984
     116 -14.5823     117 -14.9924     118 -14.9728     119 -15.1970     120 -50.2510
     121 -50.6488     122 -50.4578     123 -50.4603     124 -50.3055     125 -50.5327
     126 -64.0432     127 -64.2312     128 -64.0512     129 -64.2020     130 -64.2546
     131 -64.0481     132 -64.2903     133 -64.4473     134 -64.0020     135 -64.3138
     136 -64.1172     137 -64.0087     138 -64.2477     139 -64.1047     140 -63.9496
     141 -64.2598     142 -64.0233     143 -64.0261     144 -64.0381     145 -64.0220
     146 -64.2015     147 -63.9732     148 -64.0218     149 -64.2451     150-102.1053
     151-101.9261     152-101.9384     153-101.9160     154-101.8590     155-101.8645
     156-101.8269
```

The difference from the perfect cell is −1706.7993 − (−1656.8967) = −49.903 eV, and E_corr = 0.115 − (+1)(−0.103) = +0.218 eV. So the formation energy changes by (−49.684) − (−49.719) = +0.04 eV. The relaxation took 95 min of wall time on 16 CPU cores.

The tables and diagrams keep the smaller cell's energies, so that all the defects are treated alike.

### Equilibrium

A charge state's concentration is its sites per cm³ times exp(−E_f/kT), held below the number of sites, which a defect's charges share, and the Fermi level is where all charges cancel. Different defects don't compete for a site. Only the chosen site and its equivalents are counted. The entropy of vibrations and of spins is left out, as are clusters of defects. Free carriers follow Boltzmann's statistics in one parabolic valley, whose mass comes from the curvatures along x, y and z at the band's very edge. Those are taken from the calculation that relaxed the crystal. In a band this undercounts the states, and so the carriers, if there are several valleys, other bands near the edge, or a heavy direction between the axes. For holes the inverse masses along x, y and z are 0.467, 0.147 and 0.063, so the mass is (1² × 2.14 × 6.80 × 15.87)^(1/3) = 6.14, where the first factor is the edge's degeneracy. For electrons the inverse masses along x, y and z are 0.646, 0.226 and 0.152, so the mass is (1² × 1.55 × 4.42 × 6.58)^(1/3) = 3.56, where the first factor is the edge's degeneracy. A band then offers 2(2πmkT/h²)^(3/2) states, which at 600 K is 1.1×10²¹ cm⁻³ for holes and 4.8×10²⁰ cm⁻³ for electrons. Self-trapped carriers count towards the neutrality too, with one site on each ion of the kind that holds them. The temperatures are chosen to show the trend, and aren't a recipe for growth. The crystal may not survive the higher ones.

#### F-rich

|  | 450 K | 600 K | 750 K | 900 K | E_f at 600 K (eV) |
|---|---|---|---|---|---|
| Fermi level (eV) | 1.80 | 1.80 | 1.80 | 1.80 |  |
| Pb-on-Ca antisite at 0 (cm⁻³) | 1.1×10²¹ | 9.9×10²⁰ | 9.3×10²⁰ | 8.9×10²⁰ | −0.10 |
| Pb-on-K antisite at +1 (cm⁻³) | 1.2×10¹⁹ | 3.7×10¹⁹ | 7.3×10¹⁹ | 1.2×10²⁰ | 0.18 |
| K-on-Ca antisite at −1 (cm⁻³) | 1.1×10¹⁹ | 3.5×10¹⁹ | 6.4×10¹⁹ | 9.5×10¹⁹ | 0.18 |
| F interstitial at −1 (cm⁻³) | 7.4×10¹⁶ | 8.0×10¹⁷ | 3.3×10¹⁸ | 8.2×10¹⁸ | 0.38 |
| O interstitial at 0 (cm⁻³) | 6.6×10¹⁶ | 7.6×10¹⁷ | 3.3×10¹⁸ | 8.6×10¹⁸ | 0.38 |
| K-on-Pb antisite at −1 (cm⁻³) | 6.6×10¹⁶ | 7.4×10¹⁷ | 3.1×10¹⁸ | 7.8×10¹⁸ | 0.38 |
| K vacancy at −1 (cm⁻³) | 5.0×10¹⁶ | 6.0×10¹⁷ | 2.6×10¹⁸ | 6.7×10¹⁸ | 0.39 |
| Ca-on-K antisite at +1 (cm⁻³) | 1.7×10¹⁵ | 5.0×10¹⁶ | 3.9×10¹⁷ | 1.5×10¹⁸ | 0.52 |
| Ca-on-Pb antisite at 0 (cm⁻³) | 1.1×10¹⁵ | 3.6×10¹⁶ | 2.9×10¹⁷ | 1.1×10¹⁸ | 0.54 |
| F-on-O antisite at +1 (cm⁻³) | 1.0×10¹⁴ | 6.1×10¹⁵ | 7.2×10¹⁶ | 3.8×10¹⁷ | 0.63 |
| K-on-Ca antisite at 0 (cm⁻³) | 2.9×10⁸ | 4.0×10¹¹ | 3.0×10¹³ | 5.3×10¹⁴ | 1.12 |
| F interstitial at 0 (cm⁻³) | 2.0×10⁸ | 3.1×10¹¹ | 2.5×10¹³ | 4.7×10¹⁴ | 1.14 |
| Ca vacancy at −2 (cm⁻³) | 3.2×10⁷ | 7.5×10¹⁰ | 7.5×10¹² | 1.6×10¹⁴ | 1.21 |
| F-on-O antisite at 0 (cm⁻³) | 1.2×10⁷ | 3.7×10¹⁰ | 4.7×10¹² | 1.2×10¹⁴ | 1.25 |
| Free holes (cm⁻³) | 4.4×10⁰ | 7.8×10⁵ | 1.2×10⁹ | 1.7×10¹¹ |  |
| Free electrons (cm⁻³) | under 1 | under 1 | under 1 | 4.4×10¹ |  |
| Fermi level after cooling to 300 K (eV) | 1.53 | 1.40 | 1.32 | 1.28 |  |
| Free holes after cooling (cm⁻³) | under 1 | under 1 | under 1 | under 1 |  |
| Free electrons after cooling (cm⁻³) | under 1 | under 1 | under 1 | under 1 |  |
| Self-trapped holes (cm⁻³) | 3.4×10⁷ | 9.9×10¹⁰ | 1.2×10¹³ | 3.1×10¹⁴ |  |
| Self-trapped holes after cooling (cm⁻³) | 1.8×10⁵ | 2.7×10⁷ | 5.1×10⁸ | 2.7×10⁹ |  |
| Self-trapped electrons (cm⁻³) | under 1 | under 1 | 6.6×10² | 9.7×10⁵ |  |
| Self-trapped electrons after cooling (cm⁻³) | under 1 | under 1 | under 1 | under 1 |  |

The neutrality was solved again 300 times, with each formation and trapping energy drawn independently from its error bar. The middle 68% of those put the Fermi level at 600 K at 1.75 to 1.84 eV and the Pb-on-Ca antisite at 0 at 9.6×10²⁰ to 1.0×10²¹ cm⁻³, and after cooling gave under 1 free holes and under 1 free electrons per cm³, with 3.4×10⁴ to 1.6×10⁸ self-trapped holes.

When F-rich, the Pb-on-Ca antisite at 0 fills 87% of the sites equivalent to its own at 600 K, which is beyond the dilute limit, so the figures only show that such disorder is easy.

#### F-poor

|  | 450 K | 600 K | 750 K | 900 K | E_f at 600 K (eV) |
|---|---|---|---|---|---|
| Fermi level (eV) | 2.30 | 2.30 | 2.30 | 2.30 |  |
| Ca-on-Pb antisite at 0 (cm⁻³) | 1.2×10²⁰ | 2.0×10²⁰ | 2.5×10²⁰ | 2.9×10²⁰ | 0.08 |
| K-on-Pb antisite at −1 (cm⁻³) | 3.8×10¹⁸ | 1.6×10¹⁹ | 3.6×10¹⁹ | 6.1×10¹⁹ | 0.22 |
| Ca-on-K antisite at +1 (cm⁻³) | 3.7×10¹⁸ | 1.5×10¹⁹ | 3.6×10¹⁹ | 6.2×10¹⁹ | 0.22 |
| Pb-on-K antisite at +1 (cm⁻³) | 2.1×10¹⁷ | 1.8×10¹⁸ | 6.5×10¹⁸ | 1.5×10¹⁹ | 0.33 |
| K vacancy at −1 (cm⁻³) | 1.4×10¹⁷ | 1.3×10¹⁸ | 5.1×10¹⁸ | 1.2×10¹⁹ | 0.35 |
| Pb-on-Ca antisite at 0 (cm⁻³) | 1.2×10¹⁷ | 1.2×10¹⁸ | 4.6×10¹⁸ | 1.1×10¹⁹ | 0.36 |
| K-on-Ca antisite at −1 (cm⁻³) | 5.4×10¹⁵ | 1.2×10¹⁷ | 7.2×10¹⁷ | 2.4×10¹⁸ | 0.48 |
| F interstitial at −1 (cm⁻³) | 2.7×10¹⁵ | 6.8×10¹⁶ | 4.7×10¹⁷ | 1.7×10¹⁸ | 0.50 |
| O interstitial at 0 (cm⁻³) | 1.6×10¹³ | 1.4×10¹⁵ | 2.2×10¹⁶ | 1.3×10¹⁷ | 0.70 |
| O-on-F antisite at −1 (cm⁻³) | 1.5×10¹² | 2.5×10¹⁴ | 5.4×10¹⁵ | 4.1×10¹⁶ | 0.79 |
| O vacancy at 0 (cm⁻³) | 7.0×10⁷ | 1.4×10¹¹ | 1.3×10¹³ | 2.8×10¹⁴ | 1.18 |
| F vacancy at +1 (cm⁻³) | 8.5×10⁵ | 5.1×10⁹ | 9.5×10¹¹ | 3.1×10¹³ | 1.35 |
| F-on-O antisite at +1 (cm⁻³) | 1.2×10⁵ | 1.2×10⁹ | 3.0×10¹¹ | 1.2×10¹³ | 1.43 |
| Ca vacancy at −2 (cm⁻³) | 4.3×10⁴ | 5.5×10⁸ | 1.6×10¹¹ | 6.8×10¹² | 1.47 |
| Free holes (cm⁻³) | under 1 | 5.2×10¹ | 5.3×10⁵ | 2.7×10⁸ |  |
| Free electrons (cm⁻³) | under 1 | under 1 | 1.1×10¹ | 2.9×10⁴ |  |
| Fermi level after cooling to 300 K (eV) | 2.20 | 2.15 | 2.11 | 2.09 |  |
| Free holes after cooling (cm⁻³) | under 1 | under 1 | under 1 | under 1 |  |
| Free electrons after cooling (cm⁻³) | under 1 | under 1 | under 1 | under 1 |  |
| Self-trapped holes (cm⁻³) | 9.4×10¹ | 6.6×10⁶ | 5.3×10⁹ | 4.7×10¹¹ |  |
| Self-trapped holes after cooling (cm⁻³) | under 1 | under 1 | under 1 | under 1 |  |
| Self-trapped electrons (cm⁻³) | under 1 | 1.7×10² | 1.5×10⁶ | 6.3×10⁸ |  |
| Self-trapped electrons after cooling (cm⁻³) | under 1 | under 1 | under 1 | under 1 |  |

The neutrality was solved again 300 times, with each formation and trapping energy drawn independently from its error bar. The middle 68% of those put the Fermi level at 600 K at 2.26 to 2.33 eV and the Ca-on-Pb antisite at 0 at 1.5×10²⁰ to 2.6×10²⁰ cm⁻³, and after cooling gave under 1 free holes and under 1 free electrons per cm³.

When F-poor, the Ca-on-Pb antisite at 0 fills 17% of the sites equivalent to its own at 600 K, which is beyond the dilute limit, so the figures only show that such disorder is easy.

In cooling, each kind of defect keeps the number that it had when hot, and only its charge changes.

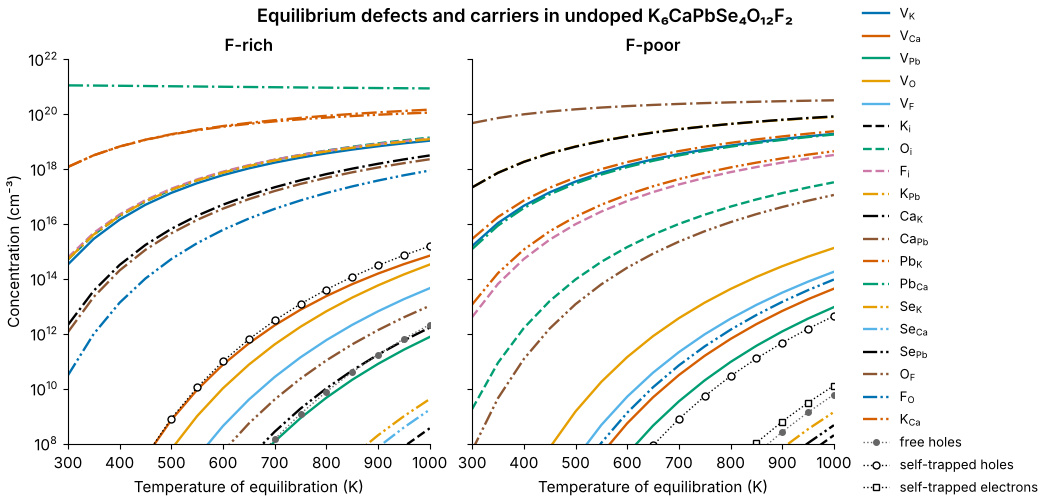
The concentrations of defects, summed over their charge states, and of carriers, if the crystal reaches equilibrium at each temperature. The formation energies and chemical potentials are those at 0 K. Two defects that compensate each other have nearly the same curve, so one can hide the other. What stays below the axis is left out.

#### With the masses of the whole bands

The calculation of the carriers' transport fitted the whole of its own r²SCAN bands, and gave density-of-states masses at 300 K of 5.33 for holes and 3.61 for electrons. Such masses change with the temperature, but held at those values they make 2(2πmkT/h²)^(3/2) at 600 K 8.7×10²⁰ and 4.9×10²⁰ cm⁻³. Solving the neutrality again with them shows how much the masses matter.

| Condition | Fermi level at 600 K (eV) | Free holes (cm⁻³) | Free electrons (cm⁻³) | Holes after cooling (cm⁻³) | Electrons after cooling (cm⁻³) |
|---|---|---|---|---|---|
| F-rich | 1.80 | 6.3×10⁵ | under 1 | under 1 | under 1 |
| F-poor | 2.30 | 4.2×10¹ | under 1 | under 1 | under 1 |

Everything else here keeps the masses at the edges.

#### Every corner

The two conditions needn't be the extremes for the carriers, so here is the equilibrium at 600 K at each corner of the chemical potentials, in the order of their table.

| Δμ (eV) | Fermi level (eV) | Commonest defect (cm⁻³) | Holes after cooling (cm⁻³) | Electrons after cooling (cm⁻³) |
|---|---|---|---|---|
| −2.90 −6.54 −1.86 −0.34 −1.28 −3.12 | 1.92 | Ca-on-Pb antisite at 0, 7.2×10¹⁹ | under 1 | under 1 |
| −2.90 −6.93 −1.86 −0.34 −1.28 −2.92 | 1.80 | Pb-on-Ca antisite at 0, 9.9×10²⁰ | under 1 | under 1 |
| −2.86 −6.51 −1.88 −0.31 −1.31 −3.13 | 1.89 | Ca-on-Pb antisite at 0, 2.0×10²⁰ | under 1 | under 1 |
| −2.60 −5.98 −1.36 −0.84 −1.31 −3.39 | 2.15 | Ca-on-Pb antisite at 0, 2.0×10²⁰ | under 1 | under 1 |
| −2.45 −5.68 −1.06 −0.25 −1.61 −3.54 | 2.30 | Ca-on-Pb antisite at 0, 2.0×10²⁰ | under 1 | under 1 |
| −2.63 −5.99 −1.31 0.00 −1.58 −3.39 | 2.20 | Ca-on-Pb antisite at 0, 7.2×10¹⁹ | under 1 | under 1 |
| −2.69 −6.11 −1.43 −0.76 −1.28 −3.33 | 2.14 | Ca-on-Pb antisite at 0, 7.2×10¹⁹ | under 1 | under 1 |
| −2.82 −6.76 −1.69 0.00 −1.45 −3.00 | 1.89 | Pb-on-Ca antisite at 0, 9.9×10²⁰ | under 1 | under 1 |
| −2.69 −6.50 −1.43 −0.76 −1.28 −3.13 | 2.02 | Pb-on-Ca antisite at 0, 9.9×10²⁰ | under 1 | under 1 |
| −2.78 −6.35 −1.64 0.00 −1.46 −3.25 | 2.01 | Ca-on-Pb antisite at 0, 4.2×10¹⁹ | under 1 | under 1 |
| −2.78 −6.35 −1.73 0.00 −1.46 −3.21 | 1.97 | Ca-on-Pb antisite at 0, 2.0×10²⁰ | under 1 | under 1 |
| −2.78 −6.78 −1.64 0.00 −1.46 −3.04 | 1.87 | Pb-on-Ca antisite at 0, 1.1×10²¹ | under 1 | under 1 |
| −2.57 −5.93 −1.31 0.00 −1.61 −3.42 | 2.18 | Ca-on-Pb antisite at 0, 2.0×10²⁰ | under 1 | under 1 |
| −2.45 −6.02 −1.06 −0.25 −1.61 −3.37 | 2.20 | Pb-on-Ca antisite at 0, 4.7×10²⁰ | under 1 | under 1 |
| −2.66 −6.53 −1.40 −0.71 −1.31 −3.16 | 1.99 | Pb-on-Ca antisite at 0, 1.1×10²¹ | under 1 | under 1 |
| −2.63 −6.38 −1.31 0.00 −1.58 −3.19 | 2.08 | Pb-on-Ca antisite at 0, 9.9×10²⁰ | under 1 | under 1 |
| −2.86 −6.84 −1.88 −0.31 −1.31 −2.96 | 1.78 | Pb-on-Ca antisite at 0, 4.7×10²⁰ | under 1 | under 1 |
| −2.53 −6.27 −1.13 −0.17 −1.58 −3.29 | 2.12 | Pb-on-Ca antisite at 0, 1.1×10²¹ | under 1 | under 1 |
| −2.86 −6.93 −1.80 −0.31 −1.31 −2.96 | 1.79 | Pb-on-Ca antisite at 0, 1.1×10²¹ | under 1 | under 1 |
| −2.60 −6.32 −1.36 −0.84 −1.31 −3.23 | 2.05 | Pb-on-Ca antisite at 0, 4.7×10²⁰ | under 1 | under 1 |
| −2.62 −6.44 −1.31 0.00 −1.58 −3.21 | 2.03 | Pb-on-Ca antisite at 0, 1.1×10²¹ | under 1 | under 1 |
| −2.53 −5.84 −1.13 −0.17 −1.58 −3.51 | 2.27 | Ca-on-Pb antisite at 0, 4.2×10¹⁹ | under 1 | under 1 |
| −2.78 −6.69 −1.73 0.00 −1.46 −3.04 | 1.86 | Pb-on-Ca antisite at 0, 4.7×10²⁰ | under 1 | under 1 |
| −2.57 −6.27 −1.31 0.00 −1.61 −3.25 | 2.07 | Pb-on-Ca antisite at 0, 4.7×10²⁰ | under 1 | under 1 |
| −2.82 −6.37 −1.69 0.00 −1.45 −3.20 | 2.01 | Ca-on-Pb antisite at 0, 7.2×10¹⁹ | under 1 | under 1 |
| −2.54 −6.21 −1.13 −0.17 −1.58 −3.28 | 2.16 | Pb-on-Ca antisite at 0, 9.9×10²⁰ | under 1 | under 1 |

### Limits on doping

Doping moves the Fermi level towards a band, which makes the defects of opposite sign cheaper, and it stops where one of them costs nothing. Each limit is taken at the point of the chemical potentials' region that favours it most, which a linear programme finds, and which can lie between corners. For p-type doping that is Δμ = −2.86 eV for K, −6.84 eV for Ca, −1.88 eV for Pb, −0.31 eV for Se, −1.31 eV for O and −2.96 eV for F. For n-type doping that is Δμ = −2.54 eV for K, −6.01 eV for Ca, −1.13 eV for Pb, −0.17 eV for Se, −1.58 eV for O and −3.40 eV for F. Even under the best conditions for p-type doping, the Pb-on-K antisite at +1 costs nothing once the Fermi level falls to 1.55 eV, which is 1.55 eV short of the valence band. Even under the best conditions for n-type doping, the K-on-Pb antisite at −1 (tied with the K-on-Ca antisite at −1) costs nothing once the Fermi level rises to 2.54 eV, which is 2.71 eV short of the conduction band. This says nothing of whether a suitable dopant exists.

### Limits

The supercell has 104 atoms. In 156 atoms the energy changed by +0.04 eV for the Ca-on-Pb antisite at 0, +0.04 eV for the Pb-on-Ca antisite at 0 and +0.04 eV for the Pb-on-K antisite at +1. Each kind was calculated on one site, from one start for each charge, except for the few that were started again, where the lowest corrected formation energy counts. Clusters and impurities are left out, so the commonest defect is only that among defects of single atoms. The crystal has covalent Se–O bonds, so a defect of a whole bonded group, which wasn't tried, could be cheaper. Of the 84 states that count, 3 hadn't finished relaxing. In 68 of the others the energy had nearly stopped falling, but a force of over 0.1 eV/Å was left. The error bars cover the k-points, the charge correction and the unfinished relaxation, and leave out the cell's size, the functional and any lower minimum that no start found. The two functionals put the valence and conduction edges 0.51 and 0.35 eV apart. A level's distance from an edge depends on the functional by at least that much, and by more for any that gives a wider gap than HSE06. A level outside the semilocal gap is in the gap only by that shift, and may really be shallow. Charges beyond those listed weren't tried. Semilocal DFT tends to bind holes too weakly. Only one of the polymorph's orderings was used, and it stands for orderings with 97% of the weight at 300 K.

